# Simulated properties of Yb4Pb3Se3N12, polymorph S34

The nominal charges in Yb4Pb3Se3N12 are Yb +3, Pb +4, Se +4 and N -3. A structure search gave the polymorphs and their orderings their names. “The learned potential” is the interatomic potential of that search. Our DFT code, like VASP, is a plane-wave DFT code. r²SCAN+EpsX is a hybrid whose share of exact exchange is set by the crystal's calculated ε∞. These logs supplement a report on the compound, whose other calculations supply the inputs that aren't derived here.

S34, an ordered state, as partly relaxed in r²SCAN+rVV10 with no U, in fractional coordinates:
P1; a 3.919, b 4.663, c 26.712, α 91.9, β 91.1, γ 90.0
Yb 0.123 0.007 0.142
Yb 0.094 0.462 0.903
Yb 0.616 0.499 0.094
Yb 0.588 0.953 0.860
Pb 0.106 0.980 0.997
Pb 0.131 0.526 0.230
Pb 0.570 0.436 0.769
Se 0.628 0.004 0.228
Se 0.074 0.932 0.776
Se 0.603 0.477 0.988
N 0.136 0.491 0.555
N 0.516 0.269 0.365
N 0.587 0.455 0.857
N 0.615 0.000 0.100
N 0.110 0.760 0.440
N 0.488 0.006 0.649
N 0.613 0.796 0.647
N 0.967 0.951 0.452
N 0.094 0.966 0.907
N 0.122 0.505 0.138
N 0.661 0.438 0.348
N 0.988 0.299 0.563
Yb has 4 N at 2.25–2.35 Å; Pb has 1 N at 2.36–2.45 Å; N–N contacts of 1.10 Å.
By those neighbours, the Yb polyhedra share corners and edges with one another and form sheets; no two Pb share an anion; no two Se share an anion. All the bonds between cations and anions together form isolated groups and sheets.

A calculation below may use another cell or other axes, or relax the structure again.

## Magnetism of Yb4Pb3Se3N12, polymorph S34

These runs look for the magnetic ground state. They fix a Hubbard U, try several fillings of the open shells, and go on to compare spin orders where there are any to compare.

Starting structure, polymorph S34, from a relaxation in r²SCAN+rVV10 that didn't meet its tolerances
atoms  volume (Å³ an atom)
22     22.168

Our DFT code, linear response in r²SCAN+U, polymorph S34, in a first state, with U in = Yb 4.0 eV, cell repeated 2×2×1
Crystal: 88 atoms, lattice volume = 1950.791 Å³
The response gave no U.

Mean energy of the shell's filled levels (eV), polymorph S34, and the U at which r²SCAN+U meets HSE06: U in + (HSE06 − at U in) / (at U in + 1 − at U in)
element  measured from                      HSE06  at U in  at U in + 1  U (eV)
Yb       the mean of the filled N p levels  0.094  0.27     -0.465       4.24

Our DFT code, linear response in r²SCAN+U, polymorph S34, in the lowest state of the search below, with U in = Yb 4.24 eV, cell repeated 2×2×1
Crystal: 88 atoms, lattice volume = 1950.791 Å³
The response gave no U.

Mean energy of the shell's filled levels (eV), polymorph S34, and the U at which r²SCAN+U meets HSE06: U in + (HSE06 − at U in) / (at U in + 1 − at U in)
element  measured from                      HSE06  at U in  at U in + 1  U (eV)
Yb       the mean of the filled N p levels  0.094  0.103    -0.618       4.25

U by element, polymorph S34. The U used comes from the state before the last search, as the mean over that element's sites, and the last column is how far it moves when recalculated in that search's lowest state
element  U used (eV)  from              change (eV)
Yb       4.24         matched to HSE06  0.01

Occupation-matrix control in r²SCAN+U, polymorph S34, Yb with 13 electrons: 11 of 11 starts converged (its two orbital bases give 11 distinct high-spin fillings), and the lowest 10 are listed.

start                                                                                     above lowest (eV an ion)  gap (eV)  moments (μB)
↑ x3 y3 z3 x(y2-z2) y(z2-x2) z(x2-y2) xyz, ↓ y3 z3 x(y2-z2) y(z2-x2) z(x2-y2) xyz         0.0000                    0.07      Yb |m| 0.93 to 0.97
↑ x3 y3 z3 x(y2-z2) y(z2-x2) z(x2-y2) xyz, ↓ x3 z3 x(y2-z2) y(z2-x2) z(x2-y2) xyz         0.0000                    0.07      Yb |m| 0.93 to 0.97
↑ z3 xz2 yz2 z(x2-y2) xyz x(x2-3y2) y(3x2-y2), ↓ z3 xz2 yz2 z(x2-y2) xyz x(x2-3y2)        0.0000                    0.07      Yb |m| 0.93 to 0.97
↑ z3 xz2 yz2 z(x2-y2) xyz x(x2-3y2) y(3x2-y2), ↓ z3 xz2 yz2 z(x2-y2) xyz y(3x2-y2)        0.0004                    0.07      Yb |m| 0.93 to 0.97
↑ z3 xz2 yz2 z(x2-y2) xyz x(x2-3y2) y(3x2-y2), ↓ z3 xz2 z(x2-y2) xyz x(x2-3y2) y(3x2-y2)  0.0617                    0.04      Yb |m| 0.93 to 0.99
↑ z3 xz2 yz2 z(x2-y2) xyz x(x2-3y2) y(3x2-y2), ↓ z3 yz2 z(x2-y2) xyz x(x2-3y2) y(3x2-y2)  0.0621                    0.04      Yb |m| 0.93 to 0.99
↑ x3 y3 z3 x(y2-z2) y(z2-x2) z(x2-y2) xyz, ↓ x3 y3 z3 x(y2-z2) z(x2-y2) xyz               0.0623                    0.04      Yb |m| 0.93 to 0.99
↑ x3 y3 z3 x(y2-z2) y(z2-x2) z(x2-y2) xyz, ↓ x3 y3 z3 y(z2-x2) z(x2-y2) xyz               0.0627                    0.04      Yb |m| 0.93 to 0.99
↑ x3 y3 z3 x(y2-z2) y(z2-x2) z(x2-y2) xyz, ↓ x3 y3 x(y2-z2) y(z2-x2) z(x2-y2) xyz         0.0884                    0.05      Yb |m| 0.92 to 0.97
↑ x3 y3 z3 x(y2-z2) y(z2-x2) z(x2-y2) xyz, ↓ x3 y3 z3 x(y2-z2) y(z2-x2) xyz               0.0964                    0.00      Yb |m| 0.93 to 1.00

The routes to the ground state at that U, polymorph S34. Each is named for its start, which the run is free to leave. The fillings tried have the nominal charge's count of electrons, or one within an electron of it. Where none of them beat the state that the search began with, an element's lowest filling is that state's
route                          E (eV)         gap (eV)  moments (μB)
lowest of all                  -112050.71984  0.116     Yb -0.97,+0.95,+0.95,-0.96
each element's lowest filling  -112050.71362  0.07      Yb +0.97,+0.93,+0.96,+0.97
Our code's search              -112050.71984  0.116     Yb -0.97,+0.95,+0.95,-0.96
U-ramping                      not converged            none

Unlike fillings after relaxation of the cell and atoms in r²SCAN+U+D4, polymorph S34. The spin orders are calculated on filling 1
state      atoms  volume (Å³ an atom)  space group  E (eV)         gap (eV)  moments (μB)
filling 1  22     21.927               P1           -112052.51302  0.463     Yb +0.97,+0.97,+0.96,+0.97
filling 2  22     22.386               P1           -112052.48426  0.473     Yb +0.97,+0.97,+0.96,+0.97

The same in HSE06+D4, polymorph S34
state      E (eV)         gap (eV)  moments (μB)
filling 1  -111940.54035  1.869     Yb +0.98,+0.98,+0.98,+0.98
filling 2  -111940.52149  1.883     Yb +0.98,+0.98,+0.98,+0.98

The primitive cell to which the supercells and wavevectors below refer, and its spins, polymorph S34
a =   3.8797   0.0001   0.1216  (Å; length 3.882)
b =  -0.0001   4.6998  -0.0132  (Å; length 4.700)
c =   0.3088  -0.9725  26.4682  (Å; length 26.488)
element  fractional position   moment (μB)
Yb       0.0654 0.0090 0.1408  +0.97
Yb       0.1332 0.4568 0.9013  +0.97
Yb       0.5785 0.4982 0.0958  +0.96
Yb       0.6459 0.9473 0.8581  +0.97

Collinear spin orders in r²SCAN+U, polymorph S34, with the occupation matrices held (which in tests changed such energies by up to about a third): the lowest 14 of 44, each against parallel spins in its own supercell (rows of the matrix on the primitive cell)
supercell    spins         above parallel (meV a primitive cell)  gap (eV)
100/011/002  uududdud      -5.623                                 0.18
100/011/002  uudddduu      -5.527                                 0.18
101/011/002  uuuudddd      -5.035                                 0.18
100/011/003  uuuudduuuddd  -5.035                                 0.16
100/011/002  uuuudddd      -5.012                                 0.18
101/011/003  uuduududdudd  -5.003                                 0.39
100/011/003  uuduuduuduud  -5.001                                 0.16
101/011/003  uuuuddduuddd  -4.983                                 0.40
100/011/003  uuuddduuuddd  -4.977                                 0.16
100/010/001  uudd          -4.973                                 0.56
100/010/001  uddu          -4.964                                 0.56
100/011/002  uuuddddu      -4.914                                 0.18
101/011/002  uuduuddu      -4.842                                 0.18
101/011/003  uuuuduuudddd  -4.833                                 0.39

The order that is called the lowest from here on, polymorph S34
uududdud in 100/011/002

Orders of polymorph S34 that are left out of that ranking and of the fit
supercell    spins  above parallel (meV a primitive cell)  why
100/010/001  uudu   -3.812                                 It lies far off the others' fit, as when an f shell's orbitals turn.
100/010/001  uuud   -1.128                                 It lies far off the others' fit, as when an f shell's orbitals turn.

Our DFT code, HSE06, polymorph S34, the lowest order, run in supercell 100/011/002
Crystal: 44 atoms, lattice volume = 964.790 Å³
Magnetization: 0.0000 μB (246.0000 up, 246.0000 down)
Absolute magnetization: 8.1800 μB (∫|ρ↑−ρ↓|, with the PAW one-centre terms)
E sigma→0 (E₀):  -223871.573081 eV

Our DFT code, HSE06, polymorph S34, a rival (uudddduu in 100/011/002), run in supercell 100/011/002
Crystal: 44 atoms, lattice volume = 964.790 Å³
Magnetization: 0.0000 μB (246.0000 up, 246.0000 down)
Absolute magnetization: 8.1777 μB (∫|ρ↑−ρ↓|, with the PAW one-centre terms)
E sigma→0 (E₀):  -223871.572961 eV

That rival above the lowest order, polymorph S34. It is the closest among the orders that fit one supercell with the lowest, kept their moments before the hybrid and differ from it in the fitted pairs' alignments. The hybrid's difference is rounded to a hundredth of a meV
functional  meV a primitive cell
r²SCAN+U    0.096
HSE06       0.060

Classical Monte Carlo on the fitted couplings, without anisotropy, polymorph S34. Those that aren't determined keep the damped fit's own values. The order parameter m is the root of the spins' share in their strongest wavevector, and the other columns are the largest cell's. χ is from the net moment's mean square with nothing subtracted, so in a cell with a net moment it grows with the cell
T (K)  m, 640 spins  m, 1344 spins  m, 2560 spins  C (k_B a spin)  χ (μB/T a spin)  net moment / saturation  wavevector
0.383  0.734         0.695          0.667          1.13            0.019            0.003                    0 0.375 0
0.508  0.710         0.648          0.583          0.96            0.0192           0.004                    0 0.375 0
0.674  0.664         0.618          0.546          0.96            0.0167           0.004                    0 0.375 0.5
0.894  0.612         0.608          0.538          1.31            0.0202           0.005                    0 0.375 0
1.19   0.533         0.393          0.464          1.87            0.019            0.006                    0 0.375 0
1.57   0.289         0.194          0.164          0.97            0.0181           0.007                    0 0.375 0
2      0.213         0.151          0.117          0.64            0.0191           0.008                    0 0.375 0
2.58   0.186         0.134          0.101          0.48            0.0197           0.009                    0.05 0.562 0.5

Peaks in that Monte Carlo, polymorph S34
spins  peak of m's variance (K)  maximum of smoothed C (K)  its height (k_B a spin)
640    0.48                      1.27                       1.80
1344   0.36                      1.19                       1.70
2560   1.2                       1.27                       2.07
peak of m's variance for 8 sets of couplings drawn from the fit's errors, each cooled through half as many temperatures, 640 spins (K): 0.27, 0.28, 0.53, 0.31, 0.29, 1.13, 0.29, 0.29
their standard deviation (K): 0.3
m at the lowest temperature (0.176 K), from the smallest cell to the largest: 0.837, 0.799, 0.747
the largest cell's strongest wavevector at the 28 temperatures below the peak: 0 0.375 0 at 15; 0 0.375 0.5 at 13
its highest m there: 0.747
changes of that wavevector where m > 0.7: 0.22–0.29 K, [0.0, 0.375, 0.5] to [0.0, 0.375, 0.0]

The lowest order after its own relaxation in r²SCAN+U+D4, polymorph S34. A supercell has its own k-mesh, so this energy doesn't compare with the primitive cell's
state         atoms  volume (Å³ an atom)  space group  E (eV)         gap (eV)  moments (μB)
lowest order  44     21.941               P1           -224104.88834  0.348     Yb +0.97,+0.97,-0.96,+0.97,-0.97,-0.97,+0.96,-0.97



Our DFT code, the run with spin–orbit coupling, polymorph S34. Fully relativistic potentials give this energy a zero of its own.
r²SCAN+U gives a shell that isn't half full too little orbital moment, in an f shell by several times, so its orbital and total moments here are unreliable
Magnetization: |M| = 0.0000 μB,  M = (-0.0000, +0.0000, -0.0000) μB
E sigma→0 (E₀):  -223689.582752 eV
--- Hubbard shell moments (per corrected site; Tr N in electrons; μ in μ_B) ---
  shell 0 (Yb): Tr N=13.0070  μ_S=(-0.8703, -0.0000, +0.0001)  μ_L=(-0.5812, +0.0001, +0.0014)  μ=(-1.4516, +0.0000, +0.0014)
  shell 1 (Yb): Tr N=13.0106  μ_S=(+0.8694, +0.0000, +0.0000)  μ_L=(+0.6032, -0.0007, -0.0006)  μ=(+1.4726, -0.0007, -0.0006)
  shell 2 (Yb): Tr N=13.0132  μ_S=(-0.8668, -0.0001, +0.0001)  μ_L=(-0.6206, -0.0010, +0.0008)  μ=(-1.4875, -0.0011, +0.0009)
  shell 3 (Yb): Tr N=13.0089  μ_S=(-0.8705, +0.0000, -0.0000)  μ_L=(-0.5919, -0.0005, +0.0006)  μ=(-1.4625, -0.0005, +0.0006)
  shell 4 (Yb): Tr N=13.0070  μ_S=(+0.8703, +0.0000, -0.0001)  μ_L=(+0.5812, -0.0001, -0.0014)  μ=(+1.4516, -0.0000, -0.0014)
  (the other shells' lines are left out)

Our DFT code, high-frequency dielectric tensor by linear response in HSE06, polymorph S34, and the hybrid's share of exact exchange
  6.617    0.005    0.097
  0.005    7.852   -0.025
  0.099   -0.025    2.772
3 / trace = 3 / 17.240 = 0.174
Our DFT code warned that the k-mesh looks too coarse for this response.

### Limits

An order is the lowest only among the collinear ones that were tried, and on the one state of the open shells that they started from. Any temperature is for classical spins with fitted couplings. For an open f shell that isn't half filled, those leave out the shell's large anisotropy, and the temperature is no prediction.

## Vibrations at the zone centre, in DFT: polymorph S34 of Yb4Pb3Se3N12

### The relaxed cell

A calculation with spin can converge on a state that isn't the lowest. With a U, here 4.24 eV on Yb, several fillings of a partly filled shell can each be self-consistent too. So a single point in r²SCAN+rVV10+U came before the relaxation, on a coarse k-mesh and with scf.lower_state_search set to standard. At that setting our DFT code can try other magnetic orders of the same cell and keep a lower one. It doesn't always try any, and no setting proves that a state is the lowest.

That run ended at an energy of -112022.8070 eV, with a net moment of 0.07 μB in its cell. It left the order that it started from, going from parallel moments on 4 Yb to opposed moments (2 Yb up, 2 Yb down). The relaxed cell has a net moment of 0.00 μB, with opposed moments (2 Yb up, 2 Yb down). The table has each atom that was given a starting moment or ended either run with at least 0.3 μB. These moments needn't add up to the cell's.

| Atom | Start (μB) | After the single point (μB) | Relaxed (μB) |
|---|---:|---:|---:|
| Yb1 | 0.74 | 0.97 | 0.97 |
| Yb2 | 0.74 | -0.94 | -0.97 |
| Yb3 | 0.74 | -0.96 | -0.96 |
| Yb4 | 0.74 | 0.97 | 0.97 |

Frequencies are curvatures of the energy at its minimum, and a low one moves a lot with a small error in the structure. So the cell and the atoms were relaxed again with the settings that give the forces: r²SCAN+rVV10 with a Hubbard U of 4.24 eV on Yb in our DFT code, with projector-augmented waves up to 500 eV and a mesh of 9×8×2 k-points through Γ. All the runs here are without spin–orbit coupling. Our DFT code's steps follow, between which the energy can also shift slightly as the basis follows the cell. The aim was forces under 0.004 eV/Å and stresses under 0.01 GPa.

| Step | Energy above the lowest (meV/atom) | Largest force component (eV/Å) | Pressure (GPa) |
| --- | --- | --- | --- |
| 1 | 6.239 | 0.6077 | -0.457 |
| 2 | 2.439 | 0.2928 | -0.157 |
| 3 | 2.185 | 0.5100 | 0.108 |
| 4 | 2.069 | 0.0202 | -0.012 |
| 5 | 2.065 | 0.0553 | 0.005 |
| 6 | 2.047 | 0.1992 | -0.021 |
| 7 | 2.041 | 0.0482 | 0.020 |
| 8 | 2.035 | 0.0142 | -0.004 |
| 9 | 2.029 | 0.1039 | -0.027 |
| 10 | 2.022 | 0.0787 | -0.028 |
| 11 | 1.984 | 0.0437 | -0.019 |
| 12 | 1.902 | 0.5277 | -0.109 |
| 13 | 1.852 | 0.2624 | 0.063 |
| 14 | 1.713 | 0.1751 | -0.059 |
| 15 | 1.509 | 0.0769 | -0.034 |
| 16 | 1.374 | 0.8788 | -0.180 |
| 17 | 1.341 | 0.9790 | 0.175 |
| 18 | 0.915 | 0.2568 | -0.056 |
| 19 | 0.856 | 0.0980 | -0.017 |
| 20 | 0.770 | 0.1802 | -0.040 |
| 21 | 0.654 | 0.2921 | -0.099 |
| 22 | 0.614 | 0.2698 | -0.097 |
| 23 | 0.467 | 0.0920 | -0.040 |
| 24 | 0.278 | 0.0982 | -0.051 |
| 25 | 0.203 | 0.2662 | -0.072 |
| 26 | 0.167 | 0.1521 | -0.039 |
| 27 | 0.123 | 0.0336 | -0.004 |
| 28 | 0.091 | 0.0307 | 0.011 |
| 29 | 0.077 | 0.2720 | -0.031 |
| 30 | 0.051 | 0.1577 | -0.018 |
| 31 | 0.038 | 0.1693 | -0.036 |
| 32 | 0.025 | 0.0339 | -0.021 |
| 33 | 0.019 | 0.0251 | -0.010 |
| 34 | 0.008 | 0.0756 | -0.011 |
| 35 | 0.007 | 0.0775 | -0.005 |
| 36 | 0.004 | 0.0259 | -0.005 |
| 37 | 0.002 | 0.0012 | 0.000 |
| 38 | 0.002 | 0.0959 | -0.019 |
| 39 | 0.001 | 0.0130 | -0.001 |
| 40 | 0.001 | 0.0097 | -0.001 |
| 41 | 0.000 | 0.0154 | -0.003 |
| 42 | 0.000 | 0.0006 | 0.000 |
| 43 | 0.175 | 0.0033 | 0.003 |

The volume went from 22.168 to 21.216 Å³ per atom. The total energy at rest is -5091.9547 eV per atom, which compares only with runs of the same build and settings and the same U. The space group is P1 and the point group 1. The gap on this mesh is 0.35 eV. The primitive cell that it returned, averaged over that symmetry, has these vectors, as rows in Å. They fix the Cartesian axes x, y and z of every tensor below:

```
 3.8635  -0.0011   0.1789
-0.0014   4.7023   0.0639
 0.7016  -0.5318  25.7171
```

| Atom | Fractional coordinates in the primitive cell | Moment (μB) |
| --- | --- | --- |
| N1 | 0.38783 0.52890 0.54669 | 0.00 |
| N2 | 0.31604 0.34121 0.36710 | 0.00 |
| N3 | 0.65991 0.43933 0.85327 | 0.00 |
| N4 | 0.53864 -0.04284 0.10095 | -0.01 |
| N5 | -0.05926 0.83257 0.45586 | 0.00 |
| N6 | 0.69546 0.03396 0.63777 | 0.00 |
| N7 | 0.83343 0.83083 0.63765 | 0.00 |
| N8 | 0.77965 1.02384 0.45676 | 0.00 |
| N9 | 0.13575 0.94696 0.90272 | -0.01 |
| N10 | 0.01753 0.45402 0.14418 | 0.00 |
| N11 | 0.50782 0.51263 0.36521 | 0.00 |
| N12 | 1.23495 0.33322 0.54752 | 0.00 |
| Se1 | 0.47308 -0.05368 0.23503 | 0.00 |
| Se2 | 0.20163 0.93172 0.76794 | 0.00 |
| Se3 | 0.59406 0.45183 0.98797 | 0.00 |
| Yb1 | 0.01672 -0.04346 0.14587 | 0.97 |
| Yb2 | 0.13702 0.44399 0.90011 | -0.97 |
| Yb3 | 0.53940 0.45409 0.09944 | -0.96 |
| Yb4 | 0.65880 0.94227 0.85555 | 0.97 |
| Pb1 | 0.08793 0.95108 1.00050 | 0.00 |
| Pb2 | -0.02888 0.46336 0.23890 | 0.00 |
| Pb3 | 0.70536 0.43817 0.76042 | 0.00 |

The spins are collinear and not all parallel, with 0.0 μB in the cell: opposed moments (2 Yb up, 2 Yb down), reached from a parallel start; the magnetic calculations found this polymorph's lowest order in another arrangement of its atoms, so it isn't used here.

The U is the same as in the magnetic calculations, where it is matched to HSE06. A U belongs to its program's projectors, so this one is our DFT code's alone.

The tensors are averaged over the crystal's symmetry without its spins, which this order may break slightly.

### Displaced cells and force constants

Each atom that symmetry doesn't relate to an earlier one was moved by 0.015 Å, in as many directions as its site's symmetry needs, and in both senses unless symmetry turns one into the other. That takes 132 cells, where there would be 132 without symmetry. Our DFT code returned these energies in eV (at zero smearing) and forces along x, y and z in eV/Å, with the shifts in Å:

```
at rest; energy -112023.004372
N1 0.00190 0.00332 0.00017
N2 -0.00222 -0.00227 0.00003
N3 0.00003 0.00027 -0.00005
N4 -0.00012 0.00015 -0.00021
N5 0.00118 -0.00199 0.00013
N6 -0.00108 0.00248 -0.00036
N7 0.00139 -0.00221 0.00004
N8 -0.00121 0.00189 -0.00016
N9 0.00006 -0.00054 0.00005
N10 -0.00052 -0.00003 -0.00005
N11 0.00201 0.00223 0.00036
N12 -0.00179 -0.00315 -0.00027
Se1 -0.00009 -0.00022 0.00008
Se2 0.00002 0.00049 -0.00010
Se3 -0.00009 -0.00007 0.00018
Yb1 0.00011 0.00027 0.00006
Yb2 0.00011 0.00045 0.00001
Yb3 0.00039 -0.00027 0.00013
Yb4 -0.00010 -0.00052 0.00004
Pb1 -0.00002 -0.00007 0.00006
Pb2 0.00004 -0.00005 -0.00017
Pb3 0.00000 -0.00016 0.00005

N1 moved by 0.01498 0.00000 0.00069; energy -112022.999478
N1 -0.65378 -0.98822 -0.02094
N2 -0.00221 -0.00227 0.00006
N3 0.00003 0.00027 -0.00004
N4 -0.00012 0.00015 -0.00021
N5 0.00251 -0.00225 0.00027
N6 -0.00141 0.00295 0.00017
N7 0.00272 -0.00265 0.00027
N8 -0.00146 0.00211 -0.00079
N9 0.00006 -0.00054 0.00004
N10 -0.00052 -0.00003 -0.00005
N11 0.00200 0.00224 0.00040
N12 0.65180 0.98841 0.02059
Se1 -0.00009 -0.00022 0.00009
Se2 0.00002 0.00049 -0.00013
Se3 -0.00009 -0.00007 0.00018
Yb1 0.00011 0.00027 0.00006
Yb2 0.00011 0.00045 0.00001
Yb3 0.00039 -0.00027 0.00013
Yb4 -0.00010 -0.00052 0.00004
Pb1 -0.00002 -0.00007 0.00006
Pb2 0.00004 -0.00006 -0.00016
Pb3 0.00000 -0.00016 -0.00003

N1 moved by -0.01498 0.00000 -0.00069; energy -112022.999409
N1 0.66004 1.05044 0.02086
N2 -0.00223 -0.00226 0.00000
N3 0.00003 0.00027 -0.00007
N4 -0.00012 0.00015 -0.00020
N5 -0.00016 -0.00175 -0.00006
N6 -0.00075 0.00204 -0.00088
N7 0.00004 -0.00179 -0.00015
N8 -0.00096 0.00169 0.00046
N9 0.00006 -0.00054 0.00005
N10 -0.00052 -0.00003 -0.00005
N11 0.00202 0.00223 0.00032
N12 -0.65782 -1.05029 -0.02070
Se1 -0.00009 -0.00022 0.00008
Se2 0.00002 0.00049 -0.00006
Se3 -0.00009 -0.00007 0.00019
Yb1 0.00011 0.00027 0.00006
Yb2 0.00011 0.00045 0.00001
Yb3 0.00039 -0.00027 0.00013
Yb4 -0.00010 -0.00052 0.00003
Pb1 -0.00002 -0.00007 0.00006
Pb2 0.00004 -0.00005 -0.00018
Pb3 -0.00001 -0.00015 0.00012

N1 moved by 0.00000 0.01500 0.00020; energy -112022.992779
N1 -0.96380 -1.52957 -0.03053
N2 -0.00222 -0.00227 0.00007
N3 0.00003 0.00027 -0.00004
N4 -0.00012 0.00015 -0.00021
N5 0.00160 -0.00232 -0.00085
N6 -0.00130 0.00389 -0.00034
N7 0.00157 -0.00271 0.00102
N8 -0.00157 0.00319 -0.00019
N9 0.00006 -0.00054 0.00004
N10 -0.00052 -0.00003 -0.00006
N11 0.00200 0.00224 0.00042
N12 0.96389 1.52789 0.03044
Se1 -0.00009 -0.00022 0.00009
Se2 0.00003 0.00049 -0.00014
Se3 -0.00009 -0.00007 0.00018
Yb1 0.00011 0.00027 0.00007
Yb2 0.00011 0.00045 0.00001
Yb3 0.00039 -0.00027 0.00013
Yb4 -0.00010 -0.00052 0.00004
Pb1 -0.00002 -0.00007 0.00007
Pb2 0.00004 -0.00006 -0.00015
Pb3 0.00000 -0.00016 -0.00005

N1 moved by 0.00000 -0.01500 -0.00020; energy -112022.992076
N1 1.07808 1.65687 0.03364
N2 -0.00222 -0.00226 -0.00002
N3 0.00003 0.00027 -0.00006
N4 -0.00012 0.00015 -0.00020
N5 0.00078 -0.00168 0.00108
N6 -0.00089 0.00109 -0.00038
N7 0.00122 -0.00173 -0.00092
N8 -0.00087 0.00061 -0.00013
N9 0.00006 -0.00054 0.00006
N10 -0.00052 -0.00003 -0.00005
N11 0.00202 0.00222 0.00030
N12 -1.07794 -1.65482 -0.03374
Se1 -0.00009 -0.00022 0.00008
Se2 0.00002 0.00049 -0.00006
Se3 -0.00009 -0.00007 0.00019
Yb1 0.00011 0.00027 0.00006
Yb2 0.00011 0.00045 0.00000
Yb3 0.00039 -0.00027 0.00012
Yb4 -0.00010 -0.00052 0.00004
Pb1 -0.00002 -0.00007 0.00005
Pb2 0.00004 -0.00005 -0.00019
Pb3 -0.00001 -0.00015 0.00014

N1 moved by 0.00041 -0.00031 0.01499; energy -112023.004336
N1 -0.02398 -0.03645 -0.00539
N2 -0.00218 -0.00223 -0.00002
N3 0.00003 0.00027 -0.00005
N4 -0.00012 0.00015 -0.00021
N5 0.00128 -0.00296 0.00169
N6 -0.00052 0.00243 -0.00004
N7 0.00153 -0.00125 0.00179
N8 -0.00183 0.00192 0.00010
N9 0.00006 -0.00054 0.00005
N10 -0.00052 -0.00003 -0.00005
N11 0.00196 0.00218 0.00031
N12 0.02390 0.03666 0.00159
Se1 -0.00009 -0.00022 0.00008
Se2 0.00002 0.00049 -0.00012
Se3 -0.00009 -0.00007 0.00018
Yb1 0.00011 0.00027 0.00006
Yb2 0.00011 0.00045 0.00000
Yb3 0.00039 -0.00027 0.00013
Yb4 -0.00010 -0.00052 0.00003
Pb1 -0.00002 -0.00007 0.00006
Pb2 0.00004 -0.00005 -0.00018
Pb3 0.00000 -0.00015 -0.00001

N1 moved by -0.00041 0.00031 -0.01499; energy -112023.004338
N1 0.01115 0.01722 0.00431
N2 -0.00226 -0.00230 0.00008
N3 0.00003 0.00027 -0.00005
N4 -0.00012 0.00015 -0.00021
N5 0.00107 -0.00099 -0.00151
N6 -0.00163 0.00254 -0.00064
N7 0.00127 -0.00314 -0.00164
N8 -0.00057 0.00187 -0.00044
N9 0.00006 -0.00054 0.00004
N10 -0.00052 -0.00003 -0.00005
N11 0.00206 0.00228 0.00041
N12 -0.01091 -0.01717 -0.00074
Se1 -0.00009 -0.00022 0.00009
Se2 0.00002 0.00049 -0.00008
Se3 -0.00009 -0.00007 0.00019
Yb1 0.00011 0.00027 0.00006
Yb2 0.00011 0.00045 0.00001
Yb3 0.00039 -0.00027 0.00013
Yb4 -0.00010 -0.00052 0.00005
Pb1 -0.00002 -0.00007 0.00006
Pb2 0.00004 -0.00005 -0.00016
Pb3 0.00000 -0.00017 0.00010

N2 moved by 0.01498 0.00000 0.00069; energy -112022.996627
N1 0.00190 0.00332 0.00020
N2 -1.03880 -1.14957 0.00871
N3 0.00004 0.00027 -0.00042
N4 -0.00010 0.00014 -0.00054
N5 0.00090 -0.00142 -0.00051
N6 -0.00112 0.00251 -0.00036
N7 0.00142 -0.00224 0.00004
N8 0.00020 0.00134 -0.00018
N9 0.00008 -0.00054 -0.00035
N10 -0.00052 -0.00001 0.00050
N11 1.03643 1.14907 -0.00430
N12 -0.00180 -0.00315 -0.00022
Se1 0.00026 -0.00011 -0.00088
Se2 0.00003 0.00049 -0.00027
Se3 -0.00009 -0.00007 -0.00001
Yb1 0.00011 0.00026 0.00018
Yb2 0.00009 0.00045 0.00030
Yb3 0.00039 -0.00027 0.00030
Yb4 -0.00011 -0.00052 0.00030
Pb1 -0.00003 -0.00007 0.00040
Pb2 0.00070 0.00030 -0.00323
Pb3 -0.00002 -0.00016 0.00034

N2 moved by -0.01498 0.00000 -0.00069; energy -112022.996893
N1 0.00189 0.00333 0.00013
N2 0.99435 1.05661 -0.00651
N3 0.00001 0.00026 0.00035
N4 -0.00014 0.00015 0.00015
N5 0.00145 -0.00258 0.00077
N6 -0.00104 0.00244 -0.00035
N7 0.00134 -0.00217 0.00005
N8 -0.00260 0.00246 -0.00012
N9 0.00004 -0.00055 0.00048
N10 -0.00052 -0.00007 -0.00062
N11 -0.99241 -1.05613 0.00270
N12 -0.00178 -0.00314 -0.00032
Se1 -0.00046 -0.00035 0.00103
Se2 0.00001 0.00049 0.00009
Se3 -0.00010 -0.00008 0.00040
Yb1 0.00012 0.00028 -0.00005
Yb2 0.00012 0.00046 -0.00032
Yb3 0.00040 -0.00026 -0.00006
Yb4 -0.00008 -0.00051 -0.00025
Pb1 0.00000 -0.00007 -0.00031
Pb2 -0.00063 -0.00041 0.00304
Pb3 0.00001 -0.00015 -0.00028

N2 moved by 0.00000 0.01500 0.00020; energy -112022.995126
N1 0.00189 0.00331 0.00020
N2 -1.15726 -1.24209 0.00798
N3 0.00005 0.00027 -0.00051
N4 -0.00007 0.00013 -0.00050
N5 0.00116 -0.00082 0.00016
N6 -0.00113 0.00252 -0.00036
N7 0.00143 -0.00225 0.00004
N8 -0.00109 0.00185 -0.00122
N9 0.00008 -0.00054 -0.00043
N10 -0.00050 0.00001 -0.00004
N11 1.15662 1.24046 -0.00414
N12 -0.00179 -0.00314 -0.00022
Se1 0.00003 0.00024 -0.00002
Se2 0.00003 0.00050 -0.00032
Se3 -0.00008 -0.00007 -0.00007
Yb1 0.00008 0.00036 0.00013
Yb2 0.00009 0.00044 0.00037
Yb3 0.00037 -0.00028 0.00034
Yb4 -0.00011 -0.00052 0.00037
Pb1 -0.00003 -0.00007 0.00048
Pb2 0.00025 -0.00015 -0.00264
Pb3 -0.00002 -0.00016 0.00041

N2 moved by 0.00000 -0.01500 -0.00020; energy -112022.995518
N1 0.00191 0.00333 0.00013
N2 1.05235 1.17252 -0.00703
N3 0.00001 0.00026 0.00044
N4 -0.00017 0.00016 0.00013
N5 0.00122 -0.00318 0.00010
N6 -0.00103 0.00243 -0.00035
N7 0.00133 -0.00216 0.00005
N8 -0.00136 0.00194 0.00092
N9 0.00003 -0.00055 0.00057
N10 -0.00054 -0.00007 -0.00010
N11 -1.05207 -1.17092 0.00372
N12 -0.00179 -0.00316 -0.00032
Se1 -0.00024 -0.00067 0.00025
Se2 0.00001 0.00049 0.00014
Se3 -0.00011 -0.00008 0.00045
Yb1 0.00016 0.00018 -0.00003
Yb2 0.00013 0.00046 -0.00039
Yb3 0.00042 -0.00026 -0.00010
Yb4 -0.00008 -0.00051 -0.00032
Pb1 0.00000 -0.00007 -0.00039
Pb2 -0.00020 0.00001 0.00251
Pb3 0.00002 -0.00015 -0.00035

N2 moved by 0.00041 -0.00031 0.01499; energy -112023.004340
N1 0.00193 0.00337 0.00012
N2 0.01084 0.01136 -0.00452
N3 0.00003 0.00027 -0.00004
N4 -0.00021 0.00013 -0.00012
N5 0.00049 -0.00189 0.00056
N6 -0.00108 0.00248 -0.00036
N7 0.00139 -0.00221 0.00004
N8 -0.00135 0.00085 0.00135
N9 0.00006 -0.00054 0.00006
N10 -0.00058 -0.00003 -0.00012
N11 -0.00968 -0.01083 0.00090
N12 -0.00183 -0.00321 -0.00033
Se1 -0.00049 0.00006 0.00063
Se2 0.00002 0.00049 -0.00009
Se3 -0.00009 -0.00008 0.00018
Yb1 0.00024 0.00028 0.00023
Yb2 0.00011 0.00045 -0.00001
Yb3 0.00040 -0.00027 0.00014
Yb4 -0.00010 -0.00052 0.00003
Pb1 -0.00002 -0.00007 0.00004
Pb2 -0.00008 0.00008 0.00128
Pb3 0.00000 -0.00016 0.00003

N2 moved by -0.00041 0.00031 -0.01499; energy -112023.004340
N1 0.00187 0.00328 0.00022
N2 0.00520 0.00656 0.00442
N3 0.00003 0.00027 -0.00006
N4 -0.00003 0.00016 -0.00029
N5 0.00185 -0.00209 -0.00028
N6 -0.00108 0.00247 -0.00035
N7 0.00138 -0.00220 0.00005
N8 -0.00107 0.00289 -0.00161
N9 0.00006 -0.00054 0.00003
N10 -0.00046 -0.00004 0.00000
N11 -0.00677 -0.00709 -0.00005
N12 -0.00175 -0.00309 -0.00021
Se1 0.00033 -0.00051 -0.00049
Se2 0.00002 0.00049 -0.00010
Se3 -0.00009 -0.00007 0.00019
Yb1 -0.00002 0.00027 -0.00012
Yb2 0.00011 0.00045 0.00002
Yb3 0.00038 -0.00026 0.00012
Yb4 -0.00010 -0.00052 0.00004
Pb1 -0.00001 -0.00007 0.00007
Pb2 0.00016 -0.00019 -0.00165
Pb3 0.00000 -0.00016 0.00006

N3 moved by 0.01498 0.00000 0.00069; energy -112023.003466
N1 0.00190 0.00333 0.00017
N2 -0.00222 -0.00227 0.00003
N3 -0.12098 0.00031 -0.00836
N4 -0.00052 0.00015 -0.00021
N5 0.00118 -0.00199 0.00013
N6 -0.00102 0.00247 -0.00035
N7 0.00143 -0.00221 0.00004
N8 -0.00121 0.00189 -0.00016
N9 0.01470 -0.00057 0.00062
N10 -0.00120 -0.00004 -0.00005
N11 0.00201 0.00224 0.00036
N12 -0.00179 -0.00315 -0.00027
Se1 -0.00012 -0.00022 0.00009
Se2 0.01086 0.00055 0.00036
Se3 0.01013 -0.00008 0.00071
Yb1 0.00026 0.00027 0.00005
Yb2 0.05273 0.00039 0.00489
Yb3 0.00150 -0.00026 0.00014
Yb4 0.02489 -0.00052 0.00155
Pb1 -0.00012 -0.00006 0.00005
Pb2 0.00010 -0.00005 -0.00019
Pb3 0.00747 -0.00019 0.00042

N3 moved by -0.01498 0.00000 -0.00069; energy -112023.003458
N1 0.00190 0.00332 0.00017
N2 -0.00222 -0.00227 0.00003
N3 0.12181 0.00026 0.00285
N4 0.00022 0.00015 -0.00017
N5 0.00118 -0.00199 0.00013
N6 -0.00113 0.00248 -0.00036
N7 0.00133 -0.00221 0.00005
N8 -0.00121 0.00188 -0.00016
N9 -0.01488 -0.00054 -0.00074
N10 -0.00025 -0.00004 0.00000
N11 0.00201 0.00224 0.00036
N12 -0.00179 -0.00315 -0.00027
Se1 -0.00007 -0.00022 0.00010
Se2 -0.01073 0.00044 -0.00065
Se3 -0.01043 -0.00007 -0.00024
Yb1 0.00004 0.00027 0.00004
Yb2 -0.05311 0.00046 0.00000
Yb3 -0.00036 -0.00026 0.00004
Yb4 -0.02497 -0.00051 -0.00076
Pb1 0.00010 -0.00007 0.00006
Pb2 0.00007 -0.00005 -0.00019
Pb3 -0.00753 -0.00013 -0.00027

N3 moved by 0.00000 0.01500 0.00020; energy -112023.003534
N1 0.00190 0.00332 0.00017
N2 -0.00222 -0.00227 0.00003
N3 0.00007 -0.11188 -0.00195
N4 -0.00012 0.00013 -0.00026
N5 0.00118 -0.00199 0.00013
N6 -0.00108 0.00253 -0.00043
N7 0.00137 -0.00216 0.00013
N8 -0.00121 0.00189 -0.00016
N9 0.00004 0.02533 -0.00013
N10 -0.00052 -0.00005 -0.00005
N11 0.00201 0.00223 0.00036
N12 -0.00179 -0.00315 -0.00027
Se1 -0.00009 -0.00022 0.00008
Se2 0.00012 0.02222 -0.00068
Se3 -0.00011 0.00066 0.00061
Yb1 0.00011 0.00028 0.00008
Yb2 0.00001 0.02825 0.00199
Yb3 0.00039 -0.00023 0.00011
Yb4 -0.00003 0.02562 -0.00067
Pb1 -0.00002 -0.00009 0.00016
Pb2 0.00004 -0.00006 -0.00017
Pb3 -0.00005 0.00963 0.00093

N3 moved by 0.00000 -0.01500 -0.00020; energy -112023.003524
N1 0.00190 0.00333 0.00017
N2 -0.00222 -0.00227 0.00003
N3 -0.00001 0.11298 0.00181
N4 -0.00012 0.00016 -0.00011
N5 0.00118 -0.00199 0.00013
N6 -0.00106 0.00242 -0.00028
N7 0.00139 -0.00225 -0.00005
N8 -0.00121 0.00189 -0.00016
N9 0.00003 -0.02639 0.00097
N10 -0.00052 -0.00002 -0.00004
N11 0.00201 0.00224 0.00036
N12 -0.00179 -0.00315 -0.00027
Se1 -0.00009 -0.00022 0.00010
Se2 -0.00005 -0.02121 0.00015
Se3 -0.00007 -0.00080 -0.00044
Yb1 0.00012 0.00026 0.00002
Yb2 0.00023 -0.02738 -0.00241
Yb3 0.00039 -0.00030 0.00015
Yb4 -0.00017 -0.02725 0.00091
Pb1 0.00000 -0.00005 -0.00021
Pb2 0.00004 -0.00005 -0.00018
Pb3 0.00003 -0.00993 -0.00063

N3 moved by 0.00041 -0.00031 0.01499; energy -112023.002982
N1 0.00191 0.00333 0.00017
N2 -0.00261 -0.00274 0.00004
N3 -0.00076 0.00315 -0.18475
N4 -0.00026 0.00004 0.00199
N5 0.00120 -0.00201 0.00012
N6 -0.00048 0.00247 -0.00031
N7 0.00080 -0.00217 0.00001
N8 -0.00122 0.00191 -0.00016
N9 0.00226 -0.00127 -0.02418
N10 -0.00073 -0.00005 0.00318
N11 0.00240 0.00270 0.00050
N12 -0.00180 -0.00316 -0.00027
Se1 -0.00017 -0.00022 0.00157
Se2 0.00129 -0.00132 -0.01022
Se3 0.00004 -0.00027 0.01378
Yb1 0.00021 0.00031 -0.00167
Yb2 0.00040 -0.00016 0.08544
Yb3 0.00065 -0.00023 -0.00345
Yb4 -0.00118 -0.00037 0.06360
Pb1 -0.00006 -0.00018 0.00097
Pb2 0.00017 -0.00003 -0.00298
Pb3 -0.00205 0.00026 0.05662

N3 moved by -0.00041 0.00031 -0.01499; energy -112023.002966
N1 0.00189 0.00332 0.00017
N2 -0.00184 -0.00179 0.00002
N3 -0.00005 -0.00281 0.18819
N4 0.00002 0.00026 -0.00244
N5 0.00116 -0.00197 0.00013
N6 -0.00171 0.00251 -0.00042
N7 0.00201 -0.00227 0.00007
N8 -0.00119 0.00186 -0.00016
N9 -0.00215 0.00016 0.02415
N10 -0.00033 -0.00001 -0.00330
N11 0.00162 0.00176 0.00021
N12 -0.00178 -0.00314 -0.00027
Se1 -0.00001 -0.00021 -0.00142
Se2 -0.00127 0.00232 0.01035
Se3 -0.00024 0.00010 -0.01330
Yb1 0.00002 0.00022 0.00182
Yb2 0.00039 0.00112 -0.08398
Yb3 0.00015 -0.00030 0.00372
Yb4 0.00105 -0.00059 -0.06389
Pb1 0.00003 0.00004 -0.00077
Pb2 -0.00009 -0.00008 0.00267
Pb3 0.00231 -0.00050 -0.06155

N4 moved by 0.01498 0.00000 0.00069; energy -112023.003493
N1 0.00190 0.00332 0.00017
N2 -0.00222 -0.00223 -0.00006
N3 -0.00031 0.00027 -0.00004
N4 -0.11684 0.00023 -0.00831
N5 0.00117 -0.00199 0.00013
N6 -0.00108 0.00247 -0.00036
N7 0.00138 -0.00221 0.00004
N8 -0.00121 0.00188 -0.00016
N9 -0.00164 -0.00054 -0.00007
N10 0.02151 0.00001 0.00101
N11 0.00197 0.00221 0.00047
N12 -0.00179 -0.00315 -0.00027
Se1 0.01228 -0.00022 0.00064
Se2 0.00004 0.00049 -0.00009
Se3 0.00193 -0.00006 0.00035
Yb1 0.05398 0.00015 0.00492
Yb2 0.00048 0.00045 -0.00004
Yb3 0.03087 -0.00026 0.00187
Yb4 -0.00005 -0.00051 0.00001
Pb1 -0.00170 -0.00007 -0.00001
Pb2 -0.00070 -0.00008 -0.00024
Pb3 0.00000 -0.00016 0.00004

N4 moved by -0.01498 0.00000 -0.00069; energy -112023.003498
N1 0.00190 0.00332 0.00017
N2 -0.00223 -0.00230 0.00011
N3 0.00047 0.00027 0.00000
N4 0.11683 0.00020 0.00238
N5 0.00118 -0.00199 0.00013
N6 -0.00108 0.00247 -0.00036
N7 0.00139 -0.00221 0.00004
N8 -0.00120 0.00189 -0.00016
N9 0.00168 -0.00055 0.00008
N10 -0.02258 -0.00011 -0.00107
N11 0.00206 0.00226 0.00025
N12 -0.00179 -0.00315 -0.00027
Se1 -0.01246 -0.00025 -0.00051
Se2 0.00003 0.00049 -0.00009
Se3 -0.00214 -0.00008 0.00017
Yb1 -0.05396 0.00028 0.00010
Yb2 -0.00033 0.00044 -0.00008
Yb3 -0.03009 -0.00024 -0.00094
Yb4 -0.00010 -0.00051 0.00000
Pb1 0.00168 -0.00007 0.00015
Pb2 0.00078 -0.00001 -0.00012
Pb3 -0.00001 -0.00016 0.00003

N4 moved by 0.00000 0.01500 0.00020; energy -112023.003721
N1 0.00190 0.00332 0.00017
N2 -0.00224 -0.00229 0.00001
N3 0.00009 0.00025 -0.00015
N4 -0.00019 -0.08716 -0.00010
N5 0.00118 -0.00199 0.00013
N6 -0.00108 0.00247 -0.00036
N7 0.00138 -0.00221 0.00004
N8 -0.00121 0.00188 -0.00016
N9 0.00000 0.00071 0.00028
N10 -0.00059 0.03245 0.00153
N11 0.00202 0.00224 0.00035
N12 -0.00179 -0.00315 -0.00027
Se1 -0.00007 0.00020 -0.00051
Se2 0.00004 0.00059 -0.00004
Se3 -0.00007 0.00473 -0.00042
Yb1 0.00021 0.03508 -0.00142
Yb2 0.00005 0.00008 0.00033
Yb3 0.00038 0.00954 0.00104
Yb4 -0.00008 -0.00087 0.00014
Pb1 -0.00001 0.00450 0.00011
Pb2 0.00007 -0.00009 -0.00073
Pb3 -0.00001 -0.00028 0.00003

N4 moved by 0.00000 -0.01500 -0.00020; energy -112023.003720
N1 0.00190 0.00332 0.00017
N2 -0.00221 -0.00225 0.00004
N3 0.00009 0.00028 0.00000
N4 -0.00009 0.08684 0.00005
N5 0.00118 -0.00199 0.00012
N6 -0.00108 0.00248 -0.00036
N7 0.00139 -0.00221 0.00004
N8 -0.00121 0.00189 -0.00016
N9 0.00001 -0.00181 0.00002
N10 -0.00054 -0.03255 -0.00056
N11 0.00200 0.00223 0.00037
N12 -0.00179 -0.00315 -0.00027
Se1 -0.00010 -0.00057 0.00047
Se2 0.00004 0.00039 -0.00010
Se3 -0.00012 -0.00487 0.00038
Yb1 0.00007 -0.03451 0.00082
Yb2 0.00008 0.00082 -0.00024
Yb3 0.00044 -0.00945 -0.00080
Yb4 -0.00007 -0.00014 -0.00008
Pb1 -0.00001 -0.00465 -0.00010
Pb2 0.00003 -0.00006 0.00013
Pb3 -0.00001 -0.00003 0.00005

N4 moved by 0.00041 -0.00031 0.01499; energy -112023.003335
N1 0.00189 0.00332 0.00017
N2 -0.00257 -0.00258 0.00011
N3 -0.00006 0.00016 0.00215
N4 -0.00269 0.00379 -0.13813
N5 0.00119 -0.00200 0.00012
N6 -0.00075 0.00214 -0.00029
N7 0.00105 -0.00187 0.00009
N8 -0.00121 0.00191 -0.00017
N9 -0.00032 -0.00063 0.00488
N10 0.00218 0.00135 -0.02297
N11 0.00236 0.00254 0.00051
N12 -0.00179 -0.00315 -0.00027
Se1 0.00017 -0.00151 0.01367
Se2 -0.00004 0.00046 0.00155
Se3 0.00008 -0.00015 -0.00046
Yb1 0.00059 -0.00222 0.08274
Yb2 0.00013 0.00053 -0.00049
Yb3 0.00005 -0.00230 0.05631
Yb4 0.00000 -0.00047 -0.00167
Pb1 -0.00023 -0.00009 0.00200
Pb2 -0.00013 0.00094 0.00238
Pb3 0.00010 -0.00014 -0.00223

N4 moved by -0.00041 0.00031 -0.01499; energy -112023.003346
N1 0.00190 0.00333 0.00017
N2 -0.00187 -0.00195 -0.00005
N3 0.00021 0.00037 -0.00228
N4 0.00167 -0.00337 0.13682
N5 0.00116 -0.00197 0.00013
N6 -0.00142 0.00282 -0.00043
N7 0.00173 -0.00255 -0.00001
N8 -0.00120 0.00186 -0.00015
N9 0.00037 -0.00045 -0.00492
N10 -0.00319 -0.00141 0.02270
N11 0.00166 0.00193 0.00021
N12 -0.00179 -0.00315 -0.00027
Se1 -0.00035 0.00106 -0.01337
Se2 0.00011 0.00052 -0.00176
Se3 -0.00028 -0.00001 0.00088
Yb1 0.00032 0.00269 -0.08113
Yb2 0.00002 0.00037 0.00054
Yb3 0.00079 0.00173 -0.05636
Yb4 -0.00016 -0.00056 0.00179
Pb1 0.00022 -0.00005 -0.00224
Pb2 0.00021 -0.00105 -0.00265
Pb3 -0.00011 -0.00018 0.00235

N5 moved by 0.01498 0.00000 0.00069; energy -112022.998943
N1 0.00323 0.00370 0.00033
N2 -0.00250 -0.00230 -0.00063
N3 0.00003 0.00027 -0.00003
N4 -0.00012 0.00015 -0.00019
N5 -0.72418 1.01554 0.00641
N6 -0.00107 0.00247 -0.00039
N7 0.00138 -0.00220 0.00000
N8 0.72214 -1.01569 -0.00675
N9 0.00006 -0.00054 0.00007
N10 -0.00052 -0.00004 -0.00003
N11 0.00334 0.00235 0.00064
N12 -0.00217 -0.00357 0.00028
Se1 -0.00010 -0.00022 0.00010
Se2 0.00002 0.00049 -0.00009
Se3 -0.00009 -0.00007 0.00020
Yb1 0.00012 0.00027 0.00006
Yb2 0.00011 0.00045 -0.00001
Yb3 0.00039 -0.00027 0.00012
Yb4 -0.00010 -0.00052 0.00002
Pb1 -0.00002 -0.00007 0.00004
Pb2 0.00004 -0.00005 -0.00016
Pb3 0.00000 -0.00016 0.00002

N5 moved by -0.01498 0.00000 -0.00069; energy -112022.998865
N1 0.00056 0.00297 0.00003
N2 -0.00195 -0.00226 0.00068
N3 0.00003 0.00027 -0.00007
N4 -0.00012 0.00015 -0.00022
N5 0.73519 -1.08253 -0.00824
N6 -0.00110 0.00248 -0.00033
N7 0.00139 -0.00222 0.00008
N8 -0.73322 1.08248 0.00851
N9 0.00006 -0.00054 0.00003
N10 -0.00052 -0.00003 -0.00007
N11 0.00069 0.00213 0.00003
N12 -0.00141 -0.00276 -0.00080
Se1 -0.00009 -0.00022 0.00006
Se2 0.00002 0.00049 -0.00010
Se3 -0.00009 -0.00007 0.00017
Yb1 0.00011 0.00027 0.00006
Yb2 0.00011 0.00045 0.00002
Yb3 0.00039 -0.00027 0.00014
Yb4 -0.00010 -0.00052 0.00005
Pb1 -0.00002 -0.00007 0.00008
Pb2 0.00004 -0.00006 -0.00018
Pb3 0.00000 -0.00016 0.00007

N5 moved by 0.00000 0.01500 0.00020; energy -112022.992663
N1 0.00171 0.00302 -0.00078
N2 -0.00167 -0.00110 0.00015
N3 0.00003 0.00027 -0.00007
N4 -0.00012 0.00015 -0.00022
N5 1.10822 -1.57749 -0.01151
N6 -0.00109 0.00247 -0.00031
N7 0.00139 -0.00221 0.00010
N8 -1.10822 1.57541 0.01128
N9 0.00006 -0.00054 0.00003
N10 -0.00052 -0.00003 -0.00007
N11 0.00139 0.00210 0.00138
N12 -0.00155 -0.00189 -0.00029
Se1 -0.00009 -0.00022 0.00005
Se2 0.00002 0.00049 -0.00010
Se3 -0.00009 -0.00007 0.00017
Yb1 0.00011 0.00027 0.00006
Yb2 0.00011 0.00045 0.00002
Yb3 0.00039 -0.00027 0.00014
Yb4 -0.00010 -0.00052 0.00005
Pb1 -0.00002 -0.00007 0.00008
Pb2 0.00004 -0.00005 -0.00021
Pb3 0.00000 -0.00016 0.00007

N5 moved by 0.00000 -0.01500 -0.00020; energy -112022.993268
N1 0.00211 0.00365 0.00114
N2 -0.00280 -0.00345 -0.00009
N3 0.00003 0.00027 -0.00003
N4 -0.00012 0.00015 -0.00019
N5 -0.99545 1.46446 0.01126
N6 -0.00108 0.00248 -0.00040
N7 0.00138 -0.00221 -0.00002
N8 0.99541 -1.46256 -0.01111
N9 0.00006 -0.00054 0.00007
N10 -0.00052 -0.00003 -0.00004
N11 0.00266 0.00238 -0.00068
N12 -0.00206 -0.00444 -0.00025
Se1 -0.00009 -0.00022 0.00012
Se2 0.00002 0.00049 -0.00010
Se3 -0.00009 -0.00007 0.00019
Yb1 0.00011 0.00027 0.00006
Yb2 0.00011 0.00045 -0.00001
Yb3 0.00039 -0.00027 0.00012
Yb4 -0.00010 -0.00052 0.00002
Pb1 -0.00002 -0.00007 0.00004
Pb2 0.00004 -0.00005 -0.00013
Pb3 0.00000 -0.00016 0.00002

N5 moved by 0.00041 -0.00031 0.01499; energy -112023.004325
N1 0.00204 0.00234 0.00180
N2 -0.00289 -0.00227 0.00044
N3 0.00003 0.00027 -0.00005
N4 -0.00012 0.00015 -0.00021
N5 -0.04166 0.05930 -0.00457
N6 -0.00110 0.00253 -0.00040
N7 0.00143 -0.00227 -0.00001
N8 0.04136 -0.05940 0.00085
N9 0.00006 -0.00054 0.00004
N10 -0.00052 -0.00004 -0.00004
N11 0.00226 0.00322 0.00185
N12 -0.00127 -0.00312 0.00011
Se1 -0.00009 -0.00022 0.00004
Se2 0.00002 0.00049 -0.00010
Se3 -0.00009 -0.00007 0.00018
Yb1 0.00011 0.00027 0.00006
Yb2 0.00011 0.00045 0.00001
Yb3 0.00039 -0.00027 0.00013
Yb4 -0.00010 -0.00052 0.00004
Pb1 -0.00002 -0.00007 0.00006
Pb2 0.00004 -0.00006 -0.00024
Pb3 0.00000 -0.00016 0.00004

N5 moved by -0.00041 0.00031 -0.01499; energy -112023.004332
N1 0.00178 0.00428 -0.00140
N2 -0.00154 -0.00227 -0.00041
N3 0.00003 0.00027 -0.00005
N4 -0.00012 0.00015 -0.00020
N5 0.02657 -0.03805 0.00339
N6 -0.00106 0.00243 -0.00032
N7 0.00135 -0.00214 0.00009
N8 -0.02638 0.03805 0.00026
N9 0.00006 -0.00054 0.00005
N10 -0.00052 -0.00003 -0.00006
N11 0.00176 0.00122 -0.00120
N12 -0.00230 -0.00319 -0.00061
Se1 -0.00009 -0.00022 0.00013
Se2 0.00002 0.00049 -0.00009
Se3 -0.00009 -0.00007 0.00019
Yb1 0.00012 0.00027 0.00006
Yb2 0.00011 0.00045 0.00000
Yb3 0.00039 -0.00027 0.00013
Yb4 -0.00010 -0.00052 0.00004
Pb1 -0.00002 -0.00007 0.00006
Pb2 0.00004 -0.00005 -0.00010
Pb3 0.00000 -0.00016 0.00005

N6 moved by 0.01498 0.00000 0.00069; energy -112023.000390
N1 0.00157 0.00313 0.00074
N2 -0.00226 -0.00231 0.00003
N3 0.00006 0.00025 0.00057
N4 -0.00013 0.00014 0.00012
N5 0.00119 -0.00199 0.00010
N6 -0.52847 0.96959 -0.00953
N7 0.52714 -0.96939 0.00750
N8 -0.00121 0.00189 -0.00020
N9 0.00011 -0.00056 0.00014
N10 -0.00054 -0.00004 0.00029
N11 0.00205 0.00228 0.00037
N12 -0.00039 -0.00295 -0.00033
Se1 -0.00010 -0.00022 0.00026
Se2 0.00076 0.00065 -0.00063
Se3 -0.00010 -0.00008 0.00047
Yb1 0.00013 0.00028 -0.00018
Yb2 0.00010 0.00044 -0.00019
Yb3 0.00041 -0.00027 -0.00016
Yb4 -0.00022 -0.00049 0.00023
Pb1 0.00000 -0.00007 -0.00026
Pb2 0.00005 -0.00005 -0.00048
Pb3 -0.00015 -0.00022 0.00115

N6 moved by -0.01498 0.00000 -0.00069; energy -112023.000392
N1 0.00223 0.00355 -0.00041
N2 -0.00218 -0.00221 0.00003
N3 -0.00001 0.00029 -0.00066
N4 -0.00010 0.00015 -0.00056
N5 0.00116 -0.00198 0.00015
N6 0.53249 -0.92259 0.00997
N7 -0.53056 0.92291 -0.00839
N8 -0.00120 0.00188 -0.00012
N9 0.00000 -0.00053 -0.00007
N10 -0.00050 -0.00003 -0.00042
N11 0.00197 0.00218 0.00034
N12 -0.00319 -0.00337 -0.00025
Se1 -0.00008 -0.00022 -0.00011
Se2 -0.00073 0.00034 0.00041
Se3 -0.00009 -0.00007 -0.00011
Yb1 0.00010 0.00027 0.00031
Yb2 0.00012 0.00046 0.00022
Yb3 0.00038 -0.00027 0.00043
Yb4 0.00003 -0.00055 -0.00014
Pb1 -0.00003 -0.00007 0.00040
Pb2 0.00002 -0.00006 0.00016
Pb3 0.00015 -0.00010 -0.00118

N6 moved by 0.00000 0.01500 0.00020; energy -112022.992008
N1 0.00238 0.00474 0.00014
N2 -0.00218 -0.00221 0.00003
N3 0.00002 0.00032 -0.00008
N4 -0.00010 0.00015 -0.00057
N5 0.00117 -0.00199 0.00017
N6 0.89246 -1.62843 0.01555
N7 -0.89239 1.62714 -0.01280
N8 -0.00120 0.00188 -0.00009
N9 0.00006 -0.00053 -0.00011
N10 -0.00050 -0.00003 -0.00043
N11 0.00197 0.00218 0.00034
N12 -0.00218 -0.00360 -0.00123
Se1 -0.00008 -0.00022 -0.00011
Se2 0.00000 0.00047 -0.00008
Se3 -0.00008 -0.00007 -0.00013
Yb1 0.00010 0.00027 0.00032
Yb2 0.00009 0.00043 0.00025
Yb3 0.00038 -0.00027 0.00045
Yb4 -0.00007 -0.00053 -0.00014
Pb1 -0.00003 -0.00006 0.00042
Pb2 0.00002 -0.00006 0.00017
Pb3 0.00017 0.00042 -0.00208

N6 moved by 0.00000 -0.01500 -0.00020; energy -112022.991232
N1 0.00145 0.00194 0.00021
N2 -0.00226 -0.00231 0.00003
N3 0.00003 0.00021 -0.00003
N4 -0.00013 0.00015 0.00012
N5 0.00118 -0.00199 0.00008
N6 -1.00272 1.77376 -0.01868
N7 1.00326 -1.77190 0.01546
N8 -0.00121 0.00189 -0.00023
N9 0.00005 -0.00056 0.00018
N10 -0.00054 -0.00004 0.00029
N11 0.00205 0.00228 0.00037
N12 -0.00143 -0.00273 0.00067
Se1 -0.00010 -0.00022 0.00025
Se2 0.00002 0.00050 -0.00010
Se3 -0.00011 -0.00008 0.00047
Yb1 0.00013 0.00028 -0.00018
Yb2 0.00012 0.00048 -0.00021
Yb3 0.00041 -0.00026 -0.00016
Yb4 -0.00012 -0.00051 0.00021
Pb1 0.00000 -0.00008 -0.00027
Pb2 0.00005 -0.00005 -0.00048
Pb3 -0.00016 -0.00075 0.00200

N6 moved by 0.00041 -0.00031 0.01499; energy -112023.004307
N1 0.00238 0.00332 0.00045
N2 -0.00223 -0.00227 0.00002
N3 0.00003 0.00019 0.00002
N4 -0.00012 0.00015 -0.00012
N5 0.00115 -0.00194 0.00009
N6 -0.03723 0.06734 -0.00537
N7 0.03712 -0.06611 0.00013
N8 -0.00116 0.00183 -0.00022
N9 0.00005 -0.00053 0.00023
N10 -0.00052 -0.00003 0.00003
N11 0.00202 0.00224 0.00036
N12 -0.00183 -0.00409 0.00140
Se1 -0.00009 -0.00022 0.00013
Se2 0.00016 0.00073 0.00150
Se3 -0.00010 -0.00008 0.00021
Yb1 0.00012 0.00027 0.00001
Yb2 0.00013 0.00045 -0.00006
Yb3 0.00039 -0.00027 0.00007
Yb4 -0.00012 -0.00050 0.00008
Pb1 -0.00001 -0.00006 -0.00002
Pb2 0.00004 -0.00005 -0.00025
Pb3 -0.00017 -0.00035 0.00133

N6 moved by -0.00041 0.00031 -0.01499; energy -112023.004302
N1 0.00140 0.00335 -0.00015
N2 -0.00221 -0.00226 0.00003
N3 0.00003 0.00035 -0.00012
N4 -0.00012 0.00015 -0.00029
N5 0.00121 -0.00203 0.00017
N6 0.04977 -0.08862 0.00725
N7 -0.04901 0.08785 -0.00268
N8 -0.00125 0.00194 -0.00010
N9 0.00007 -0.00056 -0.00014
N10 -0.00052 -0.00003 -0.00013
N11 0.00200 0.00222 0.00036
N12 -0.00177 -0.00217 -0.00200
Se1 -0.00009 -0.00022 0.00004
Se2 -0.00011 0.00027 -0.00164
Se3 -0.00009 -0.00007 0.00016
Yb1 0.00011 0.00027 0.00012
Yb2 0.00008 0.00045 0.00007
Yb3 0.00039 -0.00026 0.00019
Yb4 -0.00007 -0.00053 0.00000
Pb1 -0.00002 -0.00008 0.00014
Pb2 0.00004 -0.00006 -0.00009
Pb3 0.00016 0.00005 -0.00118

N7 moved by 0.01498 0.00000 0.00069; energy -112023.000396
N1 0.00324 0.00355 0.00032
N2 -0.00218 -0.00221 0.00003
N3 0.00010 0.00027 -0.00066
N4 -0.00010 0.00015 -0.00056
N5 0.00116 -0.00198 0.00016
N6 0.53081 -0.92267 0.00929
N7 -0.53225 0.92278 -0.00790
N8 -0.00119 0.00188 -0.00013
N9 0.00013 -0.00053 -0.00007
N10 -0.00051 -0.00003 -0.00042
N11 0.00197 0.00218 0.00034
N12 -0.00203 -0.00334 -0.00086
Se1 -0.00008 -0.00022 -0.00010
Se2 0.00070 0.00053 0.00047
Se3 -0.00008 -0.00007 -0.00011
Yb1 0.00010 0.00027 0.00031
Yb2 0.00008 0.00044 0.00022
Yb3 0.00038 -0.00027 0.00043
Yb4 -0.00020 -0.00052 -0.00015
Pb1 -0.00003 -0.00007 0.00040
Pb2 0.00002 -0.00006 0.00016
Pb3 -0.00004 -0.00009 -0.00119

N7 moved by -0.01498 0.00000 -0.00069; energy -112023.000386
N1 0.00056 0.00312 -0.00003
N2 -0.00226 -0.00231 0.00003
N3 -0.00005 0.00026 0.00056
N4 -0.00013 0.00014 0.00012
N5 0.00119 -0.00199 0.00009
N6 -0.52678 0.96969 -0.00898
N7 0.52884 -0.96924 0.00714
N8 -0.00122 0.00189 -0.00019
N9 -0.00001 -0.00056 0.00014
N10 -0.00054 -0.00004 0.00029
N11 0.00205 0.00228 0.00037
N12 -0.00155 -0.00299 0.00031
Se1 -0.00010 -0.00022 0.00026
Se2 -0.00064 0.00045 -0.00069
Se3 -0.00011 -0.00008 0.00047
Yb1 0.00013 0.00028 -0.00018
Yb2 0.00013 0.00046 -0.00019
Yb3 0.00040 -0.00027 -0.00016
Yb4 0.00001 -0.00052 0.00024
Pb1 0.00000 -0.00007 -0.00026
Pb2 0.00005 -0.00005 -0.00048
Pb3 0.00004 -0.00022 0.00115

N7 moved by 0.00000 0.01500 0.00020; energy -112022.991236
N1 0.00144 0.00284 0.00113
N2 -0.00226 -0.00231 0.00003
N3 0.00003 0.00031 0.00000
N4 -0.00013 0.00014 0.00012
N5 0.00119 -0.00198 0.00006
N6 -1.00286 1.77220 -0.01774
N7 1.00316 -1.77343 0.01446
N8 -0.00121 0.00188 -0.00021
N9 0.00005 -0.00055 0.00018
N10 -0.00054 -0.00004 0.00029
N11 0.00205 0.00228 0.00037
N12 -0.00137 -0.00176 -0.00021
Se1 -0.00010 -0.00022 0.00026
Se2 0.00008 0.00058 -0.00014
Se3 -0.00011 -0.00008 0.00048
Yb1 0.00013 0.00028 -0.00018
Yb2 0.00011 0.00043 -0.00021
Yb3 0.00041 -0.00027 -0.00016
Yb4 -0.00010 -0.00050 0.00020
Pb1 0.00000 -0.00006 -0.00026
Pb2 0.00005 -0.00005 -0.00048
Pb3 -0.00002 0.00031 0.00202

N7 moved by 0.00000 -0.01500 -0.00020; energy -112022.992004
N1 0.00238 0.00383 -0.00082
N2 -0.00218 -0.00221 0.00003
N3 0.00002 0.00022 -0.00011
N4 -0.00010 0.00015 -0.00057
N5 0.00116 -0.00199 0.00019
N6 0.89258 -1.62691 0.01468
N7 -0.89230 1.62862 -0.01188
N8 -0.00120 0.00188 -0.00011
N9 0.00007 -0.00053 -0.00010
N10 -0.00050 -0.00003 -0.00043
N11 0.00197 0.00218 0.00034
N12 -0.00224 -0.00457 -0.00031
Se1 -0.00008 -0.00022 -0.00011
Se2 -0.00001 0.00041 -0.00004
Se3 -0.00008 -0.00007 -0.00014
Yb1 0.00010 0.00027 0.00033
Yb2 0.00011 0.00048 0.00024
Yb3 0.00038 -0.00026 0.00045
Yb4 -0.00009 -0.00054 -0.00013
Pb1 -0.00003 -0.00008 0.00042
Pb2 0.00002 -0.00006 0.00017
Pb3 0.00002 -0.00059 -0.00211

N7 moved by 0.00041 -0.00031 0.01499; energy -112023.004301
N1 0.00208 0.00428 0.00185
N2 -0.00222 -0.00227 0.00002
N3 0.00003 0.00036 -0.00010
N4 -0.00012 0.00015 -0.00018
N5 0.00114 -0.00193 0.00008
N6 0.04812 -0.08549 0.00243
N7 -0.04721 0.08493 -0.00732
N8 -0.00117 0.00184 -0.00020
N9 0.00006 -0.00055 0.00022
N10 -0.00052 -0.00003 -0.00003
N11 0.00201 0.00223 0.00036
N12 -0.00242 -0.00320 -0.00009
Se1 -0.00009 -0.00022 0.00010
Se2 -0.00017 0.00019 0.00160
Se3 -0.00008 -0.00007 0.00016
Yb1 0.00012 0.00027 0.00004
Yb2 0.00009 0.00045 -0.00002
Yb3 0.00040 -0.00026 0.00012
Yb4 -0.00009 -0.00053 0.00007
Pb1 -0.00002 -0.00008 0.00003
Pb2 0.00004 -0.00005 -0.00020
Pb3 0.00006 -0.00002 0.00106

N7 moved by -0.00041 0.00031 -0.01499; energy -112023.004315
N1 0.00172 0.00235 -0.00159
N2 -0.00222 -0.00226 0.00003
N3 0.00003 0.00018 0.00000
N4 -0.00012 0.00015 -0.00024
N5 0.00122 -0.00205 0.00018
N6 -0.03563 0.06431 -0.00054
N7 0.03534 -0.06315 0.00477
N8 -0.00124 0.00193 -0.00012
N9 0.00005 -0.00054 -0.00013
N10 -0.00052 -0.00003 -0.00008
N11 0.00201 0.00223 0.00036
N12 -0.00115 -0.00312 -0.00047
Se1 -0.00009 -0.00022 0.00006
Se2 0.00020 0.00079 -0.00173
Se3 -0.00010 -0.00008 0.00021
Yb1 0.00011 0.00027 0.00008
Yb2 0.00013 0.00045 0.00003
Yb3 0.00039 -0.00027 0.00014
Yb4 -0.00010 -0.00051 0.00001
Pb1 -0.00001 -0.00007 0.00009
Pb2 0.00004 -0.00006 -0.00014
Pb3 -0.00006 -0.00031 -0.00093

N8 moved by 0.01498 0.00000 0.00069; energy -112022.998864
N1 0.00165 0.00300 -0.00045
N2 -0.00082 -0.00219 -0.00010
N3 0.00003 0.00027 -0.00007
N4 -0.00012 0.00015 -0.00022
N5 0.73319 -1.08253 -0.00859
N6 -0.00109 0.00248 -0.00032
N7 0.00140 -0.00221 0.00007
N8 -0.73526 1.08242 0.00861
N9 0.00006 -0.00054 0.00003
N10 -0.00052 -0.00003 -0.00007
N11 0.00157 0.00214 0.00094
N12 -0.00044 -0.00280 -0.00019
Se1 -0.00009 -0.00022 0.00006
Se2 0.00002 0.00049 -0.00010
Se3 -0.00009 -0.00007 0.00017
Yb1 0.00012 0.00027 0.00006
Yb2 0.00011 0.00045 0.00002
Yb3 0.00039 -0.00027 0.00014
Yb4 -0.00010 -0.00052 0.00005
Pb1 -0.00002 -0.00007 0.00007
Pb2 0.00004 -0.00006 -0.00018
Pb3 0.00000 -0.00016 0.00006

N8 moved by -0.01498 0.00000 -0.00069; energy -112022.998943
N1 0.00215 0.00368 0.00079
N2 -0.00363 -0.00236 0.00012
N3 0.00003 0.00027 -0.00004
N4 -0.00012 0.00015 -0.00020
N5 -0.72217 1.01552 0.00676
N6 -0.00107 0.00247 -0.00040
N7 0.00137 -0.00220 0.00001
N8 0.72420 -1.01565 -0.00684
N9 0.00006 -0.00054 0.00006
N10 -0.00052 -0.00003 -0.00003
N11 0.00247 0.00236 -0.00023
N12 -0.00314 -0.00352 -0.00030
Se1 -0.00009 -0.00022 0.00010
Se2 0.00002 0.00049 -0.00009
Se3 -0.00009 -0.00007 0.00019
Yb1 0.00011 0.00027 0.00006
Yb2 0.00011 0.00045 -0.00001
Yb3 0.00039 -0.00027 0.00012
Yb4 -0.00010 -0.00052 0.00002
Pb1 -0.00002 -0.00007 0.00005
Pb2 0.00004 -0.00004 -0.00016
Pb3 0.00000 -0.00016 0.00003

N8 moved by 0.00000 0.01500 0.00020; energy -112022.993266
N1 0.00212 0.00463 0.00021
N2 -0.00275 -0.00232 -0.00097
N3 0.00003 0.00027 -0.00002
N4 -0.00012 0.00015 -0.00018
N5 -0.99550 1.46245 0.01112
N6 -0.00107 0.00248 -0.00042
N7 0.00139 -0.00221 0.00000
N8 0.99543 -1.46462 -0.01107
N9 0.00006 -0.00054 0.00008
N10 -0.00052 -0.00003 -0.00003
N11 0.00267 0.00337 0.00025
N12 -0.00209 -0.00349 0.00073
Se1 -0.00009 -0.00022 0.00012
Se2 0.00002 0.00049 -0.00009
Se3 -0.00009 -0.00007 0.00020
Yb1 0.00012 0.00027 0.00006
Yb2 0.00011 0.00045 -0.00002
Yb3 0.00039 -0.00027 0.00011
Yb4 -0.00010 -0.00052 0.00002
Pb1 -0.00001 -0.00007 0.00004
Pb2 0.00004 -0.00004 -0.00014
Pb3 0.00000 -0.00016 0.00001

N8 moved by 0.00000 -0.01500 -0.00020; energy -112022.992664
N1 0.00171 0.00205 0.00012
N2 -0.00172 -0.00222 0.00100
N3 0.00003 0.00027 -0.00008
N4 -0.00012 0.00015 -0.00023
N5 1.10826 -1.57552 -0.01137
N6 -0.00109 0.00247 -0.00030
N7 0.00139 -0.00221 0.00008
N8 -1.10824 1.57743 0.01123
N9 0.00006 -0.00054 0.00002
N10 -0.00052 -0.00003 -0.00007
N11 0.00138 0.00111 0.00047
N12 -0.00152 -0.00283 -0.00125
Se1 -0.00009 -0.00022 0.00004
Se2 0.00002 0.00049 -0.00010
Se3 -0.00009 -0.00007 0.00017
Yb1 0.00011 0.00027 0.00007
Yb2 0.00011 0.00045 0.00003
Yb3 0.00039 -0.00027 0.00015
Yb4 -0.00010 -0.00052 0.00006
Pb1 -0.00002 -0.00007 0.00008
Pb2 0.00004 -0.00006 -0.00020
Pb3 0.00000 -0.00016 0.00008

N8 moved by 0.00041 -0.00031 0.01499; energy -112023.004332
N1 0.00124 0.00326 0.00045
N2 -0.00228 -0.00332 0.00148
N3 0.00003 0.00027 -0.00006
N4 -0.00012 0.00015 -0.00021
N5 0.02640 -0.03820 -0.00030
N6 -0.00112 0.00254 -0.00042
N7 0.00142 -0.00226 0.00000
N8 -0.02619 0.03819 -0.00337
N9 0.00006 -0.00054 0.00004
N10 -0.00052 -0.00003 -0.00005
N11 0.00249 0.00226 0.00082
N12 -0.00178 -0.00218 0.00139
Se1 -0.00009 -0.00022 0.00004
Se2 0.00002 0.00049 -0.00011
Se3 -0.00009 -0.00007 0.00018
Yb1 0.00011 0.00027 0.00006
Yb2 0.00011 0.00045 0.00001
Yb3 0.00039 -0.00027 0.00013
Yb4 -0.00010 -0.00052 0.00004
Pb1 -0.00002 -0.00007 0.00006
Pb2 0.00004 -0.00004 -0.00022
Pb3 0.00000 -0.00016 0.00004

N8 moved by -0.00041 0.00031 -0.01499; energy -112023.004326
N1 0.00254 0.00340 -0.00009
N2 -0.00218 -0.00116 -0.00148
N3 0.00003 0.00027 -0.00005
N4 -0.00012 0.00015 -0.00020
N5 -0.04144 0.05935 -0.00089
N6 -0.00104 0.00241 -0.00030
N7 0.00136 -0.00216 0.00008
N8 0.04123 -0.05963 0.00450
N9 0.00006 -0.00054 0.00005
N10 -0.00052 -0.00003 -0.00006
N11 0.00152 0.00221 -0.00014
N12 -0.00181 -0.00410 -0.00186
Se1 -0.00009 -0.00022 0.00013
Se2 0.00002 0.00049 -0.00009
Se3 -0.00009 -0.00007 0.00019
Yb1 0.00011 0.00027 0.00006
Yb2 0.00011 0.00045 0.00000
Yb3 0.00039 -0.00027 0.00013
Yb4 -0.00010 -0.00052 0.00003
Pb1 -0.00002 -0.00007 0.00006
Pb2 0.00004 -0.00007 -0.00011
Pb3 0.00000 -0.00016 0.00005

N9 moved by 0.01498 0.00000 0.00069; energy -112023.003494
N1 0.00190 0.00332 0.00017
N2 -0.00222 -0.00226 0.00003
N3 0.01506 0.00024 0.00072
N4 -0.00178 0.00015 -0.00033
N5 0.00118 -0.00199 0.00013
N6 -0.00103 0.00248 -0.00036
N7 0.00145 -0.00221 0.00005
N8 -0.00121 0.00188 -0.00016
N9 -0.11720 -0.00051 -0.00283
N10 -0.00112 -0.00003 -0.00009
N11 0.00201 0.00223 0.00036
N12 -0.00179 -0.00315 -0.00027
Se1 -0.00010 -0.00022 0.00008
Se2 0.01198 0.00045 0.00045
Se3 0.00928 -0.00008 0.00070
Yb1 0.00048 0.00027 0.00010
Yb2 0.02652 0.00045 0.00089
Yb3 0.00114 -0.00026 0.00014
Yb4 0.04856 -0.00048 -0.00009
Pb1 0.00725 -0.00007 0.00043
Pb2 0.00007 -0.00005 -0.00015
Pb3 -0.00041 -0.00015 0.00003

N9 moved by -0.01498 0.00000 -0.00069; energy -112023.003497
N1 0.00190 0.00332 0.00017
N2 -0.00222 -0.00226 0.00003
N3 -0.01468 0.00030 -0.00065
N4 0.00152 0.00014 -0.00017
N5 0.00118 -0.00199 0.00013
N6 -0.00114 0.00248 -0.00036
N7 0.00132 -0.00221 0.00003
N8 -0.00121 0.00188 -0.00016
N9 0.11678 -0.00061 0.00799
N10 -0.00003 -0.00003 -0.00004
N11 0.00201 0.00223 0.00036
N12 -0.00179 -0.00315 -0.00027
Se1 -0.00009 -0.00022 0.00008
Se2 -0.01183 0.00050 -0.00065
Se3 -0.00952 -0.00008 -0.00017
Yb1 -0.00022 0.00027 0.00007
Yb2 -0.02649 0.00046 -0.00157
Yb3 -0.00027 -0.00026 0.00008
Yb4 -0.04837 -0.00049 -0.00455
Pb1 -0.00726 -0.00007 -0.00025
Pb2 0.00003 -0.00005 -0.00015
Pb3 0.00037 -0.00017 0.00007

N9 moved by 0.00000 0.01500 0.00020; energy -112023.003638
N1 0.00190 0.00332 0.00017
N2 -0.00222 -0.00226 0.00003
N3 0.00013 0.02611 -0.00101
N4 -0.00012 0.00140 -0.00028
N5 0.00118 -0.00199 0.00013
N6 -0.00110 0.00250 -0.00034
N7 0.00141 -0.00222 0.00004
N8 -0.00121 0.00188 -0.00016
N9 0.00007 -0.09757 -0.00175
N10 -0.00054 0.00012 -0.00008
N11 0.00201 0.00223 0.00036
N12 -0.00179 -0.00315 -0.00027
Se1 -0.00009 -0.00013 0.00009
Se2 0.00001 0.00070 0.00065
Se3 -0.00011 0.01356 0.00043
Yb1 0.00012 0.00034 0.00013
Yb2 0.00012 0.01813 -0.00092
Yb3 0.00041 0.00001 0.00010
Yb4 -0.00016 0.02871 0.00208
Pb1 -0.00002 0.00868 0.00034
Pb2 0.00004 -0.00010 -0.00014
Pb3 -0.00003 -0.00027 0.00040

N9 moved by 0.00000 -0.01500 -0.00020; energy -112023.003657
N1 0.00190 0.00332 0.00017
N2 -0.00222 -0.00226 0.00003
N3 0.00010 -0.02558 0.00002
N4 -0.00013 -0.00112 -0.00028
N5 0.00118 -0.00199 0.00013
N6 -0.00107 0.00247 -0.00038
N7 0.00138 -0.00220 0.00005
N8 -0.00121 0.00188 -0.00016
N9 -0.00007 0.09588 0.00191
N10 -0.00054 -0.00018 0.00000
N11 0.00201 0.00223 0.00036
N12 -0.00179 -0.00315 -0.00027
Se1 -0.00009 -0.00031 0.00006
Se2 0.00006 0.00030 -0.00059
Se3 -0.00012 -0.01372 0.00035
Yb1 0.00012 0.00020 0.00008
Yb2 0.00002 -0.01663 0.00068
Yb3 0.00042 -0.00052 -0.00001
Yb4 0.00000 -0.02970 -0.00159
Pb1 0.00001 -0.00882 -0.00030
Pb2 0.00005 -0.00001 -0.00018
Pb3 0.00000 -0.00007 -0.00006

N9 moved by 0.00041 -0.00031 0.01499; energy -112023.003159
N1 0.00189 0.00331 0.00017
N2 -0.00264 -0.00277 0.00004
N3 0.00227 -0.00047 -0.02414
N4 -0.00048 0.00019 0.00481
N5 0.00120 -0.00201 0.00012
N6 -0.00098 0.00233 -0.00018
N7 0.00128 -0.00207 0.00022
N8 -0.00122 0.00191 -0.00016
N9 -0.00074 0.00189 -0.16218
N10 -0.00066 0.00000 0.00172
N11 0.00243 0.00273 0.00051
N12 -0.00178 -0.00314 -0.00026
Se1 -0.00020 -0.00034 0.00206
Se2 0.00024 0.00064 0.01447
Se3 0.00101 -0.00059 -0.00853
Yb1 0.00022 0.00034 -0.00137
Yb2 -0.00085 0.00052 0.06179
Yb3 0.00035 -0.00053 0.00253
Yb4 -0.00058 -0.00112 0.08089
Pb1 -0.00082 -0.00022 0.02880
Pb2 0.00016 0.00007 -0.00277
Pb3 -0.00010 -0.00067 0.00147

N9 moved by -0.00041 0.00031 -0.01499; energy -112023.003165
N1 0.00191 0.00334 0.00016
N2 -0.00181 -0.00177 0.00001
N3 -0.00219 0.00103 0.02418
N4 0.00022 0.00011 -0.00501
N5 0.00116 -0.00197 0.00013
N6 -0.00118 0.00262 -0.00054
N7 0.00150 -0.00234 -0.00014
N8 -0.00119 0.00186 -0.00016
N9 0.00161 -0.00285 0.16072
N10 -0.00041 -0.00006 -0.00176
N11 0.00160 0.00174 0.00021
N12 -0.00180 -0.00316 -0.00027
Se1 0.00001 -0.00009 -0.00188
Se2 -0.00019 0.00034 -0.01473
Se3 -0.00117 0.00042 0.00862
Yb1 0.00003 0.00020 0.00138
Yb2 0.00098 0.00032 -0.06145
Yb3 0.00046 0.00000 -0.00229
Yb4 -0.00019 0.00006 -0.08237
Pb1 0.00064 0.00003 -0.02577
Pb2 -0.00008 -0.00018 0.00240
Pb3 0.00010 0.00036 -0.00145

N10 moved by 0.01498 0.00000 0.00069; energy -112023.003278
N1 0.00190 0.00332 0.00017
N2 -0.00220 -0.00225 -0.00003
N3 -0.00019 0.00027 -0.00010
N4 0.02201 0.00007 0.00095
N5 0.00117 -0.00199 0.00013
N6 -0.00109 0.00248 -0.00036
N7 0.00139 -0.00221 0.00004
N8 -0.00120 0.00188 -0.00016
N9 -0.00066 -0.00054 0.00002
N10 -0.14522 -0.00004 -0.00382
N11 0.00200 0.00222 0.00043
N12 -0.00179 -0.00315 -0.00027
Se1 0.00857 -0.00025 0.00053
Se2 0.00002 0.00049 -0.00010
Se3 -0.00455 -0.00005 -0.00013
Yb1 0.02445 0.00026 0.00083
Yb2 0.00083 0.00045 0.00006
Yb3 0.08730 -0.00017 0.00151
Yb4 0.00009 -0.00051 0.00007
Pb1 -0.00050 -0.00008 0.00000
Pb2 0.00768 -0.00006 0.00018
Pb3 -0.00001 -0.00016 0.00007

N10 moved by -0.01498 0.00000 -0.00069; energy -112023.003300
N1 0.00190 0.00333 0.00017
N2 -0.00224 -0.00228 0.00009
N3 0.00076 0.00027 -0.00005
N4 -0.02233 0.00007 -0.00111
N5 0.00118 -0.00199 0.00013
N6 -0.00108 0.00248 -0.00036
N7 0.00139 -0.00221 0.00004
N8 -0.00121 0.00189 -0.00016
N9 0.00046 -0.00054 0.00007
N10 0.14352 -0.00018 0.00955
N11 0.00202 0.00224 0.00029
N12 -0.00179 -0.00315 -0.00027
Se1 -0.00878 -0.00020 -0.00026
Se2 0.00011 0.00049 -0.00009
Se3 0.00427 -0.00006 0.00029
Yb1 -0.02413 0.00032 -0.00142
Yb2 -0.00094 0.00045 -0.00003
Yb3 -0.08588 -0.00014 -0.00651
Yb4 -0.00013 -0.00051 0.00005
Pb1 0.00049 -0.00007 0.00004
Pb2 -0.00751 -0.00003 -0.00051
Pb3 -0.00004 -0.00016 0.00006

N10 moved by 0.00000 0.01500 0.00020; energy -112023.003457
N1 0.00190 0.00332 0.00017
N2 -0.00218 -0.00222 0.00004
N3 0.00009 0.00025 -0.00003
N4 -0.00012 0.03266 0.00117
N5 0.00117 -0.00199 0.00012
N6 -0.00108 0.00248 -0.00036
N7 0.00139 -0.00221 0.00004
N8 -0.00120 0.00188 -0.00016
N9 0.00001 -0.00040 0.00007
N10 -0.00048 -0.12195 -0.00202
N11 0.00199 0.00222 0.00034
N12 -0.00179 -0.00315 -0.00027
Se1 -0.00018 0.01425 0.00250
Se2 0.00004 0.00050 -0.00009
Se3 -0.00011 0.00062 0.00035
Yb1 -0.00003 0.03295 0.00146
Yb2 0.00007 0.00056 -0.00004
Yb3 0.00051 0.02952 -0.00146
Yb4 -0.00007 -0.00057 0.00004
Pb1 -0.00001 0.00005 0.00004
Pb2 0.00010 0.01138 -0.00196
Pb3 -0.00001 -0.00016 0.00004

N10 moved by 0.00000 -0.01500 -0.00020; energy -112023.003456
N1 0.00190 0.00332 0.00017
N2 -0.00226 -0.00230 0.00003
N3 0.00008 0.00029 -0.00007
N4 -0.00011 -0.03233 -0.00229
N5 0.00118 -0.00199 0.00013
N6 -0.00108 0.00248 -0.00036
N7 0.00139 -0.00221 0.00004
N8 -0.00121 0.00188 -0.00016
N9 0.00002 -0.00069 -0.00004
N10 -0.00059 0.12236 0.00144
N11 0.00203 0.00224 0.00038
N12 -0.00179 -0.00315 -0.00027
Se1 -0.00001 -0.01468 -0.00201
Se2 0.00004 0.00048 -0.00010
Se3 -0.00010 -0.00077 0.00014
Yb1 0.00025 -0.03294 -0.00101
Yb2 0.00007 0.00034 0.00001
Yb3 0.00028 -0.03006 0.00225
Yb4 -0.00008 -0.00046 0.00004
Pb1 -0.00002 -0.00020 0.00018
Pb2 0.00000 -0.01147 0.00143
Pb3 -0.00001 -0.00015 0.00006

N10 moved by 0.00041 -0.00031 0.01499; energy -112023.003113
N1 0.00189 0.00332 0.00017
N2 -0.00166 -0.00224 -0.00005
N3 -0.00012 0.00022 0.00320
N4 0.00255 0.00081 -0.02293
N5 0.00120 -0.00200 0.00014
N6 -0.00073 0.00212 -0.00029
N7 0.00103 -0.00185 0.00009
N8 -0.00123 0.00191 -0.00015
N9 -0.00010 -0.00061 0.00181
N10 -0.00302 0.00297 -0.16828
N11 0.00137 0.00224 0.00057
N12 -0.00179 -0.00315 -0.00027
Se1 0.00100 0.00419 -0.00886
Se2 -0.00004 0.00046 0.00139
Se3 -0.00056 -0.00018 0.00295
Yb1 -0.00105 -0.00252 0.06339
Yb2 0.00028 0.00048 -0.00292
Yb3 0.00233 -0.00204 0.08899
Yb4 0.00003 -0.00049 -0.00217
Pb1 0.00003 -0.00002 -0.00175
Pb2 -0.00155 -0.00349 0.04748
Pb3 0.00011 -0.00011 -0.00247

N10 moved by -0.00041 0.00031 -0.01499; energy -112023.003128
N1 0.00190 0.00333 0.00017
N2 -0.00278 -0.00231 0.00011
N3 0.00028 0.00031 -0.00327
N4 -0.00286 -0.00054 0.02276
N5 0.00115 -0.00197 0.00012
N6 -0.00143 0.00284 -0.00042
N7 0.00174 -0.00257 0.00000
N8 -0.00119 0.00187 -0.00017
N9 0.00013 -0.00048 -0.00166
N10 0.00290 -0.00315 0.16555
N11 0.00265 0.00224 0.00017
N12 -0.00179 -0.00315 -0.00027
Se1 -0.00114 -0.00459 0.00875
Se2 0.00011 0.00052 -0.00155
Se3 0.00035 0.00003 -0.00253
Yb1 0.00127 0.00314 -0.06311
Yb2 -0.00014 0.00041 0.00289
Yb3 -0.00222 0.00158 -0.09032
Yb4 -0.00018 -0.00053 0.00222
Pb1 -0.00005 -0.00012 0.00181
Pb2 0.00142 0.00335 -0.04375
Pb3 -0.00013 -0.00020 0.00253

N11 moved by 0.01498 0.00000 0.00069; energy -112022.996894
N1 0.00189 0.00332 0.00012
N2 0.99233 1.05627 -0.00524
N3 0.00001 0.00026 0.00036
N4 -0.00018 0.00015 0.00016
N5 0.00250 -0.00259 0.00040
N6 -0.00104 0.00243 -0.00035
N7 0.00134 -0.00217 0.00005
N8 -0.00166 0.00253 0.00038
N9 0.00004 -0.00055 0.00049
N10 -0.00050 -0.00005 -0.00069
N11 -0.99378 -1.05583 0.00126
N12 -0.00178 -0.00315 -0.00031
Se1 -0.00012 -0.00041 0.00111
Se2 0.00001 0.00049 0.00010
Se3 -0.00010 -0.00008 0.00040
Yb1 0.00016 0.00025 -0.00007
Yb2 0.00012 0.00046 -0.00033
Yb3 0.00042 -0.00026 -0.00007
Yb4 -0.00008 -0.00051 -0.00026
Pb1 0.00000 -0.00007 -0.00032
Pb2 0.00038 -0.00037 0.00310
Pb3 0.00001 -0.00015 -0.00029

N11 moved by -0.01498 0.00000 -0.00069; energy -112022.996634
N1 0.00190 0.00333 0.00022
N2 -1.03678 -1.14929 0.00752
N3 0.00004 0.00027 -0.00043
N4 -0.00006 0.00014 -0.00056
N5 -0.00015 -0.00141 -0.00014
N6 -0.00112 0.00251 -0.00036
N7 0.00143 -0.00224 0.00004
N8 -0.00075 0.00127 -0.00068
N9 0.00008 -0.00054 -0.00036
N10 -0.00054 -0.00002 0.00057
N11 1.03781 1.14877 -0.00294
N12 -0.00180 -0.00315 -0.00023
Se1 -0.00005 -0.00001 -0.00096
Se2 0.00003 0.00049 -0.00028
Se3 -0.00008 -0.00007 -0.00001
Yb1 0.00007 0.00029 0.00021
Yb2 0.00009 0.00045 0.00031
Yb3 0.00037 -0.00028 0.00031
Yb4 -0.00011 -0.00052 0.00031
Pb1 -0.00003 -0.00007 0.00040
Pb2 -0.00032 0.00026 -0.00328
Pb3 -0.00002 -0.00016 0.00035

N11 moved by 0.00000 0.01500 0.00020; energy -112022.995522
N1 0.00190 0.00333 0.00012
N2 1.05187 1.17093 -0.00652
N3 0.00001 0.00026 0.00044
N4 -0.00015 0.00015 0.00013
N5 0.00126 -0.00214 0.00116
N6 -0.00103 0.00243 -0.00035
N7 0.00133 -0.00216 0.00005
N8 -0.00132 0.00303 -0.00010
N9 0.00003 -0.00055 0.00056
N10 -0.00053 -0.00004 -0.00007
N11 -1.05162 -1.17197 0.00307
N12 -0.00179 -0.00315 -0.00031
Se1 -0.00038 0.00009 0.00045
Se2 0.00001 0.00049 0.00014
Se3 -0.00011 -0.00008 0.00045
Yb1 0.00014 0.00033 -0.00004
Yb2 0.00013 0.00046 -0.00039
Yb3 0.00041 -0.00026 -0.00010
Yb4 -0.00008 -0.00051 -0.00032
Pb1 0.00000 -0.00007 -0.00039
Pb2 -0.00010 -0.00043 0.00238
Pb3 0.00002 -0.00015 -0.00035

N11 moved by 0.00000 -0.01500 -0.00020; energy -112022.995130
N1 0.00189 0.00331 0.00022
N2 -1.15682 -1.24053 0.00758
N3 0.00005 0.00027 -0.00051
N4 -0.00008 0.00015 -0.00050
N5 0.00112 -0.00185 -0.00088
N6 -0.00113 0.00252 -0.00037
N7 0.00143 -0.00225 0.00004
N8 -0.00112 0.00077 -0.00022
N9 0.00008 -0.00054 -0.00043
N10 -0.00051 -0.00003 -0.00008
N11 1.15616 1.24147 -0.00361
N12 -0.00179 -0.00314 -0.00023
Se1 0.00021 -0.00052 -0.00023
Se2 0.00003 0.00050 -0.00031
Se3 -0.00008 -0.00007 -0.00007
Yb1 0.00008 0.00021 0.00014
Yb2 0.00009 0.00044 0.00037
Yb3 0.00038 -0.00027 0.00034
Yb4 -0.00011 -0.00052 0.00037
Pb1 -0.00003 -0.00007 0.00047
Pb2 0.00017 0.00031 -0.00250
Pb3 -0.00002 -0.00016 0.00041

N11 moved by 0.00041 -0.00031 0.01499; energy -112023.004338
N1 0.00194 0.00339 0.00011
N2 0.00946 0.01019 0.00044
N3 0.00002 0.00026 0.00009
N4 -0.00002 0.00013 -0.00005
N5 0.00146 -0.00097 0.00168
N6 -0.00107 0.00246 -0.00036
N7 0.00137 -0.00219 0.00004
N8 -0.00065 0.00177 0.00033
N9 0.00005 -0.00055 0.00020
N10 -0.00046 -0.00006 0.00012
N11 -0.01091 -0.01074 -0.00491
N12 -0.00182 -0.00319 -0.00030
Se1 0.00031 -0.00016 0.00052
Se2 0.00002 0.00049 -0.00003
Se3 -0.00010 -0.00007 0.00026
Yb1 -0.00007 0.00026 0.00033
Yb2 0.00011 0.00045 -0.00012
Yb3 0.00038 -0.00026 0.00006
Yb4 -0.00009 -0.00052 -0.00007
Pb1 -0.00001 -0.00007 -0.00008
Pb2 0.00005 -0.00047 0.00180
Pb3 0.00000 -0.00015 -0.00007

N11 moved by -0.00041 0.00031 -0.01499; energy -112023.004327
N1 0.00185 0.00326 0.00022
N2 0.00661 0.00769 -0.00048
N3 0.00003 0.00027 -0.00020
N4 -0.00022 0.00016 -0.00036
N5 0.00092 -0.00296 -0.00137
N6 -0.00110 0.00249 -0.00036
N7 0.00140 -0.00222 0.00004
N8 -0.00175 0.00201 -0.00062
N9 0.00007 -0.00054 -0.00010
N10 -0.00059 -0.00001 -0.00024
N11 -0.00561 -0.00726 0.00575
N12 -0.00176 -0.00310 -0.00023
Se1 -0.00050 -0.00028 -0.00038
Se2 0.00003 0.00049 -0.00017
Se3 -0.00009 -0.00007 0.00010
Yb1 0.00030 0.00028 -0.00022
Yb2 0.00010 0.00045 0.00013
Yb3 0.00040 -0.00027 0.00020
Yb4 -0.00010 -0.00052 0.00014
Pb1 -0.00002 -0.00007 0.00020
Pb2 0.00004 0.00036 -0.00220
Pb3 -0.00001 -0.00016 0.00016

N12 moved by 0.01498 0.00000 0.00069; energy -112022.999411
N1 0.65793 1.05042 0.02059
N2 -0.00223 -0.00226 -0.00001
N3 0.00003 0.00027 -0.00007
N4 -0.00012 0.00015 -0.00021
N5 0.00080 -0.00176 0.00067
N6 0.00032 0.00207 -0.00034
N7 0.00114 -0.00178 -0.00056
N8 0.00015 0.00166 -0.00013
N9 0.00006 -0.00054 0.00005
N10 -0.00052 -0.00003 -0.00005
N11 0.00202 0.00223 0.00033
N12 -0.65998 -1.05026 -0.02069
Se1 -0.00009 -0.00022 0.00008
Se2 0.00002 0.00049 -0.00006
Se3 -0.00009 -0.00007 0.00018
Yb1 0.00011 0.00027 0.00006
Yb2 0.00011 0.00045 0.00001
Yb3 0.00039 -0.00027 0.00013
Yb4 -0.00010 -0.00052 0.00003
Pb1 -0.00002 -0.00007 0.00006
Pb2 0.00004 -0.00005 -0.00018
Pb3 0.00000 -0.00016 0.00012

N12 moved by -0.01498 0.00000 -0.00069; energy -112022.999477
N1 -0.65169 -0.98819 -0.02067
N2 -0.00222 -0.00227 0.00007
N3 0.00003 0.00027 -0.00004
N4 -0.00012 0.00015 -0.00021
N5 0.00156 -0.00225 -0.00043
N6 -0.00248 0.00291 -0.00034
N7 0.00162 -0.00267 0.00065
N8 -0.00255 0.00213 -0.00022
N9 0.00006 -0.00054 0.00004
N10 -0.00052 -0.00003 -0.00005
N11 0.00200 0.00224 0.00039
N12 0.65391 0.98841 0.02057
Se1 -0.00009 -0.00022 0.00009
Se2 0.00003 0.00049 -0.00013
Se3 -0.00009 -0.00007 0.00018
Yb1 0.00011 0.00027 0.00006
Yb2 0.00011 0.00045 0.00000
Yb3 0.00039 -0.00027 0.00013
Yb4 -0.00010 -0.00052 0.00004
Pb1 -0.00002 -0.00007 0.00006
Pb2 0.00004 -0.00005 -0.00016
Pb3 0.00000 -0.00015 -0.00003

N12 moved by 0.00000 0.01500 0.00020; energy -112022.992078
N1 1.07809 1.65499 0.03363
N2 -0.00222 -0.00226 -0.00003
N3 0.00003 0.00027 -0.00007
N4 -0.00012 0.00015 -0.00021
N5 0.00079 -0.00073 0.00021
N6 -0.00085 0.00206 -0.00130
N7 0.00122 -0.00082 0.00003
N8 -0.00090 0.00156 0.00080
N9 0.00006 -0.00054 0.00005
N10 -0.00052 -0.00003 -0.00005
N11 0.00201 0.00223 0.00031
N12 -1.07797 -1.65670 -0.03381
Se1 -0.00009 -0.00022 0.00007
Se2 0.00002 0.00049 -0.00006
Se3 -0.00009 -0.00007 0.00018
Yb1 0.00011 0.00027 0.00006
Yb2 0.00011 0.00045 0.00001
Yb3 0.00039 -0.00027 0.00013
Yb4 -0.00010 -0.00052 0.00004
Pb1 -0.00002 -0.00007 0.00006
Pb2 0.00004 -0.00005 -0.00018
Pb3 0.00000 -0.00016 0.00014

N12 moved by 0.00000 -0.01500 -0.00020; energy -112022.992776
N1 -0.96382 -1.52771 -0.03052
N2 -0.00222 -0.00228 0.00009
N3 0.00003 0.00027 -0.00004
N4 -0.00012 0.00015 -0.00021
N5 0.00159 -0.00327 0.00005
N6 -0.00135 0.00293 0.00060
N7 0.00158 -0.00363 0.00005
N8 -0.00153 0.00223 -0.00114
N9 0.00006 -0.00054 0.00004
N10 -0.00052 -0.00003 -0.00005
N11 0.00200 0.00224 0.00041
N12 0.96391 1.52980 0.03051
Se1 -0.00009 -0.00022 0.00009
Se2 0.00002 0.00050 -0.00014
Se3 -0.00009 -0.00007 0.00018
Yb1 0.00011 0.00027 0.00006
Yb2 0.00011 0.00045 0.00000
Yb3 0.00039 -0.00027 0.00013
Yb4 -0.00010 -0.00052 0.00004
Pb1 -0.00002 -0.00007 0.00006
Pb2 0.00004 -0.00006 -0.00016
Pb3 0.00000 -0.00015 -0.00005

N12 moved by 0.00041 -0.00031 0.01499; energy -112023.004337
N1 0.01103 0.01736 0.00063
N2 -0.00217 -0.00221 -0.00003
N3 0.00003 0.00027 -0.00005
N4 -0.00012 0.00015 -0.00021
N5 0.00169 -0.00204 0.00046
N6 -0.00117 0.00149 0.00138
N7 0.00078 -0.00219 0.00025
N8 -0.00120 0.00283 0.00143
N9 0.00006 -0.00054 0.00005
N10 -0.00052 -0.00003 -0.00005
N11 0.00197 0.00220 0.00033
N12 -0.01078 -0.01711 -0.00441
Se1 -0.00009 -0.00022 0.00008
Se2 0.00002 0.00049 -0.00012
Se3 -0.00009 -0.00007 0.00018
Yb1 0.00011 0.00027 0.00006
Yb2 0.00011 0.00045 0.00000
Yb3 0.00039 -0.00027 0.00013
Yb4 -0.00010 -0.00052 0.00003
Pb1 -0.00002 -0.00007 0.00006
Pb2 0.00004 -0.00005 -0.00018
Pb3 0.00000 -0.00017 -0.00001

N12 moved by -0.00041 0.00031 -0.01499; energy -112023.004338
N1 -0.02381 -0.03650 -0.00169
N2 -0.00228 -0.00232 0.00009
N3 0.00003 0.00027 -0.00005
N4 -0.00012 0.00015 -0.00021
N5 0.00065 -0.00195 -0.00025
N6 -0.00100 0.00344 -0.00203
N7 0.00198 -0.00225 -0.00014
N8 -0.00122 0.00090 -0.00182
N9 0.00006 -0.00054 0.00004
N10 -0.00052 -0.00003 -0.00005
N11 0.00205 0.00227 0.00039
N12 0.02382 0.03671 0.00527
Se1 -0.00009 -0.00022 0.00009
Se2 0.00002 0.00049 -0.00008
Se3 -0.00009 -0.00007 0.00019
Yb1 0.00011 0.00027 0.00006
Yb2 0.00011 0.00045 0.00001
Yb3 0.00039 -0.00027 0.00013
Yb4 -0.00010 -0.00052 0.00005
Pb1 -0.00002 -0.00007 0.00006
Pb2 0.00004 -0.00005 -0.00016
Pb3 -0.00001 -0.00015 0.00010

Se1 moved by 0.01498 0.00000 0.00069; energy -112023.004114
N1 0.00190 0.00332 0.00017
N2 -0.00188 -0.00212 -0.00036
N3 0.00020 0.00027 -0.00006
N4 0.01217 0.00013 0.00041
N5 0.00117 -0.00199 0.00012
N6 -0.00108 0.00248 -0.00036
N7 0.00139 -0.00221 0.00004
N8 -0.00121 0.00188 -0.00016
N9 -0.00009 -0.00055 0.00003
N10 0.00816 0.00000 0.00025
N11 0.00199 0.00194 0.00078
N12 -0.00179 -0.00315 -0.00027
Se1 -0.03451 0.00021 -0.00099
Se2 0.00007 0.00049 -0.00008
Se3 -0.00017 -0.00008 0.00017
Yb1 -0.00059 0.00029 -0.00053
Yb2 0.00001 0.00045 -0.00001
Yb3 -0.00115 -0.00026 0.00002
Yb4 -0.00002 -0.00050 0.00005
Pb1 0.00014 -0.00007 0.00008
Pb2 0.01530 -0.00037 0.00064
Pb3 -0.00002 -0.00016 0.00006

Se1 moved by -0.01498 0.00000 -0.00069; energy -112023.004119
N1 0.00189 0.00332 0.00017
N2 -0.00254 -0.00239 0.00043
N3 0.00032 0.00027 -0.00004
N4 -0.01248 0.00014 -0.00067
N5 0.00118 -0.00199 0.00013
N6 -0.00108 0.00247 -0.00036
N7 0.00138 -0.00220 0.00004
N8 -0.00120 0.00189 -0.00016
N9 -0.00004 -0.00055 0.00005
N10 -0.00940 -0.00002 -0.00061
N11 0.00200 0.00251 -0.00007
N12 -0.00179 -0.00315 -0.00027
Se1 0.03395 -0.00015 0.00232
Se2 0.00007 0.00049 -0.00008
Se3 -0.00016 -0.00007 0.00019
Yb1 0.00131 0.00030 -0.00056
Yb2 -0.00010 0.00045 -0.00002
Yb3 0.00210 -0.00026 0.00018
Yb4 -0.00003 -0.00051 0.00004
Pb1 -0.00021 -0.00007 0.00004
Pb2 -0.01518 -0.00031 -0.00079
Pb3 -0.00003 -0.00016 0.00004

Se1 moved by 0.00000 0.01500 0.00020; energy -112023.004266
N1 0.00190 0.00333 0.00017
N2 -0.00212 -0.00181 0.00033
N3 0.00003 0.00027 -0.00004
N4 -0.00005 0.00055 -0.00118
N5 0.00117 -0.00199 0.00013
N6 -0.00108 0.00248 -0.00036
N7 0.00139 -0.00221 0.00004
N8 -0.00120 0.00188 -0.00016
N9 0.00006 -0.00045 -0.00004
N10 -0.00074 0.01446 0.00408
N11 0.00181 0.00254 0.00044
N12 -0.00179 -0.00315 -0.00027
Se1 0.00016 -0.01368 -0.00186
Se2 0.00002 0.00048 -0.00010
Se3 -0.00010 -0.00034 0.00032
Yb1 0.00009 0.00344 -0.00034
Yb2 0.00011 0.00044 -0.00001
Yb3 0.00046 -0.00286 -0.00102
Yb4 -0.00010 -0.00051 0.00004
Pb1 -0.00002 -0.00019 0.00015
Pb2 0.00001 -0.00251 -0.00036
Pb3 0.00000 -0.00016 0.00005

Se1 moved by 0.00000 -0.01500 -0.00020; energy -112023.004265
N1 0.00190 0.00332 0.00017
N2 -0.00231 -0.00271 -0.00027
N3 0.00003 0.00026 -0.00007
N4 -0.00020 -0.00023 0.00102
N5 0.00118 -0.00199 0.00012
N6 -0.00108 0.00247 -0.00036
N7 0.00138 -0.00221 0.00004
N8 -0.00121 0.00189 -0.00016
N9 0.00005 -0.00063 0.00015
N10 -0.00026 -0.01440 -0.00506
N11 0.00219 0.00192 0.00029
N12 -0.00179 -0.00315 -0.00027
Se1 -0.00036 0.01470 0.00251
Se2 0.00002 0.00050 -0.00009
Se3 -0.00009 0.00019 0.00002
Yb1 0.00014 -0.00284 0.00053
Yb2 0.00011 0.00046 0.00002
Yb3 0.00032 0.00229 0.00141
Yb4 -0.00010 -0.00052 0.00003
Pb1 -0.00001 0.00005 -0.00005
Pb2 0.00008 0.00077 -0.00004
Pb3 0.00000 -0.00016 0.00004

Se1 moved by 0.00041 -0.00031 0.01499; energy -112023.003905
N1 0.00190 0.00333 0.00016
N2 -0.00322 -0.00242 0.00061
N3 0.00002 0.00024 0.00146
N4 0.00015 -0.00052 0.01320
N5 0.00120 -0.00202 0.00008
N6 -0.00090 0.00229 -0.00032
N7 0.00120 -0.00203 0.00007
N8 -0.00122 0.00193 -0.00020
N9 -0.00008 -0.00056 0.00202
N10 0.00050 0.00205 -0.00899
N11 0.00305 0.00256 0.00082
N12 -0.00179 -0.00316 -0.00027
Se1 0.00026 -0.00133 -0.06213
Se2 0.00000 0.00048 0.00067
Se3 -0.00012 -0.00012 0.00049
Yb1 -0.00178 -0.00053 0.03921
Yb2 0.00012 0.00047 -0.00120
Yb3 0.00021 -0.00057 0.00193
Yb4 -0.00002 -0.00049 -0.00114
Pb1 0.00008 -0.00011 -0.00181
Pb2 0.00039 0.00065 0.01654
Pb3 0.00005 -0.00014 -0.00119

Se1 moved by -0.00041 0.00031 -0.01499; energy -112023.003894
N1 0.00189 0.00332 0.00017
N2 -0.00126 -0.00212 -0.00052
N3 0.00016 0.00030 -0.00154
N4 -0.00043 0.00084 -0.01389
N5 0.00115 -0.00195 0.00017
N6 -0.00126 0.00266 -0.00039
N7 0.00157 -0.00239 0.00002
N8 -0.00119 0.00185 -0.00012
N9 0.00010 -0.00054 -0.00192
N10 -0.00160 -0.00209 0.00870
N11 0.00100 0.00192 -0.00006
N12 -0.00179 -0.00314 -0.00026
Se1 -0.00035 0.00071 0.06411
Se2 0.00007 0.00050 -0.00084
Se3 -0.00008 -0.00003 -0.00013
Yb1 0.00195 0.00114 -0.04055
Yb2 0.00001 0.00042 0.00118
Yb3 0.00061 0.00006 -0.00172
Yb4 -0.00013 -0.00053 0.00121
Pb1 -0.00011 -0.00003 0.00191
Pb2 -0.00028 -0.00072 -0.01680
Pb3 -0.00007 -0.00017 0.00128

Se2 moved by 0.01498 0.00000 0.00069; energy -112023.004078
N1 0.00189 0.00332 0.00017
N2 -0.00222 -0.00227 0.00003
N3 0.01098 0.00033 0.00058
N4 -0.00014 0.00015 -0.00021
N5 0.00117 -0.00198 0.00013
N6 -0.00037 0.00246 -0.00019
N7 0.00209 -0.00215 -0.00010
N8 -0.00120 0.00188 -0.00016
N9 0.01188 -0.00055 0.00053
N10 -0.00060 -0.00003 -0.00004
N11 0.00201 0.00223 0.00036
N12 -0.00179 -0.00315 -0.00027
Se1 -0.00009 -0.00022 0.00009
Se2 -0.03930 0.00050 -0.00251
Se3 0.00031 -0.00007 0.00020
Yb1 0.00013 0.00026 0.00007
Yb2 -0.00131 0.00046 -0.00003
Yb3 0.00052 -0.00025 0.00012
Yb4 0.00195 -0.00052 0.00082
Pb1 -0.00027 -0.00007 0.00004
Pb2 0.00005 -0.00005 -0.00017
Pb3 0.01431 -0.00027 0.00056

Se2 moved by -0.01498 0.00000 -0.00069; energy -112023.004076
N1 0.00190 0.00332 0.00017
N2 -0.00222 -0.00227 0.00003
N3 -0.01075 0.00022 -0.00042
N4 -0.00014 0.00015 -0.00021
N5 0.00118 -0.00199 0.00013
N6 -0.00179 0.00248 -0.00056
N7 0.00068 -0.00225 0.00015
N8 -0.00121 0.00188 -0.00016
N9 -0.01205 -0.00054 -0.00058
N10 -0.00050 -0.00003 -0.00004
N11 0.00201 0.00223 0.00036
N12 -0.00179 -0.00315 -0.00027
Se1 -0.00009 -0.00022 0.00008
Se2 0.03951 0.00067 0.00113
Se3 -0.00051 -0.00007 0.00016
Yb1 0.00012 0.00027 0.00007
Yb2 0.00140 0.00042 0.00011
Yb3 0.00032 -0.00026 0.00012
Yb4 -0.00208 -0.00049 0.00062
Pb1 0.00026 -0.00007 0.00007
Pb2 0.00004 -0.00005 -0.00017
Pb3 -0.01431 -0.00025 -0.00077

Se2 moved by 0.00000 0.01500 0.00020; energy -112023.004216
N1 0.00190 0.00332 0.00017
N2 -0.00222 -0.00226 0.00003
N3 0.00014 0.02202 -0.00110
N4 -0.00012 0.00025 -0.00022
N5 0.00118 -0.00199 0.00013
N6 -0.00095 0.00247 -0.00011
N7 0.00145 -0.00213 -0.00024
N8 -0.00121 0.00189 -0.00016
N9 0.00003 -0.00035 0.00028
N10 -0.00052 -0.00003 -0.00007
N11 0.00201 0.00223 0.00036
N12 -0.00179 -0.00315 -0.00027
Se1 -0.00009 -0.00023 0.00008
Se2 -0.00004 -0.02128 -0.00091
Se3 -0.00010 0.00063 0.00014
Yb1 0.00011 0.00026 0.00007
Yb2 0.00007 -0.00305 0.00076
Yb3 0.00039 -0.00021 0.00016
Yb4 -0.00009 0.00220 0.00067
Pb1 -0.00001 -0.00064 0.00004
Pb2 0.00004 -0.00005 -0.00016
Pb3 -0.00019 0.00009 0.00036

Se2 moved by 0.00000 -0.01500 -0.00020; energy -112023.004198
N1 0.00189 0.00332 0.00017
N2 -0.00222 -0.00227 0.00003
N3 -0.00012 -0.02143 0.00193
N4 -0.00012 0.00004 -0.00021
N5 0.00118 -0.00199 0.00013
N6 -0.00122 0.00250 -0.00061
N7 0.00133 -0.00230 0.00032
N8 -0.00121 0.00188 -0.00016
N9 0.00010 -0.00074 -0.00043
N10 -0.00052 -0.00004 -0.00003
N11 0.00201 0.00223 0.00036
N12 -0.00179 -0.00314 -0.00027
Se1 -0.00009 -0.00021 0.00008
Se2 0.00011 0.02276 0.00025
Se3 -0.00009 -0.00078 0.00028
Yb1 0.00012 0.00028 0.00006
Yb2 0.00014 0.00393 -0.00089
Yb3 0.00040 -0.00032 0.00008
Yb4 -0.00010 -0.00322 -0.00063
Pb1 -0.00002 0.00050 0.00012
Pb2 0.00004 -0.00006 -0.00018
Pb3 0.00019 -0.00097 -0.00038

Se2 moved by 0.00041 -0.00031 0.01499; energy -112023.003837
N1 0.00186 0.00328 0.00015
N2 -0.00241 -0.00249 0.00003
N3 0.00139 -0.00042 -0.01025
N4 -0.00021 0.00015 0.00144
N5 0.00118 -0.00199 0.00012
N6 -0.00166 0.00247 0.00118
N7 0.00191 -0.00228 0.00165
N8 -0.00121 0.00189 -0.00017
N9 0.00022 -0.00013 0.01482
N10 -0.00061 -0.00005 0.00143
N11 0.00220 0.00246 0.00043
N12 -0.00176 -0.00311 -0.00029
Se1 -0.00013 -0.00024 0.00084
Se2 0.00037 0.00126 -0.07167
Se3 -0.00008 -0.00008 0.00021
Yb1 0.00018 0.00029 -0.00105
Yb2 -0.00012 0.00057 0.00163
Yb3 0.00047 -0.00026 -0.00094
Yb4 -0.00193 -0.00084 0.04534
Pb1 0.00008 0.00003 -0.00223
Pb2 0.00010 -0.00003 -0.00147
Pb3 0.00016 -0.00049 0.01880

Se2 moved by -0.00041 0.00031 -0.01499; energy -112023.003849
N1 0.00193 0.00337 0.00019
N2 -0.00204 -0.00204 0.00002
N3 -0.00116 0.00096 0.01027
N4 -0.00005 0.00015 -0.00187
N5 0.00117 -0.00198 0.00013
N6 -0.00050 0.00249 -0.00198
N7 0.00086 -0.00214 -0.00165
N8 -0.00120 0.00188 -0.00015
N9 -0.00020 -0.00096 -0.01442
N10 -0.00047 -0.00001 -0.00152
N11 0.00182 0.00201 0.00029
N12 -0.00182 -0.00319 -0.00025
Se1 -0.00005 -0.00020 -0.00067
Se2 -0.00038 -0.00034 0.06965
Se3 -0.00013 -0.00007 0.00013
Yb1 0.00007 0.00024 0.00119
Yb2 0.00023 0.00033 -0.00162
Yb3 0.00036 -0.00026 0.00119
Yb4 0.00188 -0.00017 -0.04371
Pb1 -0.00010 -0.00017 0.00236
Pb2 -0.00002 -0.00008 0.00114
Pb3 -0.00021 0.00020 -0.01872

Se3 moved by 0.01498 0.00000 0.00069; energy -112023.004067
N1 0.00190 0.00332 0.00017
N2 -0.00222 -0.00226 0.00003
N3 0.01054 0.00027 0.00048
N4 0.00191 0.00015 -0.00011
N5 0.00118 -0.00199 0.00013
N6 -0.00108 0.00248 -0.00037
N7 0.00139 -0.00220 0.00005
N8 -0.00121 0.00188 -0.00016
N9 0.00947 -0.00055 0.00040
N10 -0.00498 -0.00004 -0.00024
N11 0.00201 0.00223 0.00036
N12 -0.00179 -0.00315 -0.00027
Se1 -0.00016 -0.00022 0.00007
Se2 0.00042 0.00049 -0.00008
Se3 -0.04065 -0.00009 -0.00096
Yb1 0.00055 0.00027 0.00009
Yb2 0.00493 0.00045 -0.00044
Yb3 0.00678 -0.00027 0.00029
Yb4 -0.00161 -0.00052 -0.00007
Pb1 0.01290 -0.00005 0.00075
Pb2 0.00008 -0.00006 -0.00016
Pb3 -0.00038 -0.00016 0.00003

Se3 moved by -0.01498 0.00000 -0.00069; energy -112023.004070
N1 0.00190 0.00332 0.00017
N2 -0.00222 -0.00226 0.00003
N3 -0.01024 0.00027 -0.00047
N4 -0.00218 0.00015 -0.00031
N5 0.00117 -0.00199 0.00013
N6 -0.00109 0.00248 -0.00035
N7 0.00138 -0.00221 0.00003
N8 -0.00120 0.00188 -0.00016
N9 -0.00945 -0.00055 -0.00047
N10 0.00390 -0.00003 0.00018
N11 0.00201 0.00223 0.00036
N12 -0.00179 -0.00315 -0.00027
Se1 -0.00004 -0.00022 0.00008
Se2 -0.00036 0.00049 -0.00010
Se3 0.04035 -0.00010 0.00277
Yb1 -0.00028 0.00026 0.00005
Yb2 -0.00481 0.00045 -0.00092
Yb3 -0.00595 -0.00025 -0.00029
Yb4 0.00148 -0.00050 0.00008
Pb1 -0.01294 -0.00005 -0.00044
Pb2 0.00001 -0.00006 -0.00017
Pb3 0.00035 -0.00016 0.00007

Se3 moved by 0.00000 0.01500 0.00020; energy -112023.004090
N1 0.00190 0.00332 0.00017
N2 -0.00222 -0.00227 0.00003
N3 0.00008 0.00101 0.00003
N4 -0.00012 0.00493 -0.00013
N5 0.00118 -0.00199 0.00013
N6 -0.00108 0.00247 -0.00036
N7 0.00139 -0.00221 0.00004
N8 -0.00121 0.00188 -0.00016
N9 0.00005 0.01310 -0.00056
N10 -0.00053 0.00066 -0.00011
N11 0.00201 0.00223 0.00036
N12 -0.00179 -0.00315 -0.00027
Se1 -0.00009 -0.00049 0.00005
Se2 0.00004 0.00119 -0.00009
Se3 -0.00007 -0.03763 -0.00092
Yb1 0.00012 0.00049 0.00013
Yb2 0.00005 -0.00129 0.00048
Yb3 0.00040 -0.00354 0.00024
Yb4 -0.00010 -0.00189 0.00048
Pb1 -0.00003 0.02382 0.00061
Pb2 0.00004 -0.00002 -0.00016
Pb3 -0.00001 -0.00065 0.00002

Se3 moved by 0.00000 -0.01500 -0.00020; energy -112023.004092
N1 0.00190 0.00332 0.00017
N2 -0.00222 -0.00227 0.00003
N3 0.00009 -0.00047 0.00001
N4 -0.00014 -0.00464 -0.00018
N5 0.00118 -0.00199 0.00013
N6 -0.00108 0.00248 -0.00036
N7 0.00138 -0.00220 0.00004
N8 -0.00121 0.00188 -0.00016
N9 0.00000 -0.01419 0.00013
N10 -0.00054 -0.00073 -0.00001
N11 0.00201 0.00223 0.00036
N12 -0.00179 -0.00315 -0.00027
Se1 -0.00009 0.00005 0.00014
Se2 0.00004 -0.00021 -0.00011
Se3 -0.00014 0.03742 0.00135
Yb1 0.00013 0.00004 0.00001
Yb2 0.00009 0.00218 -0.00051
Yb3 0.00042 0.00302 0.00002
Yb4 -0.00005 0.00087 -0.00040
Pb1 0.00000 -0.02390 -0.00024
Pb2 0.00004 -0.00009 -0.00018
Pb3 -0.00001 0.00034 0.00004

Se3 moved by 0.00041 -0.00031 0.01499; energy -112023.003468
N1 0.00190 0.00332 0.00017
N2 -0.00243 -0.00253 0.00003
N3 0.00022 0.00058 0.01338
N4 0.00004 -0.00034 -0.00089
N5 0.00119 -0.00200 0.00012
N6 -0.00079 0.00218 -0.00035
N7 0.00110 -0.00190 0.00003
N8 -0.00122 0.00190 -0.00016
N9 0.00109 -0.00067 -0.00858
N10 -0.00101 0.00002 0.00273
N11 0.00222 0.00249 0.00044
N12 -0.00179 -0.00315 -0.00027
Se1 -0.00012 -0.00007 0.00039
Se2 0.00007 0.00041 -0.00004
Se3 0.00264 0.00124 -0.12113
Yb1 0.00015 0.00030 0.00011
Yb2 -0.00142 0.00007 0.03817
Yb3 -0.00160 -0.00100 0.05336
Yb4 -0.00019 -0.00053 0.00031
Pb1 -0.00028 -0.00022 0.02688
Pb2 0.00015 -0.00015 -0.00242
Pb3 0.00007 0.00005 -0.00225

Se3 moved by -0.00041 0.00031 -0.01499; energy -112023.003468
N1 0.00190 0.00333 0.00017
N2 -0.00202 -0.00201 0.00003
N3 -0.00006 -0.00005 -0.01376
N4 -0.00031 0.00064 0.00048
N5 0.00116 -0.00198 0.00013
N6 -0.00137 0.00278 -0.00037
N7 0.00168 -0.00252 0.00005
N8 -0.00120 0.00187 -0.00016
N9 -0.00109 -0.00042 0.00854
N10 -0.00009 -0.00008 -0.00277
N11 0.00181 0.00198 0.00028
N12 -0.00179 -0.00315 -0.00027
Se1 -0.00006 -0.00037 -0.00024
Se2 0.00001 0.00057 -0.00012
Se3 -0.00258 -0.00132 0.12028
Yb1 0.00009 0.00024 0.00005
Yb2 0.00146 0.00082 -0.03973
Yb3 0.00226 0.00043 -0.04994
Yb4 0.00005 -0.00049 -0.00026
Pb1 0.00030 0.00006 -0.02674
Pb2 -0.00006 0.00004 0.00206
Pb3 -0.00009 -0.00037 0.00231

Yb1 moved by 0.01498 0.00000 0.00069; energy -112023.003381
N1 0.00190 0.00332 0.00017
N2 -0.00222 -0.00230 0.00017
N3 0.00040 0.00027 -0.00001
N4 0.05399 0.00016 -0.00014
N5 0.00118 -0.00199 0.00013
N6 -0.00108 0.00247 -0.00036
N7 0.00138 -0.00221 0.00004
N8 -0.00120 0.00188 -0.00016
N9 0.00030 -0.00055 0.00008
N10 0.02357 -0.00012 0.00086
N11 0.00205 0.00226 0.00018
N12 -0.00179 -0.00315 -0.00027
Se1 -0.00123 -0.00028 0.00042
Se2 0.00007 0.00049 -0.00008
Se3 0.00019 -0.00007 0.00023
Yb1 -0.13238 0.00027 -0.00347
Yb2 -0.00019 0.00045 -0.00006
Yb3 0.06135 -0.00020 0.00282
Yb4 -0.00011 -0.00051 0.00000
Pb1 -0.00209 -0.00007 -0.00001
Pb2 -0.00403 0.00003 -0.00055
Pb3 -0.00003 -0.00016 0.00003

Yb1 moved by -0.01498 0.00000 -0.00069; energy -112023.003375
N1 0.00190 0.00332 0.00017
N2 -0.00221 -0.00223 -0.00011
N3 0.00017 0.00027 -0.00003
N4 -0.05403 0.00020 -0.00510
N5 0.00117 -0.00199 0.00013
N6 -0.00108 0.00248 -0.00036
N7 0.00139 -0.00221 0.00004
N8 -0.00121 0.00188 -0.00016
N9 -0.00048 -0.00055 0.00003
N10 -0.02489 0.00007 -0.00135
N11 0.00196 0.00220 0.00053
N12 -0.00179 -0.00315 -0.00027
Se1 0.00072 -0.00019 0.00045
Se2 0.00007 0.00049 -0.00008
Se3 -0.00053 -0.00007 0.00018
Yb1 0.13275 0.00001 0.00877
Yb2 0.00007 0.00045 -0.00004
Yb3 -0.06028 -0.00016 -0.00283
Yb4 0.00009 -0.00051 0.00002
Pb1 0.00203 -0.00007 0.00019
Pb2 0.00420 -0.00010 -0.00021
Pb3 -0.00002 -0.00016 0.00004

Yb1 moved by 0.00000 0.01500 0.00020; energy -112023.002956
N1 0.00190 0.00332 0.00017
N2 -0.00223 -0.00217 0.00004
N3 0.00009 0.00028 -0.00003
N4 -0.00014 0.03496 -0.00079
N5 0.00117 -0.00199 0.00012
N6 -0.00108 0.00248 -0.00036
N7 0.00139 -0.00221 0.00004
N8 -0.00120 0.00188 -0.00016
N9 0.00001 -0.00048 0.00007
N10 -0.00048 0.03325 -0.00155
N11 0.00198 0.00229 0.00036
N12 -0.00179 -0.00315 -0.00027
Se1 -0.00007 0.00292 -0.00025
Se2 0.00004 0.00048 -0.00009
Se3 -0.00011 0.00015 0.00026
Yb1 0.00008 -0.18932 0.00190
Yb2 0.00006 0.00045 -0.00005
Yb3 0.00040 0.09511 0.00065
Yb4 -0.00007 -0.00053 0.00002
Pb1 -0.00001 -0.00042 -0.00001
Pb2 0.00007 0.02287 -0.00011
Pb3 -0.00001 -0.00015 0.00005

Yb1 moved by 0.00000 -0.01500 -0.00020; energy -112023.002951
N1 0.00190 0.00332 0.00017
N2 -0.00221 -0.00235 0.00002
N3 0.00010 0.00026 -0.00007
N4 -0.00012 -0.03463 0.00045
N5 0.00118 -0.00199 0.00013
N6 -0.00108 0.00248 -0.00036
N7 0.00139 -0.00221 0.00004
N8 -0.00121 0.00188 -0.00016
N9 0.00001 -0.00061 -0.00004
N10 -0.00058 -0.03274 0.00107
N11 0.00203 0.00217 0.00036
N12 -0.00179 -0.00315 -0.00027
Se1 -0.00010 -0.00334 0.00021
Se2 0.00004 0.00050 -0.00010
Se3 -0.00011 -0.00031 0.00019
Yb1 0.00011 0.18919 -0.00068
Yb2 0.00006 0.00044 0.00003
Yb3 0.00050 -0.09557 -0.00205
Yb4 -0.00007 -0.00048 0.00007
Pb1 -0.00002 0.00028 0.00030
Pb2 -0.00002 -0.02298 0.00063
Pb3 -0.00001 -0.00017 0.00007

Yb1 moved by 0.00041 -0.00031 0.01499; energy -112023.002891
N1 0.00190 0.00333 0.00017
N2 -0.00212 -0.00220 0.00020
N3 0.00017 0.00032 -0.00180
N4 -0.00040 -0.00275 0.08090
N5 0.00118 -0.00199 0.00013
N6 -0.00133 0.00273 -0.00040
N7 0.00163 -0.00246 0.00001
N8 -0.00121 0.00188 -0.00016
N9 0.00010 -0.00051 -0.00134
N10 -0.00169 -0.00037 0.06344
N11 0.00187 0.00215 0.00064
N12 -0.00179 -0.00315 -0.00027
Se1 -0.00189 -0.00134 0.04075
Se2 0.00009 0.00051 -0.00121
Se3 -0.00007 -0.00002 0.00019
Yb1 -0.00006 0.00820 -0.19774
Yb2 0.00003 0.00043 0.00070
Yb3 0.00529 -0.00112 -0.01014
Yb4 -0.00014 -0.00054 0.00119
Pb1 -0.00069 -0.00016 0.01156
Pb2 -0.00081 -0.00278 0.01146
Pb3 -0.00009 -0.00018 0.00175

Yb1 moved by -0.00041 0.00031 -0.01499; energy -112023.002895
N1 0.00189 0.00332 0.00017
N2 -0.00234 -0.00235 -0.00015
N3 0.00000 0.00021 0.00170
N4 -0.00058 0.00315 -0.08292
N5 0.00117 -0.00199 0.00012
N6 -0.00084 0.00223 -0.00031
N7 0.00114 -0.00196 0.00007
N8 -0.00120 0.00189 -0.00016
N9 -0.00008 -0.00059 0.00141
N10 0.00059 0.00024 -0.06315
N11 0.00217 0.00234 0.00008
N12 -0.00179 -0.00315 -0.00027
Se1 0.00179 0.00075 -0.03901
Se2 -0.00001 0.00047 0.00105
Se3 -0.00013 -0.00013 0.00013
Yb1 0.00113 -0.00754 0.19670
Yb2 0.00010 0.00046 -0.00066
Yb3 -0.00464 0.00060 0.01106
Yb4 -0.00001 -0.00048 -0.00111
Pb1 0.00068 0.00002 -0.01158
Pb2 0.00086 0.00265 -0.01150
Pb3 0.00007 -0.00014 -0.00167

Yb2 moved by 0.01498 0.00000 0.00069; energy -112023.003279
N1 0.00190 0.00332 0.00017
N2 -0.00222 -0.00227 0.00003
N3 0.05330 0.00025 -0.00003
N4 0.00024 0.00015 -0.00019
N5 0.00118 -0.00199 0.00013
N6 -0.00110 0.00247 -0.00034
N7 0.00137 -0.00221 0.00002
N8 -0.00121 0.00189 -0.00016
N9 0.02646 -0.00052 0.00104
N10 0.00015 -0.00004 -0.00001
N11 0.00201 0.00223 0.00036
N12 -0.00179 -0.00315 -0.00027
Se1 -0.00006 -0.00022 0.00009
Se2 -0.00125 0.00050 -0.00016
Se3 0.00477 -0.00010 0.00089
Yb1 0.00002 0.00027 0.00005
Yb2 -0.14586 0.00053 -0.00412
Yb3 -0.00135 -0.00026 0.00003
Yb4 0.06270 -0.00059 0.00281
Pb1 -0.00244 -0.00006 -0.00025
Pb2 0.00006 -0.00005 -0.00018
Pb3 0.00311 -0.00015 0.00009

Yb2 moved by -0.01498 0.00000 -0.00069; energy -112023.003280
N1 0.00190 0.00332 0.00017
N2 -0.00222 -0.00227 0.00003
N3 -0.05283 0.00031 -0.00492
N4 -0.00054 0.00015 -0.00022
N5 0.00117 -0.00199 0.00013
N6 -0.00106 0.00248 -0.00038
N7 0.00140 -0.00220 0.00006
N8 -0.00120 0.00188 -0.00016
N9 -0.02660 -0.00050 -0.00141
N10 -0.00149 -0.00003 -0.00008
N11 0.00201 0.00223 0.00036
N12 -0.00179 -0.00315 -0.00027
Se1 -0.00012 -0.00022 0.00009
Se2 0.00139 0.00048 -0.00004
Se3 -0.00504 -0.00009 0.00043
Yb1 0.00025 0.00027 0.00005
Yb2 0.14570 0.00038 0.00935
Yb3 0.00240 -0.00027 0.00020
Yb4 -0.06274 -0.00052 -0.00300
Pb1 0.00245 -0.00005 -0.00002
Pb2 0.00008 -0.00005 -0.00018
Pb3 -0.00312 -0.00017 -0.00019

Yb2 moved by 0.00000 0.01500 0.00020; energy -112023.003190
N1 0.00190 0.00332 0.00017
N2 -0.00222 -0.00227 0.00003
N3 0.00003 0.02809 0.00098
N4 -0.00013 -0.00022 -0.00019
N5 0.00118 -0.00199 0.00013
N6 -0.00110 0.00246 -0.00036
N7 0.00138 -0.00224 0.00005
N8 -0.00121 0.00188 -0.00016
N9 -0.00005 0.01650 0.00144
N10 -0.00054 0.00008 -0.00005
N11 0.00201 0.00223 0.00036
N12 -0.00179 -0.00315 -0.00027
Se1 -0.00009 -0.00023 0.00008
Se2 0.00005 -0.00297 0.00010
Se3 -0.00010 -0.00181 0.00016
Yb1 0.00012 0.00027 0.00009
Yb2 0.00019 -0.15802 -0.00314
Yb3 0.00040 -0.00004 0.00022
Yb4 -0.00008 0.10225 0.00061
Pb1 0.00002 0.01504 -0.00055
Pb2 0.00004 -0.00004 -0.00018
Pb3 -0.00003 0.00083 0.00050

Yb2 moved by 0.00000 -0.01500 -0.00020; energy -112023.003173
N1 0.00190 0.00332 0.00017
N2 -0.00222 -0.00226 0.00003
N3 0.00015 -0.02756 -0.00124
N4 -0.00013 0.00051 -0.00032
N5 0.00118 -0.00199 0.00013
N6 -0.00107 0.00250 -0.00035
N7 0.00140 -0.00219 0.00004
N8 -0.00121 0.00188 -0.00016
N9 0.00006 -0.01825 -0.00116
N10 -0.00054 -0.00014 -0.00005
N11 0.00201 0.00223 0.00036
N12 -0.00179 -0.00315 -0.00027
Se1 -0.00009 -0.00021 0.00007
Se2 0.00002 0.00397 -0.00005
Se3 -0.00009 0.00163 -0.00007
Yb1 0.00012 0.00026 0.00010
Yb2 -0.00010 0.15963 0.00402
Yb3 0.00042 -0.00048 0.00000
Yb4 0.00002 -0.10330 -0.00231
Pb1 -0.00007 -0.01519 0.00131
Pb2 0.00004 -0.00007 -0.00014
Pb3 0.00000 -0.00117 -0.00008

Yb2 moved by 0.00041 -0.00031 0.01499; energy -112023.002997
N1 0.00190 0.00333 0.00016
N2 -0.00192 -0.00189 0.00002
N3 -0.00025 0.00068 0.08375
N4 -0.00008 0.00044 -0.00072
N5 0.00116 -0.00197 0.00013
N6 -0.00129 0.00271 -0.00041
N7 0.00159 -0.00244 0.00001
N8 -0.00119 0.00186 -0.00016
N9 -0.00090 -0.00252 0.06174
N10 -0.00034 -0.00002 -0.00293
N11 0.00170 0.00186 0.00024
N12 -0.00179 -0.00315 -0.00027
Se1 -0.00002 -0.00022 -0.00111
Se2 -0.00014 0.00138 0.00160
Se3 -0.00149 -0.00007 0.03993
Yb1 0.00008 0.00022 0.00074
Yb2 -0.00180 0.00266 -0.18357
Yb3 0.00003 -0.00023 0.00531
Yb4 0.00561 -0.00091 -0.02433
Pb1 -0.00050 -0.00107 0.00661
Pb2 -0.00006 -0.00007 0.00203
Pb3 -0.00030 -0.00059 0.01126

Yb2 moved by -0.00041 0.00031 -0.01499; energy -112023.003002
N1 0.00190 0.00332 0.00017
N2 -0.00253 -0.00265 0.00004
N3 -0.00026 -0.00019 -0.08570
N4 -0.00019 -0.00015 0.00032
N5 0.00119 -0.00200 0.00012
N6 -0.00089 0.00226 -0.00031
N7 0.00119 -0.00199 0.00008
N8 -0.00122 0.00191 -0.00016
N9 0.00090 0.00145 -0.06138
N10 -0.00075 -0.00005 0.00289
N11 0.00232 0.00261 0.00048
N12 -0.00179 -0.00315 -0.00027
Se1 -0.00016 -0.00022 0.00128
Se2 0.00022 -0.00043 -0.00171
Se3 0.00139 -0.00007 -0.03798
Yb1 0.00017 0.00031 -0.00064
Yb2 0.00274 -0.00173 0.18255
Yb3 0.00080 -0.00029 -0.00512
Yb4 -0.00592 -0.00008 0.02524
Pb1 0.00046 0.00089 -0.00622
Pb2 0.00015 -0.00004 -0.00238
Pb3 0.00029 0.00028 -0.01130

Yb3 moved by 0.01498 0.00000 0.00069; energy -112023.002949
N1 0.00190 0.00332 0.00017
N2 -0.00221 -0.00227 0.00004
N3 0.00121 0.00027 -0.00004
N4 0.03020 0.00011 0.00146
N5 0.00117 -0.00199 0.00013
N6 -0.00108 0.00248 -0.00036
N7 0.00139 -0.00221 0.00004
N8 -0.00120 0.00188 -0.00016
N9 0.00063 -0.00054 0.00009
N10 0.08573 -0.00014 0.00676
N11 0.00202 0.00223 0.00035
N12 -0.00179 -0.00315 -0.00027
Se1 -0.00164 -0.00022 0.00002
Se2 0.00016 0.00049 -0.00008
Se3 0.00620 -0.00005 0.00042
Yb1 0.06090 0.00020 0.00313
Yb2 -0.00198 0.00045 -0.00009
Yb3 -0.19011 -0.00007 -0.01200
Yb4 -0.00017 -0.00051 0.00005
Pb1 0.00508 -0.00008 0.00020
Pb2 0.00362 -0.00005 0.00010
Pb3 -0.00003 -0.00016 0.00006

Yb3 moved by -0.01498 0.00000 -0.00069; energy -112023.002932
N1 0.00189 0.00332 0.00017
N2 -0.00222 -0.00225 0.00002
N3 -0.00064 0.00027 -0.00013
N4 -0.03053 0.00010 -0.00133
N5 0.00117 -0.00198 0.00013
N6 -0.00108 0.00247 -0.00036
N7 0.00138 -0.00221 0.00004
N8 -0.00120 0.00188 -0.00016
N9 -0.00082 -0.00054 0.00003
N10 -0.08744 -0.00010 -0.00123
N11 0.00199 0.00223 0.00037
N12 -0.00179 -0.00314 -0.00027
Se1 0.00145 -0.00023 0.00016
Se2 -0.00003 0.00049 -0.00009
Se3 -0.00649 -0.00005 -0.00015
Yb1 -0.06063 0.00025 -0.00251
Yb2 0.00186 0.00045 0.00009
Yb3 0.19156 -0.00016 0.00562
Yb4 0.00013 -0.00051 0.00006
Pb1 -0.00509 -0.00008 -0.00029
Pb2 -0.00346 -0.00006 -0.00024
Pb3 -0.00002 -0.00016 0.00006

Yb3 moved by 0.00000 0.01500 0.00020; energy -112023.003354
N1 0.00190 0.00332 0.00017
N2 -0.00222 -0.00227 0.00002
N3 0.00009 0.00031 -0.00007
N4 -0.00008 0.00937 -0.00121
N5 0.00118 -0.00199 0.00013
N6 -0.00109 0.00248 -0.00036
N7 0.00139 -0.00221 0.00004
N8 -0.00121 0.00188 -0.00016
N9 0.00002 -0.00027 -0.00009
N10 -0.00051 0.02973 0.00000
N11 0.00202 0.00224 0.00036
N12 -0.00179 -0.00315 -0.00027
Se1 -0.00007 -0.00277 -0.00034
Se2 0.00004 0.00054 -0.00009
Se3 -0.00010 -0.00336 0.00021
Yb1 0.00005 0.09559 0.00187
Yb2 0.00006 0.00067 0.00012
Yb3 0.00037 -0.13542 -0.00021
Yb4 -0.00007 -0.00047 0.00006
Pb1 -0.00001 0.00587 0.00015
Pb2 0.00006 0.00016 -0.00037
Pb3 -0.00001 -0.00024 0.00006

Yb3 moved by 0.00000 -0.01500 -0.00020; energy -112023.003359
N1 0.00190 0.00332 0.00017
N2 -0.00222 -0.00226 0.00003
N3 0.00009 0.00023 -0.00004
N4 -0.00018 -0.00970 0.00095
N5 0.00118 -0.00199 0.00013
N6 -0.00108 0.00247 -0.00035
N7 0.00138 -0.00220 0.00004
N8 -0.00121 0.00189 -0.00016
N9 0.00000 -0.00082 0.00036
N10 -0.00057 -0.02981 -0.00003
N11 0.00200 0.00223 0.00036
N12 -0.00179 -0.00315 -0.00027
Se1 -0.00010 0.00239 0.00035
Se2 0.00004 0.00044 -0.00007
Se3 -0.00011 0.00319 0.00037
Yb1 0.00011 -0.09512 -0.00007
Yb2 0.00007 0.00023 -0.00010
Yb3 0.00052 0.13561 -0.00102
Yb4 -0.00007 -0.00054 0.00000
Pb1 0.00000 -0.00602 -0.00034
Pb2 0.00005 -0.00031 -0.00032
Pb3 -0.00001 -0.00008 0.00002

Yb3 moved by 0.00041 -0.00031 0.01499; energy -112023.002885
N1 0.00190 0.00333 0.00017
N2 -0.00204 -0.00205 0.00004
N3 0.00034 0.00030 -0.00368
N4 -0.00049 0.00012 0.05599
N5 0.00116 -0.00198 0.00013
N6 -0.00138 0.00278 -0.00040
N7 0.00169 -0.00251 0.00001
N8 -0.00120 0.00187 -0.00016
N9 -0.00005 -0.00053 0.00245
N10 0.00211 -0.00376 0.09043
N11 0.00182 0.00202 0.00029
N12 -0.00179 -0.00315 -0.00027
Se1 -0.00029 -0.00142 0.00186
Se2 0.00010 0.00054 -0.00116
Se3 -0.00195 -0.00057 0.05023
Yb1 0.00517 -0.00021 -0.01094
Yb2 -0.00032 0.00048 0.00519
Yb3 -0.00500 0.00567 -0.19788
Yb4 -0.00021 -0.00055 0.00272
Pb1 0.00079 -0.00022 -0.00921
Pb2 -0.00026 0.00008 0.01190
Pb3 -0.00011 -0.00022 0.00230

Yb3 moved by -0.00041 0.00031 -0.01499; energy -112023.002868
N1 0.00189 0.00332 0.00017
N2 -0.00240 -0.00249 0.00002
N3 -0.00016 0.00024 0.00351
N4 0.00025 0.00021 -0.05671
N5 0.00118 -0.00199 0.00013
N6 -0.00079 0.00218 -0.00031
N7 0.00109 -0.00191 0.00007
N8 -0.00121 0.00190 -0.00016
N9 0.00007 -0.00056 -0.00238
N10 -0.00247 0.00361 -0.08877
N11 0.00220 0.00245 0.00043
N12 -0.00179 -0.00315 -0.00027
Se1 0.00011 0.00097 -0.00175
Se2 -0.00002 0.00044 0.00097
Se3 0.00192 0.00047 -0.05308
Yb1 -0.00475 0.00076 0.01025
Yb2 0.00046 0.00041 -0.00524
Yb3 0.00474 -0.00615 0.20072
Yb4 0.00006 -0.00047 -0.00264
Pb1 -0.00083 0.00007 0.00942
Pb2 0.00035 -0.00020 -0.01217
Pb3 0.00010 -0.00009 -0.00218

Yb4 moved by 0.01498 0.00000 0.00069; energy -112023.003359
N1 0.00190 0.00332 0.00017
N2 -0.00222 -0.00226 0.00003
N3 0.02504 0.00026 0.00129
N4 -0.00011 0.00014 -0.00024
N5 0.00117 -0.00199 0.00013
N6 -0.00120 0.00249 -0.00037
N7 0.00127 -0.00221 0.00005
N8 -0.00120 0.00188 -0.00016
N9 0.04833 -0.00058 0.00460
N10 -0.00045 -0.00003 -0.00005
N11 0.00201 0.00223 0.00036
N12 -0.00179 -0.00315 -0.00027
Se1 -0.00009 -0.00022 0.00008
Se2 0.00210 0.00054 -0.00042
Se3 -0.00164 -0.00008 0.00014
Yb1 0.00003 0.00026 0.00008
Yb2 0.06276 0.00047 0.00303
Yb3 0.00029 -0.00026 0.00012
Yb4 -0.13490 -0.00051 -0.00871
Pb1 0.00201 -0.00007 0.00023
Pb2 0.00004 -0.00005 -0.00016
Pb3 -0.00338 -0.00019 0.00010

Yb4 moved by -0.01498 0.00000 -0.00069; energy -112023.003360
N1 0.00190 0.00332 0.00017
N2 -0.00222 -0.00226 0.00003
N3 -0.02475 0.00022 -0.00102
N4 -0.00015 0.00015 -0.00024
N5 0.00118 -0.00199 0.00013
N6 -0.00097 0.00246 -0.00034
N7 0.00150 -0.00221 0.00004
N8 -0.00121 0.00188 -0.00016
N9 -0.04874 -0.00054 0.00012
N10 -0.00065 -0.00003 -0.00006
N11 0.00201 0.00223 0.00036
N12 -0.00179 -0.00315 -0.00027
Se1 -0.00009 -0.00022 0.00008
Se2 -0.00192 0.00046 -0.00063
Se3 0.00142 -0.00007 0.00027
Yb1 0.00021 0.00027 0.00010
Yb2 -0.06272 0.00053 -0.00278
Yb3 0.00055 -0.00026 0.00013
Yb4 0.13508 -0.00053 0.00379
Pb1 -0.00203 -0.00007 0.00003
Pb2 0.00005 -0.00005 -0.00016
Pb3 0.00334 -0.00015 0.00042

Yb4 moved by 0.00000 0.01500 0.00020; energy -112023.003019
N1 0.00190 0.00332 0.00017
N2 -0.00222 -0.00227 0.00003
N3 0.00005 0.02706 0.00139
N4 -0.00013 -0.00021 -0.00018
N5 0.00118 -0.00199 0.00013
N6 -0.00104 0.00246 -0.00034
N7 0.00137 -0.00218 0.00003
N8 -0.00121 0.00189 -0.00016
N9 -0.00002 0.02868 0.00124
N10 -0.00054 -0.00009 -0.00004
N11 0.00201 0.00224 0.00036
N12 -0.00179 -0.00315 -0.00027
Se1 -0.00009 -0.00021 0.00010
Se2 0.00000 0.00321 0.00037
Se3 -0.00010 -0.00144 0.00003
Yb1 0.00012 0.00024 0.00005
Yb2 -0.00003 0.10323 0.00223
Yb3 0.00041 -0.00023 0.00012
Yb4 0.00005 -0.18013 -0.00444
Pb1 -0.00002 0.00030 0.00016
Pb2 0.00004 -0.00005 -0.00018
Pb3 0.00005 0.01932 -0.00078

Yb4 moved by 0.00000 -0.01500 -0.00020; energy -112023.003038
N1 0.00190 0.00332 0.00017
N2 -0.00222 -0.00227 0.00003
N3 0.00015 -0.02585 -0.00164
N4 -0.00013 0.00051 -0.00020
N5 0.00118 -0.00199 0.00013
N6 -0.00110 0.00248 -0.00037
N7 0.00138 -0.00222 0.00005
N8 -0.00121 0.00189 -0.00016
N9 0.00003 -0.02976 -0.00102
N10 -0.00054 0.00002 -0.00002
N11 0.00201 0.00224 0.00036
N12 -0.00179 -0.00315 -0.00027
Se1 -0.00009 -0.00023 0.00009
Se2 0.00006 -0.00219 -0.00027
Se3 -0.00010 0.00129 0.00013
Yb1 0.00012 0.00030 0.00007
Yb2 0.00007 -0.10232 -0.00052
Yb3 0.00041 -0.00029 0.00013
Yb4 -0.00015 0.17836 0.00378
Pb1 0.00001 -0.00045 -0.00035
Pb2 0.00004 -0.00006 -0.00018
Pb3 -0.00003 -0.01962 0.00009

Yb4 moved by 0.00041 -0.00031 0.01499; energy -112023.002964
N1 0.00190 0.00333 0.00016
N2 -0.00194 -0.00192 0.00002
N3 -0.00102 -0.00196 0.06346
N4 -0.00005 0.00029 -0.00193
N5 0.00116 -0.00197 0.00013
N6 -0.00091 0.00231 -0.00033
N7 0.00119 -0.00205 0.00009
N8 -0.00119 0.00186 -0.00016
N9 0.00013 -0.00040 0.08263
N10 -0.00043 0.00000 -0.00225
N11 0.00173 0.00189 0.00025
N12 -0.00179 -0.00315 -0.00028
Se1 -0.00003 -0.00020 -0.00109
Se2 -0.00192 0.00045 0.04366
Se3 -0.00023 0.00039 0.00045
Yb1 0.00006 0.00023 0.00121
Yb2 0.00592 0.00011 -0.02520
Yb3 0.00027 -0.00027 0.00281
Yb4 -0.00168 0.00165 -0.18766
Pb1 -0.00034 -0.00032 0.01038
Pb2 -0.00005 -0.00009 0.00179
Pb3 -0.00079 -0.00019 0.01187

Yb4 moved by -0.00041 0.00031 -0.01499; energy -112023.002957
N1 0.00189 0.00332 0.00018
N2 -0.00250 -0.00261 0.00004
N3 0.00122 0.00244 -0.06389
N4 -0.00021 0.00000 0.00153
N5 0.00119 -0.00200 0.00012
N6 -0.00127 0.00266 -0.00039
N7 0.00160 -0.00239 0.00000
N8 -0.00122 0.00191 -0.00016
N9 0.00056 -0.00064 -0.08064
N10 -0.00065 -0.00006 0.00215
N11 0.00229 0.00257 0.00046
N12 -0.00179 -0.00315 -0.00026
Se1 -0.00016 -0.00024 0.00126
Se2 0.00189 0.00047 -0.04542
Se3 0.00002 -0.00053 -0.00014
Yb1 0.00018 0.00030 -0.00109
Yb2 -0.00562 0.00077 0.02437
Yb3 0.00054 -0.00025 -0.00256
Yb4 0.00075 -0.00265 0.18884
Pb1 0.00032 0.00018 -0.01019
Pb2 0.00013 -0.00002 -0.00212
Pb3 0.00081 -0.00008 -0.01210

Pb1 moved by 0.01498 0.00000 0.00069; energy -112023.004218
N1 0.00190 0.00332 0.00017
N2 -0.00222 -0.00226 0.00003
N3 -0.00001 0.00027 -0.00001
N4 -0.00181 0.00015 -0.00031
N5 0.00118 -0.00199 0.00013
N6 -0.00108 0.00248 -0.00036
N7 0.00139 -0.00221 0.00004
N8 -0.00121 0.00188 -0.00016
N9 0.00731 -0.00055 0.00029
N10 -0.00106 -0.00003 -0.00006
N11 0.00201 0.00223 0.00036
N12 -0.00179 -0.00315 -0.00027
Se1 0.00004 -0.00022 0.00008
Se2 -0.00023 0.00049 -0.00012
Se3 0.01283 -0.00010 0.00068
Yb1 -0.00189 0.00027 -0.00003
Yb2 -0.00238 0.00044 -0.00016
Yb3 0.00551 -0.00026 0.00042
Yb4 0.00194 -0.00051 0.00008
Pb1 -0.02054 -0.00004 -0.00068
Pb2 0.00003 -0.00006 -0.00017
Pb3 0.00009 -0.00016 0.00005

Pb1 moved by -0.01498 0.00000 -0.00069; energy -112023.004218
N1 0.00190 0.00332 0.00017
N2 -0.00222 -0.00227 0.00003
N3 0.00012 0.00027 0.00000
N4 0.00158 0.00015 -0.00015
N5 0.00118 -0.00199 0.00013
N6 -0.00108 0.00248 -0.00036
N7 0.00139 -0.00221 0.00004
N8 -0.00121 0.00189 -0.00016
N9 -0.00726 -0.00054 -0.00037
N10 -0.00001 -0.00004 -0.00003
N11 0.00201 0.00223 0.00036
N12 -0.00179 -0.00315 -0.00027
Se1 -0.00021 -0.00022 0.00007
Se2 0.00031 0.00049 -0.00010
Se3 -0.01301 -0.00008 -0.00052
Yb1 0.00211 0.00027 0.00014
Yb2 0.00255 0.00044 0.00009
Yb3 -0.00472 -0.00027 -0.00006
Yb4 -0.00210 -0.00052 -0.00011
Pb1 0.02050 -0.00006 0.00122
Pb2 0.00005 -0.00005 -0.00016
Pb3 -0.00010 -0.00016 0.00004

Pb1 moved by 0.00000 0.01500 0.00020; energy -112023.003938
N1 0.00190 0.00332 0.00017
N2 -0.00222 -0.00226 0.00003
N3 0.00003 0.00025 -0.00008
N4 -0.00013 0.00472 -0.00005
N5 0.00118 -0.00199 0.00013
N6 -0.00108 0.00248 -0.00035
N7 0.00139 -0.00220 0.00004
N8 -0.00121 0.00189 -0.00016
N9 0.00004 0.00820 0.00040
N10 -0.00052 0.00010 -0.00006
N11 0.00201 0.00223 0.00036
N12 -0.00179 -0.00315 -0.00027
Se1 -0.00009 -0.00034 0.00003
Se2 0.00002 -0.00008 -0.00004
Se3 -0.00011 0.02374 0.00069
Yb1 0.00012 -0.00009 0.00005
Yb2 0.00015 0.01558 -0.00102
Yb3 0.00039 0.00569 0.00026
Yb4 -0.00009 -0.00014 -0.00005
Pb1 -0.00003 -0.05780 0.00000
Pb2 0.00004 -0.00018 -0.00015
Pb3 -0.00001 0.00002 0.00010

Pb1 moved by 0.00000 -0.01500 -0.00020; energy -112023.003940
N1 0.00190 0.00332 0.00017
N2 -0.00223 -0.00227 0.00003
N3 0.00002 0.00028 0.00011
N4 -0.00012 -0.00442 -0.00024
N5 0.00118 -0.00199 0.00013
N6 -0.00108 0.00246 -0.00037
N7 0.00138 -0.00221 0.00005
N8 -0.00121 0.00189 -0.00016
N9 0.00008 -0.00929 -0.00045
N10 -0.00052 -0.00016 -0.00012
N11 0.00201 0.00224 0.00036
N12 -0.00179 -0.00315 -0.00027
Se1 -0.00009 -0.00010 0.00017
Se2 0.00003 0.00106 -0.00016
Se3 -0.00006 -0.02397 -0.00078
Yb1 0.00012 0.00063 -0.00007
Yb2 0.00010 -0.01467 0.00016
Yb3 0.00037 -0.00625 0.00055
Yb4 -0.00010 -0.00090 0.00019
Pb1 -0.00004 0.05773 0.00094
Pb2 0.00004 0.00008 -0.00018
Pb3 0.00000 -0.00033 -0.00004

Pb1 moved by 0.00041 -0.00031 0.01499; energy -112023.003821
N1 0.00190 0.00333 0.00017
N2 -0.00187 -0.00184 0.00001
N3 -0.00001 0.00044 0.00081
N4 -0.00036 0.00013 0.00213
N5 0.00116 -0.00197 0.00013
N6 -0.00141 0.00282 -0.00042
N7 0.00172 -0.00255 0.00000
N8 -0.00119 0.00186 -0.00016
N9 -0.00060 -0.00077 0.02581
N10 -0.00048 -0.00007 -0.00181
N11 0.00166 0.00181 0.00022
N12 -0.00179 -0.00315 -0.00027
Se1 0.00002 -0.00009 -0.00177
Se2 0.00011 0.00050 -0.00236
Se3 -0.00043 -0.00051 0.02701
Yb1 -0.00058 -0.00007 0.01175
Yb2 -0.00036 -0.00088 0.00637
Yb3 0.00122 0.00003 -0.00925
Yb4 -0.00042 -0.00039 0.01026
Pb1 0.00190 0.00163 -0.07319
Pb2 -0.00005 -0.00017 0.00179
Pb3 -0.00012 -0.00008 0.00278

Pb1 moved by -0.00041 0.00031 -0.01499; energy -112023.003806
N1 0.00189 0.00332 0.00017
N2 -0.00258 -0.00270 0.00004
N3 0.00012 0.00010 -0.00095
N4 0.00007 0.00018 -0.00210
N5 0.00119 -0.00200 0.00012
N6 -0.00075 0.00214 -0.00030
N7 0.00105 -0.00187 0.00009
N8 -0.00122 0.00191 -0.00016
N9 0.00081 -0.00029 -0.02875
N10 -0.00058 0.00001 0.00176
N11 0.00237 0.00266 0.00049
N12 -0.00179 -0.00315 -0.00027
Se1 -0.00020 -0.00035 0.00194
Se2 -0.00005 0.00048 0.00221
Se3 0.00016 0.00036 -0.02659
Yb1 0.00080 0.00058 -0.01138
Yb2 0.00057 0.00180 -0.00643
Yb3 -0.00039 -0.00052 0.00937
Yb4 0.00025 -0.00063 -0.01035
Pb1 -0.00199 -0.00184 0.07594
Pb2 0.00013 0.00006 -0.00214
Pb3 0.00011 -0.00023 -0.00270

Pb2 moved by 0.01498 0.00000 0.00069; energy -112023.004204
N1 0.00190 0.00332 0.00017
N2 -0.00170 -0.00217 -0.00002
N3 0.00010 0.00027 -0.00006
N4 -0.00087 0.00015 -0.00020
N5 0.00117 -0.00199 0.00012
N6 -0.00108 0.00248 -0.00036
N7 0.00139 -0.00221 0.00004
N8 -0.00121 0.00188 -0.00016
N9 0.00003 -0.00055 0.00005
N10 0.00725 -0.00005 0.00036
N11 0.00251 0.00222 0.00046
N12 -0.00179 -0.00315 -0.00027
Se1 0.01516 0.00003 0.00070
Se2 0.00004 0.00049 -0.00009
Se3 -0.00006 -0.00007 0.00018
Yb1 -0.00402 0.00029 -0.00008
Yb2 0.00005 0.00045 -0.00001
Yb3 0.00377 -0.00026 0.00024
Yb4 -0.00008 -0.00051 0.00004
Pb1 -0.00003 -0.00007 0.00006
Pb2 -0.02254 -0.00039 -0.00121
Pb3 -0.00001 -0.00016 0.00005

Pb2 moved by -0.01498 0.00000 -0.00069; energy -112023.004202
N1 0.00190 0.00332 0.00017
N2 -0.00275 -0.00238 0.00010
N3 0.00001 0.00027 -0.00006
N4 0.00061 0.00015 -0.00013
N5 0.00118 -0.00199 0.00013
N6 -0.00108 0.00248 -0.00036
N7 0.00139 -0.00221 0.00004
N8 -0.00120 0.00188 -0.00016
N9 0.00004 -0.00054 0.00004
N10 -0.00832 0.00002 -0.00049
N11 0.00151 0.00226 0.00029
N12 -0.00179 -0.00315 -0.00027
Se1 -0.01533 0.00011 -0.00067
Se2 0.00002 0.00049 -0.00010
Se3 -0.00014 -0.00008 0.00018
Yb1 0.00425 0.00025 0.00028
Yb2 0.00013 0.00045 0.00001
Yb3 -0.00295 -0.00027 -0.00008
Yb4 -0.00009 -0.00052 0.00004
Pb1 0.00000 -0.00007 0.00007
Pb2 0.02262 -0.00033 0.00093
Pb3 0.00000 -0.00016 0.00005

Pb2 moved by 0.00000 0.01500 0.00020; energy -112023.004124
N1 0.00190 0.00332 0.00017
N2 -0.00190 -0.00238 0.00016
N3 0.00003 0.00026 -0.00007
N4 -0.00021 0.00010 0.00092
N5 0.00118 -0.00199 0.00012
N6 -0.00108 0.00247 -0.00036
N7 0.00138 -0.00221 0.00004
N8 -0.00122 0.00190 -0.00014
N9 0.00005 -0.00059 0.00015
N10 -0.00040 0.01145 -0.00277
N11 0.00175 0.00190 -0.00003
N12 -0.00179 -0.00315 -0.00027
Se1 -0.00015 -0.00099 0.00096
Se2 0.00002 0.00049 -0.00009
Se3 -0.00009 -0.00005 0.00005
Yb1 0.00031 0.02325 -0.00269
Yb2 0.00011 0.00046 0.00002
Yb3 0.00038 -0.00002 0.00050
Yb4 -0.00010 -0.00051 0.00003
Pb1 -0.00001 -0.00020 -0.00004
Pb2 -0.00017 -0.03338 0.00331
Pb3 0.00000 -0.00016 0.00004

Pb2 moved by 0.00000 -0.01500 -0.00020; energy -112023.004135
N1 0.00190 0.00333 0.00017
N2 -0.00251 -0.00214 -0.00012
N3 0.00003 0.00027 -0.00004
N4 -0.00004 0.00020 -0.00111
N5 0.00117 -0.00199 0.00013
N6 -0.00108 0.00248 -0.00036
N7 0.00139 -0.00221 0.00004
N8 -0.00119 0.00188 -0.00018
N9 0.00006 -0.00050 -0.00004
N10 -0.00063 -0.01145 0.00238
N11 0.00225 0.00256 0.00075
N12 -0.00179 -0.00315 -0.00027
Se1 -0.00003 0.00231 -0.00077
Se2 0.00002 0.00049 -0.00011
Se3 -0.00010 -0.00010 0.00029
Yb1 -0.00002 -0.02265 0.00145
Yb2 0.00011 0.00044 -0.00001
Yb3 0.00041 -0.00054 -0.00017
Yb4 -0.00010 -0.00053 0.00005
Pb1 -0.00002 0.00005 0.00014
Pb2 0.00018 0.03139 -0.00228
Pb3 0.00000 -0.00016 0.00005

Pb2 moved by 0.00041 -0.00031 0.01499; energy -112023.003700
N1 0.00191 0.00334 0.00016
N2 -0.00546 -0.00491 0.00155
N3 0.00016 0.00031 -0.00287
N4 -0.00031 -0.00031 0.00228
N5 0.00119 -0.00202 0.00006
N6 -0.00140 0.00280 -0.00042
N7 0.00171 -0.00253 0.00000
N8 -0.00121 0.00192 -0.00021
N9 0.00018 -0.00049 -0.00253
N10 -0.00196 -0.00255 0.04341
N11 0.00518 0.00470 0.00238
N12 -0.00180 -0.00316 -0.00028
Se1 0.00025 -0.00060 0.01667
Se2 0.00008 0.00052 -0.00140
Se3 0.00001 -0.00003 -0.00205
Yb1 -0.00068 -0.00068 0.01155
Yb2 0.00000 0.00040 0.00221
Yb3 0.00009 -0.00048 0.01203
Yb4 -0.00019 -0.00054 0.00199
Pb1 -0.00011 -0.00008 0.00203
Pb2 0.00247 0.00459 -0.08875
Pb3 -0.00010 -0.00019 0.00223

Pb2 moved by -0.00041 0.00031 -0.01499; energy -112023.003682
N1 0.00189 0.00331 0.00017
N2 0.00092 0.00027 -0.00143
N3 -0.00011 0.00022 0.00277
N4 0.00007 0.00062 -0.00270
N5 0.00117 -0.00195 0.00019
N6 -0.00077 0.00215 -0.00029
N7 0.00107 -0.00188 0.00009
N8 -0.00120 0.00185 -0.00011
N9 -0.00006 -0.00060 0.00264
N10 0.00113 0.00257 -0.04786
N11 -0.00106 -0.00014 -0.00157
N12 -0.00178 -0.00314 -0.00026
Se1 -0.00047 0.00010 -0.01661
Se2 -0.00004 0.00047 0.00120
Se3 -0.00020 -0.00012 0.00243
Yb1 0.00095 0.00128 -0.01149
Yb2 0.00021 0.00050 -0.00219
Yb3 0.00070 -0.00006 -0.01204
Yb4 -0.00001 -0.00049 -0.00192
Pb1 0.00008 -0.00006 -0.00191
Pb2 -0.00259 -0.00479 0.09303
Pb3 0.00010 -0.00012 -0.00215

Pb3 moved by 0.01498 0.00000 0.00069; energy -112023.004216
N1 0.00190 0.00332 0.00016
N2 -0.00222 -0.00226 0.00003
N3 0.00768 0.00026 0.00027
N4 -0.00011 0.00015 -0.00020
N5 0.00117 -0.00199 0.00013
N6 -0.00118 0.00255 -0.00046
N7 0.00129 -0.00214 0.00016
N8 -0.00120 0.00188 -0.00016
N9 -0.00031 -0.00055 -0.00001
N10 -0.00050 -0.00004 -0.00005
N11 0.00201 0.00223 0.00036
N12 -0.00179 -0.00315 -0.00026
Se1 -0.00009 -0.00022 0.00008
Se2 0.01432 0.00042 0.00068
Se3 -0.00047 -0.00007 0.00018
Yb1 0.00011 0.00027 0.00006
Yb2 0.00314 0.00045 0.00020
Yb3 0.00037 -0.00027 0.00013
Yb4 -0.00346 -0.00050 -0.00015
Pb1 0.00008 -0.00007 0.00007
Pb2 0.00004 -0.00005 -0.00017
Pb3 -0.02080 -0.00024 -0.00101

Pb3 moved by -0.01498 0.00000 -0.00069; energy -112023.004217
N1 0.00190 0.00332 0.00017
N2 -0.00222 -0.00227 0.00003
N3 -0.00749 0.00029 -0.00043
N4 -0.00014 0.00015 -0.00021
N5 0.00117 -0.00199 0.00013
N6 -0.00100 0.00241 -0.00025
N7 0.00149 -0.00229 -0.00006
N8 -0.00120 0.00188 -0.00016
N9 0.00039 -0.00054 0.00003
N10 -0.00057 -0.00003 -0.00004
N11 0.00201 0.00223 0.00036
N12 -0.00179 -0.00315 -0.00027
Se1 -0.00009 -0.00022 0.00009
Se2 -0.01427 0.00078 -0.00062
Se3 0.00026 -0.00007 0.00020
Yb1 0.00013 0.00026 0.00007
Yb2 -0.00302 0.00045 -0.00010
Yb3 0.00043 -0.00026 0.00012
Yb4 0.00329 -0.00052 0.00016
Pb1 -0.00011 -0.00007 0.00005
Pb2 0.00005 -0.00005 -0.00017
Pb3 0.02078 -0.00032 0.00094

Pb3 moved by 0.00000 0.01500 0.00020; energy -112023.004134
N1 0.00189 0.00332 0.00018
N2 -0.00222 -0.00227 0.00003
N3 -0.00007 0.01006 0.00145
N4 -0.00012 0.00002 -0.00022
N5 0.00118 -0.00199 0.00013
N6 -0.00114 0.00306 -0.00054
N7 0.00145 -0.00175 0.00020
N8 -0.00121 0.00189 -0.00016
N9 0.00009 -0.00064 -0.00055
N10 -0.00052 -0.00004 -0.00004
N11 0.00201 0.00223 0.00036
N12 -0.00179 -0.00315 -0.00028
Se1 -0.00009 -0.00022 0.00008
Se2 0.00002 0.00136 -0.00017
Se3 -0.00010 -0.00058 0.00038
Yb1 0.00011 0.00028 0.00006
Yb2 0.00014 0.00146 -0.00032
Yb3 0.00040 -0.00035 0.00009
Yb4 -0.00017 0.01896 0.00118
Pb1 -0.00002 0.00011 0.00019
Pb2 0.00004 -0.00005 -0.00018
Pb3 0.00011 -0.03170 -0.00187

Pb3 moved by 0.00000 -0.01500 -0.00020; energy -112023.004142
N1 0.00190 0.00333 0.00016
N2 -0.00222 -0.00226 0.00003
N3 0.00011 -0.00950 -0.00132
N4 -0.00012 0.00027 -0.00020
N5 0.00118 -0.00199 0.00013
N6 -0.00107 0.00193 -0.00020
N7 0.00137 -0.00271 -0.00014
N8 -0.00121 0.00189 -0.00016
N9 0.00003 -0.00044 0.00043
N10 -0.00052 -0.00003 -0.00006
N11 0.00201 0.00223 0.00036
N12 -0.00179 -0.00314 -0.00026
Se1 -0.00009 -0.00022 0.00008
Se2 0.00003 0.00026 -0.00005
Se3 -0.00009 0.00043 0.00003
Yb1 0.00011 0.00026 0.00006
Yb2 0.00008 -0.00057 0.00025
Yb3 0.00039 -0.00018 0.00016
Yb4 -0.00009 -0.01999 0.00019
Pb1 -0.00001 -0.00025 -0.00004
Pb2 0.00004 -0.00005 -0.00017
Pb3 -0.00006 0.03073 0.00073

Pb3 moved by 0.00041 -0.00031 0.01499; energy -112023.003572
N1 0.00182 0.00323 0.00011
N2 -0.00191 -0.00188 0.00002
N3 -0.00227 0.00001 0.06163
N4 -0.00001 0.00017 -0.00250
N5 0.00115 -0.00196 0.00012
N6 -0.00001 0.00046 0.00079
N7 0.00020 -0.00021 0.00109
N8 -0.00119 0.00185 -0.00017
N9 -0.00004 -0.00032 0.00153
N10 -0.00040 -0.00001 -0.00255
N11 0.00170 0.00186 0.00024
N12 -0.00171 -0.00305 -0.00032
Se1 -0.00002 -0.00020 -0.00116
Se2 0.00024 0.00058 0.01867
Se3 -0.00002 -0.00005 -0.00209
Yb1 0.00003 0.00023 0.00177
Yb2 -0.00020 0.00059 0.01144
Yb3 0.00029 -0.00027 0.00236
Yb4 -0.00092 -0.00156 0.01204
Pb1 -0.00014 -0.00004 0.00281
Pb2 -0.00006 -0.00009 0.00202
Pb3 0.00344 0.00067 -0.10785

Pb3 moved by -0.00041 0.00031 -0.01499; energy -112023.003598
N1 0.00197 0.00342 0.00022
N2 -0.00253 -0.00265 0.00004
N3 0.00207 0.00046 -0.05652
N4 -0.00023 0.00012 0.00209
N5 0.00120 -0.00201 0.00013
N6 -0.00222 0.00458 -0.00156
N7 0.00264 -0.00429 -0.00105
N8 -0.00123 0.00192 -0.00015
N9 0.00015 -0.00076 -0.00142
N10 -0.00064 -0.00006 0.00244
N11 0.00233 0.00261 0.00048
N12 -0.00187 -0.00325 -0.00021
Se1 -0.00016 -0.00024 0.00132
Se2 -0.00014 0.00038 -0.01881
Se3 -0.00017 -0.00010 0.00245
Yb1 0.00020 0.00031 -0.00164
Yb2 0.00041 0.00032 -0.01119
Yb3 0.00050 -0.00026 -0.00210
Yb4 0.00069 0.00050 -0.01187
Pb1 0.00010 -0.00010 -0.00267
Pb2 0.00014 -0.00002 -0.00235
Pb3 -0.00321 -0.00088 0.10239
```

The force constants are Φ(iα, jβ) = −ΔF(jβ)/Δu(iα), with the forces at rest taken off. In the first cell the force on N1 changes by -0.65566 eV/Å along its shift, so its spring that way is 0.65566/0.015 = 43.711 eV/Å² from this one sense. The two senses are averaged, and symmetry supplies the other atoms.

An exact Φ is symmetric, and each row sums to zero over the atoms, since moving the whole crystal costs nothing. The raw one is asymmetric by 0.008 eV/Å² in root mean square and 0.12 at most, and its sums miss zero by up to 0.001. Both faults were taken out. That repair, weighted by the masses and applied to a mode's eigenvector, measures the mode's noise, which is taken as no less than the root-mean-square asymmetry divided by the mode's mean mass, weighted by the squared displacements. For the lowest mode its size is 0.000138 eV/Å²/amu, which is worth 521.47 × √0.000138 = 6.1 cm⁻¹. A mode whose frequency is under its own noise can't be told from zero.

Each site's own block of Φ gives the springs that hold it when all other atoms stand still, and the frequencies at which it would rattle alone:

| Site | Atoms | Principal springs (eV/Å²) | Lone frequencies (cm⁻¹) |
| --- | --- | --- | --- |
| N1 | 1 | 0.17 0.29 149.88 | 58 75 1706 |
| N2 | 1 | 0.23 0.32 148.16 | 67 79 1696 |
| N3 | 1 | 7.50 8.10 12.45 | 381 397 492 |
| N4 | 1 | 5.80 7.80 9.18 | 336 389 422 |
| N5 | 1 | 0.19 0.29 149.89 | 60 75 1706 |
| N6 | 1 | 0.18 0.37 148.60 | 59 85 1699 |
| N7 | 1 | 0.18 0.37 148.60 | 59 84 1699 |
| N8 | 1 | 0.19 0.29 149.90 | 61 75 1706 |
| N9 | 1 | 6.45 7.81 10.78 | 354 389 457 |
| N10 | 1 | 8.14 9.64 11.14 | 398 432 465 |
| N11 | 1 | 0.25 0.37 148.03 | 70 85 1695 |
| N12 | 1 | 0.18 0.29 149.88 | 59 75 1706 |
| Se1 | 1 | 0.94 2.28 4.22 | 57 89 121 |
| Se2 | 1 | 1.47 2.63 4.72 | 71 95 127 |
| Se3 | 1 | 2.50 2.70 8.07 | 93 96 167 |
| Yb1 | 1 | 8.85 12.51 13.27 | 118 140 144 |
| Yb2 | 1 | 9.73 10.58 12.22 | 124 129 139 |
| Yb3 | 1 | 9.03 12.74 13.30 | 119 141 145 |
| Yb4 | 1 | 9.01 11.93 12.59 | 119 137 141 |
| Pb1 | 1 | 1.37 3.85 4.99 | 42 71 81 |
| Pb2 | 1 | 1.51 2.14 6.09 | 44 53 89 |
| Pb3 | 1 | 1.39 2.08 7.03 | 43 52 96 |

### The modes

Dividing Φ by the square roots of the two masses gives the dynamical matrix, whose eigenvalues are the squared frequencies. Three are the crystal's rigid translations, which leaves 63 optical modes. The matrix was first split by the point group's representations, so that each mode has a label however close two frequencies lie. By symmetry the optical modes are 63A, allowed in both Raman and infrared spectra.

For the highest mode the eigenvalue is 21.4034 eV/Å²/amu, and 521.47 × √21.4034 = 2412.5 cm⁻¹. These are transverse frequencies, without the field of a long polar wave. The number of atoms that take part is the inverse of the sum of the squares of their shares of the kinetic energy.

| Mode | cm⁻¹ | THz | Symmetry | Allowed in | Atoms taking part | Kinetic energy and motion |
| --- | --- | --- | --- | --- | --- | --- |
| 1 | 11.2 | 0.33 | A | Raman and infrared | 9.0 | Yb 42%, Pb 38% |
| 2 | 12.9 | 0.39 | A | Raman and infrared | 7.5 | N 94%; shifts N₂ groups |
| 3 | 18.6 | 0.56 | A | Raman and infrared | 8.3 | N 93%; shifts N₂ groups |
| 4 | 21.0 | 0.63 | A | Raman and infrared | 8.7 | Yb 40%, Pb 37% |
| 5 | 27.0 | 0.81 | A | Raman and infrared | 7.7 | N 94%; shifts N₂ groups |
| 6 | 31.0 | 0.93 | A | Raman and infrared | 6.9 | N 94%; shifts N₂ groups |
| 7 | 32.9 | 0.99 | A | Raman and infrared | 6.5 | N 94%; shifts N₂ groups |
| 8 | 35.7 | 1.07 | A | Raman and infrared | 2.4 | Pb 93% |
| 9 | 40.0 | 1.20 | A | Raman and infrared | 8.4 | Pb 42%, Yb 34% |
| 10 | 42.1 | 1.26 | A | Raman and infrared | 9.6 | N 76%; shifts N₂ groups |
| 11 | 43.8 | 1.31 | A | Raman and infrared | 4.4 | Pb 43%, Yb 28%, N 27% |
| 12 | 46.4 | 1.39 | A | Raman and infrared | 6.9 | N 95%; shifts N₂ groups |
| 13 | 48.4 | 1.45 | A | Raman and infrared | 5.0 | N 99%; turns N₂ groups |
| 14 | 48.9 | 1.47 | A | Raman and infrared | 4.2 | Pb 51%, Yb 46% |
| 15 | 50.7 | 1.52 | A | Raman and infrared | 3.3 | Pb 81%, Se 16% |
| 16 | 52.4 | 1.57 | A | Raman and infrared | 1.8 | Se 71%, Pb 23% |
| 17 | 62.0 | 1.86 | A | Raman and infrared | 8.3 | N 82%; shifts N₂ groups |
| 18 | 62.6 | 1.88 | A | Raman and infrared | 9.4 | N 67%, Se 22%; shifts N₂ groups |
| 19 | 63.1 | 1.89 | A | Raman and infrared | 5.7 | N 44%, Se 37%, Pb 16% |
| 20 | 65.3 | 1.96 | A | Raman and infrared | 5.4 | N 99%; shifts N₂ groups |
| 21 | 67.1 | 2.01 | A | Raman and infrared | 4.5 | N 100%; turns N₂ groups |
| 22 | 70.2 | 2.10 | A | Raman and infrared | 4.3 | Yb 47%, Pb 33%, Se 15% |
| 23 | 70.9 | 2.13 | A | Raman and infrared | 8.0 | N 96% |
| 24 | 76.4 | 2.29 | A | Raman and infrared | 6.1 | Yb 38%, Pb 37%, Se 20% |
| 25 | 77.1 | 2.31 | A | Raman and infrared | 4.3 | Pb 60%, Yb 17% |
| 26 | 79.6 | 2.39 | A | Raman and infrared | 5.9 | N 100%; turns N₂ groups |
| 27 | 84.1 | 2.52 | A | Raman and infrared | 6.9 | N 86%; shifts N₂ groups |
| 28 | 87.3 | 2.62 | A | Raman and infrared | 7.2 | N 96%; turns N₂ groups |
| 29 | 92.0 | 2.76 | A | Raman and infrared | 1.9 | Se 73% |
| 30 | 93.2 | 2.79 | A | Raman and infrared | 4.6 | N 88%; turns N₂ groups |
| 31 | 95.5 | 2.86 | A | Raman and infrared | 5.8 | N 90% |
| 32 | 97.6 | 2.93 | A | Raman and infrared | 3.0 | Se 59%, N 29% |
| 33 | 97.9 | 2.94 | A | Raman and infrared | 7.6 | N 59%, Se 28% |
| 34 | 98.7 | 2.96 | A | Raman and infrared | 1.5 | Se 89% |
| 35 | 99.7 | 2.99 | A | Raman and infrared | 8.5 | Yb 44%, Se 40% |
| 36 | 100.7 | 3.02 | A | Raman and infrared | 7.5 | N 58%, Pb 24% |
| 37 | 101.1 | 3.03 | A | Raman and infrared | 8.3 | N 54%, Pb 27% |
| 38 | 102.0 | 3.06 | A | Raman and infrared | 1.9 | Se 68%, Pb 31% |
| 39 | 107.0 | 3.21 | A | Raman and infrared | 5.5 | Pb 40%, Yb 35%, Se 22% |
| 40 | 123.4 | 3.70 | A | Raman and infrared | 3.4 | Yb 71% |
| 41 | 144.3 | 4.33 | A | Raman and infrared | 2.1 | Yb 99% |
| 42 | 147.4 | 4.42 | A | Raman and infrared | 3.1 | Yb 55%, Se 44% |
| 43 | 147.5 | 4.42 | A | Raman and infrared | 2.1 | Yb 98% |
| 44 | 150.7 | 4.52 | A | Raman and infrared | 2.5 | Se 51%, Yb 48% |
| 45 | 163.1 | 4.89 | A | Raman and infrared | 2.1 | Yb 98% |
| 46 | 168.9 | 5.06 | A | Raman and infrared | 2.0 | Yb 99% |
| 47 | 183.1 | 5.49 | A | Raman and infrared | 1.8 | Se 74%, Yb 24% |
| 48 | 303.7 | 9.11 | A | Raman and infrared | 1.8 | N 94%; stretches Yb–N |
| 49 | 323.9 | 9.71 | A | Raman and infrared | 2.0 | N 96%; stretches Yb–N |
| 50 | 374.9 | 11.24 | A | Raman and infrared | 3.4 | N 95%; stretches Yb–N |
| 51 | 381.4 | 11.43 | A | Raman and infrared | 2.8 | N 94%; stretches Yb–N |
| 52 | 404.7 | 12.13 | A | Raman and infrared | 1.7 | N 98%; stretches Yb–N |
| 53 | 413.7 | 12.40 | A | Raman and infrared | 1.8 | N 99%; stretches Yb–N |
| 54 | 417.8 | 12.52 | A | Raman and infrared | 2.0 | N 100%; stretches Yb–N |
| 55 | 429.0 | 12.86 | A | Raman and infrared | 1.6 | N 100%; stretches Yb–N |
| 56 | 439.7 | 13.18 | A | Raman and infrared | 1.8 | N 98%; stretches Pb–N |
| 57 | 453.8 | 13.60 | A | Raman and infrared | 1.5 | N 98%; stretches Yb–N |
| 58 | 493.8 | 14.80 | A | Raman and infrared | 2.0 | N 95%; stretches Pb–N and Yb–N |
| 59 | 524.5 | 15.72 | A | Raman and infrared | 2.1 | N 95%; stretches Pb–N and Yb–N |
| 60 | 2397.5 | 71.88 | A | Raman and infrared | 2.0 | N 100%; stretches N–N |
| 61 | 2401.6 | 72.00 | A | Raman and infrared | 2.0 | N 100%; stretches N–N |
| 62 | 2411.4 | 72.29 | A | Raman and infrared | 4.0 | N 100%; stretches N–N |
| 63 | 2412.5 | 72.33 | A | Raman and infrared | 4.0 | N 100%; stretches N–N |

The eigenvectors of the lowest and highest modes follow, weighted by mass and of unit length, with one partner of any degenerate set:

| Atom | 11 cm⁻¹ (A) | 13 cm⁻¹ (A) | 19 cm⁻¹ (A) | 2411 cm⁻¹ (A) | 2413 cm⁻¹ (A) |
| --- | --- | --- | --- | --- | --- |
| N1 | -0.008 0.005 0.021 | -0.002 0.325 -0.056 | -0.400 0.056 0.011 | -0.277 -0.432 -0.009 | -0.261 -0.407 -0.008 |
| N2 | -0.099 0.021 -0.014 | -0.032 0.386 -0.060 | -0.241 -0.081 -0.012 | -0.014 -0.015 0.000 | 0.013 0.014 0.000 |
| N3 | 0.081 -0.001 0.004 | -0.002 -0.020 0.000 | 0.015 0.005 0.001 | 0.000 0.000 0.000 | 0.000 0.000 0.000 |
| N4 | -0.106 -0.001 -0.005 | 0.004 -0.026 0.001 | 0.037 -0.006 0.002 | 0.000 0.000 0.000 | 0.000 0.000 0.000 |
| N5 | -0.060 0.004 0.019 | 0.024 0.427 -0.001 | -0.373 -0.029 -0.053 | -0.276 0.398 0.003 | 0.293 -0.423 -0.003 |
| N6 | 0.038 0.014 -0.005 | -0.033 0.176 -0.013 | -0.293 0.078 -0.021 | -0.017 0.030 0.000 | -0.014 0.025 0.000 |
| N7 | 0.037 0.014 0.008 | -0.034 0.175 0.009 | -0.294 0.077 -0.003 | 0.017 -0.030 0.000 | 0.014 -0.025 0.000 |
| N8 | -0.057 0.006 -0.026 | 0.017 0.422 -0.016 | -0.377 -0.032 0.020 | 0.276 -0.398 -0.003 | -0.293 0.423 0.003 |
| N9 | 0.082 -0.001 0.004 | -0.002 -0.021 0.000 | 0.015 0.004 0.001 | 0.000 0.000 0.000 | 0.000 0.000 0.000 |
| N10 | -0.107 -0.001 -0.005 | 0.004 -0.025 0.002 | 0.036 -0.007 0.002 | 0.000 0.000 0.000 | 0.000 0.000 0.000 |
| N11 | -0.099 0.021 0.003 | -0.011 0.367 0.039 | -0.240 -0.083 -0.013 | 0.014 0.015 0.000 | -0.013 -0.014 0.000 |
| N12 | -0.004 0.003 -0.023 | -0.011 0.328 0.046 | -0.395 0.054 -0.043 | 0.277 0.432 0.009 | 0.261 0.407 0.008 |
| Se1 | -0.266 0.000 -0.012 | 0.009 -0.007 0.003 | 0.069 -0.026 0.002 | 0.000 0.000 0.000 | 0.000 0.000 0.000 |
| Se2 | 0.198 -0.003 0.009 | -0.006 -0.048 0.000 | 0.008 0.005 0.000 | 0.000 0.000 0.000 | 0.000 0.000 0.000 |
| Se3 | 0.138 -0.002 0.007 | -0.003 -0.056 0.002 | 0.050 0.004 0.002 | 0.000 0.000 0.000 | 0.000 0.000 0.000 |
| Yb1 | -0.367 -0.004 -0.017 | 0.013 -0.095 0.003 | 0.135 -0.024 0.006 | 0.000 0.000 0.000 | 0.000 0.000 0.000 |
| Yb2 | 0.293 -0.002 0.014 | -0.007 -0.072 0.001 | 0.057 0.017 0.003 | 0.000 0.000 0.000 | 0.000 0.000 0.000 |
| Yb3 | -0.341 -0.004 -0.015 | 0.012 -0.095 0.003 | 0.129 -0.024 0.006 | 0.000 0.000 0.000 | 0.000 0.000 0.000 |
| Yb4 | 0.292 -0.002 0.014 | -0.007 -0.070 0.000 | 0.058 0.018 0.003 | 0.000 0.000 0.000 | 0.000 0.000 0.000 |
| Pb1 | 0.246 -0.003 0.011 | -0.006 -0.091 0.001 | 0.095 0.006 0.004 | 0.000 0.000 0.000 | 0.000 0.000 0.000 |
| Pb2 | -0.445 -0.006 -0.020 | 0.019 -0.138 0.000 | 0.085 -0.026 0.004 | 0.000 0.000 0.000 | 0.000 0.000 0.000 |
| Pb3 | 0.345 0.000 0.016 | -0.002 -0.054 0.001 | 0.048 0.033 0.002 | 0.000 0.000 0.000 | 0.000 0.000 0.000 |

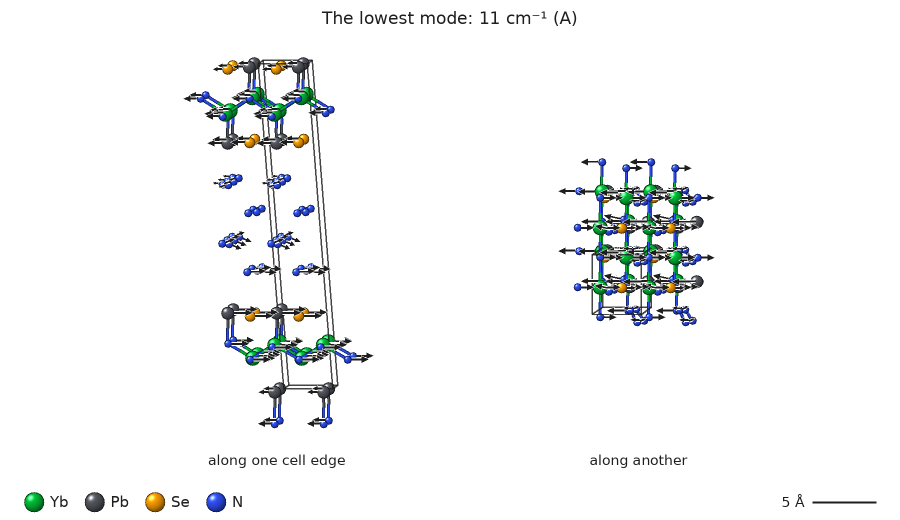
The lowest mode of polymorph S34 of Yb4Pb3Se3N12, at 11 cm⁻¹ (A). Its kinetic energy and motion: Yb 42%, Pb 38%. The arrows give the atoms' displacements, much enlarged and seen along two edges of the cell. Those under 15% of the largest are left out.

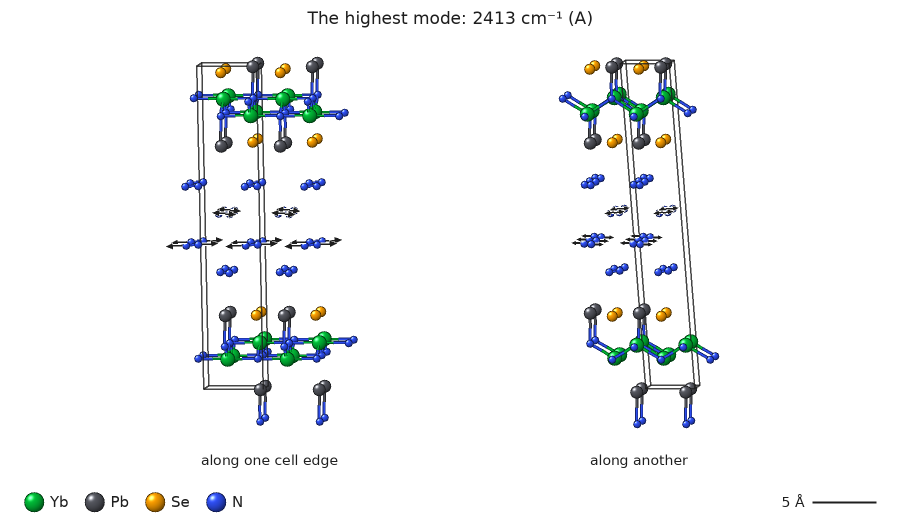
The highest mode of polymorph S34 of Yb4Pb3Se3N12, at 2413 cm⁻¹ (A). Its kinetic energy and motion: N 100%; stretches N–N. The arrows give the atoms' displacements, much enlarged and seen along two edges of the cell. Those under 15% of the largest are left out.

### Convergence and error bars

To test the settings, a mode was frozen in, by 0.03 Å for the atom that moves most, in both senses. The table has its normal coordinate Q in Å √amu, and the returned forces projected on it, in eV/(Å √amu). The frequency is 521.47 times the root of (F₋ − F₊)/2Q.

| Mode | k-mesh | Cutoff (eV) | Q | F₊ | F₋ | cm⁻¹ |
| --- | --- | --- | --- | --- | --- | --- |
| 52 cm⁻¹ (A) | 9×8×2 | 500 | 0.31677 | -0.003959 | 0.002621 | 53.14 |
| 52 cm⁻¹ (A) | 14×11×2 | 500 | 0.31677 | -0.003966 | 0.002625 | 53.19 |
| 52 cm⁻¹ (A) | 9×8×2 | 650 | 0.31677 | -0.003965 | 0.002643 | 53.26 |
| 2413 cm⁻¹ (A) | 9×8×2 | 500 | 0.21821 | -4.881395 | 4.699313 | 2443.28 |
| 2413 cm⁻¹ (A) | 14×11×2 | 500 | 0.21821 | -4.881408 | 4.699320 | 2443.28 |
| 2413 cm⁻¹ (A) | 9×8×2 | 650 | 0.21821 | -4.866296 | 4.686548 | 2439.72 |

So the mode at 52 cm⁻¹ (A) moves by 0.04 for the finer mesh, 0.11 for the higher cutoff, 0.76 for freezing the mode in place of single atoms and 0.31 for the noise in the force constants, which add in quadrature to ±0.9 cm⁻¹.

So the mode at 2413 cm⁻¹ (A) moves by 0.00 for the finer mesh, 3.56 for the higher cutoff, 30.76 for freezing the mode in place of single atoms and 0.39 for the noise in the force constants, which add in quadrature to ±31.0 cm⁻¹.

A frozen mode moves its atoms further than the force constants' step does, so in a stiff bond the change from freezing it is largely that longer step's anharmonicity, and overstates the error.

The error bars are numerical, and rounded up. They leave out the functional's own error, which is usually the larger, and all effects of temperature.

### Against the learned potential

The search kept no frequencies for this cell, so they can't be compared.


```
Our DFT code, r²SCAN+rVV10+U with spin, the search for a lower electronic state: 22 atoms (P1 at rest), 4×4×1 k-points, 500 eV, 3.2 min on one NVIDIA H100 GPU
Our DFT code, r²SCAN+rVV10+U with spin, a relaxation of the cell and the atoms: 22 atoms (P1 at rest), 9×8×2 k-points, 500 eV, 51.2 min on one NVIDIA H100 GPU
Our DFT code, r²SCAN+rVV10+U with spin, the forces and stress at rest: 22 atoms (P1 at rest), 9×8×2 k-points, 500 eV, 38 s on one NVIDIA H100 GPU
Our DFT code, r²SCAN+rVV10+U with spin, the forces of a displaced cell: 22 atoms (P1 at rest), 9×8×2 k-points, 500 eV, 40 s (median of 132 runs) on one NVIDIA H100 GPU
Our DFT code, r²SCAN+rVV10+U with spin, the forces of a frozen mode: 22 atoms (P1 at rest), 9×8×2 k-points, 500 eV, 43 s (median of 4 runs) on one NVIDIA H100 GPU
Our DFT code, r²SCAN+rVV10+U with spin, the forces of a frozen mode: 22 atoms (P1 at rest), 14×11×2 k-points, 500 eV, 76 s (median of 4 runs) on one NVIDIA H100 GPU
Our DFT code, r²SCAN+rVV10+U with spin, the forces of a frozen mode: 22 atoms (P1 at rest), 9×8×2 k-points, 650 eV, 63 s (median of 4 runs) on one NVIDIA H100 GPU
```

### Limits

Only Γ was calculated, so these modes say nothing of distortions that enlarge the cell. They are harmonic, at 0 K.

## Permittivity and Born charges: polymorph S34 of Yb4Pb3Se3N12

### The electrons' response

A steady field polarises the electrons while the nuclei stay where they are. Density-functional perturbation theory gives that response, local fields included, here in HSE06 in our DFT code, starting from a mesh of 7×6×1 k-points. The cell is the one that was relaxed for the vibrations, in r²SCAN+rVV10 with a Hubbard U of 4.24 eV on Yb, and the axes are its Cartesian ones. The gap in this run is 0.69 eV. Our DFT code warns that this mesh is coarse for a field, which can put ε∞ off by several percent.

It printed the following, with the sites numbered from 0 in the order N1, N2, N3, N4, N5, N6, N7, N8, N9, N10, N11, N12, Se1, Se2, Se3, Yb1, Yb2, Yb3, Yb4, Pb1, Pb2, Pb3.

```
  ε∞ (high-frequency dielectric tensor):
        7.251922    -0.005934     0.192244
       -0.005938     8.238248     0.068074
        0.192256     0.068087     2.901352
  Born effective charges Z* (e; rows j = field, columns β = displacement):
    site 0:
         0.00030   -0.00436   -0.00059
        -0.00521   -0.00052   -0.00262
        -0.00013    0.00049   -0.00119
    site 1:
        -0.03457   -0.02710    0.02498
        -0.01137    0.00098    0.03489
         0.08275    0.11333   -0.00580
    site 2:
        -3.64756    0.00010   -0.10129
        -0.00153   -4.22822    0.05605
        -0.10380   -0.03382   -1.42354
    site 3:
        -4.57445    0.00431   -0.15461
         0.00143   -4.05236   -0.00693
        -0.15412   -0.04744   -1.24513
    site 4:
        -0.00000    0.00391    0.00012
         0.00552   -0.00092    0.00240
        -0.00587    0.00542    0.00023
    site 5:
        -0.00075    0.00105   -0.03559
        -0.00022   -0.00726   -0.01015
        -0.10742    0.09249   -0.02951
    site 6:
        -0.01268    0.00532    0.03722
        -0.00183   -0.01194    0.01023
         0.10877   -0.09243   -0.01946
    site 7:
        -0.00092    0.00541   -0.00009
         0.00491    0.00156   -0.00276
         0.00508   -0.00837    0.00030
    site 8:
        -3.61462    0.00151   -0.09735
        -0.00033   -4.28290   -0.01732
        -0.09851   -0.03779   -1.49215
    site 9:
        -3.44586    0.00038   -0.10087
         0.01035   -3.93578   -0.23906
        -0.10119   -0.04067   -1.26245
    site 10:
         0.00092    0.01969   -0.02722
         0.00083    0.00133   -0.03781
        -0.08405   -0.11072   -0.05484
    site 11:
         0.00022   -0.00456    0.00072
        -0.00493    0.00105    0.00273
         0.00063    0.00093   -0.00091
    site 12:
        -4.68352    0.00981   -0.18832
        -0.00509   -5.76174    0.13212
        -0.18400   -0.06293   -0.63907
    site 13:
        -4.52870    0.00337   -0.17834
         0.00712   -5.39883   -0.13405
        -0.17904   -0.06246   -0.67351
    site 14:
        -4.01852    0.00211   -0.15017
         0.00292   -4.32642   -0.05532
        -0.15055   -0.04630   -0.76900
    site 15:
         4.96090   -0.00091    0.18999
        -0.00061    3.46871   -0.02175
         0.18879    0.02748    0.89117
    site 16:
         4.38542   -0.00173    0.14951
        -0.00090    4.10865    0.00660
         0.15051    0.03293    1.14339
    site 17:
         3.17199   -0.00351    0.09833
        -0.00426    4.43051    0.09671
         0.09914    0.05983    1.03546
    site 18:
         4.57892   -0.00191    0.16385
        -0.00121    3.80288    0.04346
         0.16447    0.03769    1.03218
    site 19:
         3.91330   -0.00215    0.12092
        -0.00237    4.43775    0.05110
         0.12126    0.05174    1.30045
    site 20:
         3.82817   -0.00734    0.12951
         0.00383    5.95980    0.03298
         0.12597    0.05887    1.09984
    site 21:
         3.72203   -0.00342    0.11929
         0.00294    5.79364    0.05850
         0.12129    0.06171    1.11353
  Z* charge neutrality: 3.168e-4 e pre-enforcement
```

The principal values of the electronic permittivity ε∞ are 2.892, 7.260 and 8.239, with a mean of 6.131. Their square roots, 1.701, 2.695 and 2.870, are the refractive indices well below the gap and above the vibrations.

The log of the vibrations tells of the spins and the U.

With spin, this code has no perturbation theory for an electric field in r²SCAN, so that is in the hybrid HSE06, without a U, on the same structure and in the same spin order.

### Born charges

A Born charge Z*(αβ) is the dipole along α that appears for each Å that the atom moves along β, which is also the force along β in a field along α. The charges have to sum to zero over the cell. Our DFT code's raw ones missed that by 0.00032 e, which it took off itself. The printed tensors come to the following in e, for one atom of each site:

| Site | Atoms | Mean | Principal values of the symmetric part |
| --- | --- | --- | --- |
| N1 | 1 | 0.000 | -0.01 0.00 0.00 |
| N2 | 1 | -0.013 | -0.11 0.00 0.08 |
| N3 | 1 | -3.100 | -4.23 -3.65 -1.42 |
| N4 | 1 | -3.291 | -4.58 -4.05 -1.24 |
| N5 | 1 | 0.000 | -0.01 0.00 0.00 |
| N6 | 1 | -0.013 | -0.10 -0.01 0.07 |
| N7 | 1 | -0.015 | -0.10 -0.01 0.07 |
| N8 | 1 | 0.000 | -0.01 0.00 0.01 |
| N9 | 1 | -3.130 | -4.28 -3.62 -1.49 |
| N10 | 1 | -2.881 | -3.94 -3.45 -1.25 |
| N11 | 1 | -0.018 | -0.12 -0.01 0.08 |
| N12 | 1 | 0.000 | 0.00 0.00 0.01 |
| Se1 | 1 | -3.695 | -5.76 -4.69 -0.63 |
| Se2 | 1 | -3.534 | -5.40 -4.54 -0.66 |
| Se3 | 1 | -3.038 | -4.33 -4.03 -0.76 |
| Yb1 | 1 | 3.107 | 0.88 3.47 4.97 |
| Yb2 | 1 | 3.212 | 1.14 4.11 4.39 |
| Yb3 | 1 | 2.879 | 1.03 3.18 4.43 |
| Yb4 | 1 | 3.138 | 1.02 3.80 4.59 |
| Pb1 | 1 | 3.217 | 1.29 3.92 4.44 |
| Pb2 | 1 | 3.629 | 1.09 3.83 5.96 |
| Pb3 | 1 | 3.543 | 1.11 3.73 5.79 |

The mean Born charges are -1.04 on N (nominally -3), -3.42 on Se (nominally +4), +3.08 on Yb (nominally +3) and +3.46 on Pb (nominally +4). A Born charge differs from the ion's own charge because electrons shift along the bonds as their lengths change. The nominal charges are only those assumed for the formula, and needn't be the ions' own.

### The lattice's part

In a slow field the ions move too, along the modes that were calculated for the vibrations at Γ. A mode with the mass-weighted eigenvector e has the dipole p(α) = Σ Z*(αβ) e(β)/√m, summed over the atoms, and adds 4π(e²/4πε₀) p(α) p(β)/(V ω²) to the permittivity, where e²/4πε₀ = 14.400 eV Å.

For the mode that adds most, at 52 cm⁻¹ (A), |p|² is 0.54729 e²/amu, ω² is 0.01009 eV/Å²/amu and V is 466.75 Å³. So it adds 4π × 14.400 × 0.54729/(466.75 × 0.01009) = 21.027 to the trace, or 7.009 to the mean. All the real modes that carry a dipole follow.

| cm⁻¹ | Symmetry | Dipole p (e/√amu) | Δε xx | yy | zz | yz | xz | xy | Mean |
| --- | --- | --- | --- | --- | --- | --- | --- | --- | --- |
| 11.2 | A | 0.0637 -0.0008 0.0028 | 3.438 | 0.001 | 0.007 | -0.002 | 0.150 | -0.044 | 1.148 |
| 12.9 | A | 0.0009 -0.0469 -0.0012 | 0.001 | 1.391 | 0.001 | 0.036 | -0.001 | -0.027 | 0.464 |
| 18.6 | A | 0.0139 0.0166 0.0012 | 0.059 | 0.084 | 0.000 | 0.006 | 0.005 | 0.070 | 0.047 |
| 21.0 | A | -0.0024 -0.0054 -0.0005 | 0.001 | 0.007 | 0.000 | 0.001 | 0.000 | 0.003 | 0.003 |
| 27.0 | A | -0.0180 -0.0824 -0.0018 | 0.047 | 0.982 | 0.000 | 0.022 | 0.005 | 0.214 | 0.343 |
| 31.0 | A | 0.0435 -0.0329 0.0015 | 0.208 | 0.118 | 0.000 | -0.006 | 0.007 | -0.157 | 0.109 |
| 32.9 | A | -0.0047 -0.0350 -0.0104 | 0.002 | 0.119 | 0.011 | 0.036 | 0.005 | 0.016 | 0.044 |
| 35.7 | A | -0.0281 -0.0016 -0.0010 | 0.065 | 0.000 | 0.000 | 0.000 | 0.002 | 0.004 | 0.022 |
| 40.0 | A | -0.0005 -0.0241 0.0143 | 0.000 | 0.038 | 0.013 | -0.023 | 0.000 | 0.001 | 0.017 |
| 42.1 | A | 0.0601 -0.0765 0.0041 | 0.214 | 0.348 | 0.001 | -0.019 | 0.015 | -0.273 | 0.188 |
| 43.8 | A | -0.0791 -0.0366 -0.0028 | 0.344 | 0.074 | 0.000 | 0.006 | 0.012 | 0.159 | 0.139 |
| 46.4 | A | 0.0399 0.0404 0.0018 | 0.078 | 0.080 | 0.000 | 0.004 | 0.003 | 0.079 | 0.053 |
| 48.4 | A | -0.0166 -0.0230 0.0091 | 0.012 | 0.024 | 0.004 | -0.009 | -0.007 | 0.017 | 0.013 |
| 48.9 | A | 0.1776 0.0036 0.0088 | 1.389 | 0.001 | 0.003 | 0.001 | 0.069 | 0.028 | 0.464 |
| 50.7 | A | 0.0000 0.3931 0.0054 | 0.000 | 6.331 | 0.001 | 0.087 | 0.000 | 0.000 | 2.111 |
| 52.4 | A | -0.0023 -0.7397 -0.0083 | 0.000 | 21.024 | 0.003 | 0.236 | 0.001 | 0.065 | 7.009 |
| 62.0 | A | 0.0016 0.2595 -0.0065 | 0.000 | 1.846 | 0.001 | -0.046 | 0.000 | 0.011 | 0.616 |
| 62.6 | A | -0.0164 -0.4960 -0.0125 | 0.007 | 6.629 | 0.004 | 0.168 | 0.006 | 0.220 | 2.213 |
| 63.1 | A | -0.0177 0.5127 0.0048 | 0.008 | 6.963 | 0.001 | 0.065 | -0.002 | -0.240 | 2.324 |
| 65.3 | A | -0.0346 -0.0509 -0.0044 | 0.030 | 0.064 | 0.000 | 0.006 | 0.004 | 0.043 | 0.031 |
| 67.1 | A | -0.0064 -0.0176 0.0133 | 0.001 | 0.007 | 0.004 | -0.005 | -0.002 | 0.003 | 0.004 |
| 70.2 | A | -0.0048 -0.0463 0.0014 | 0.000 | 0.046 | 0.000 | -0.001 | 0.000 | 0.005 | 0.015 |
| 70.9 | A | -0.0077 0.0632 0.0020 | 0.001 | 0.084 | 0.000 | 0.003 | 0.000 | -0.010 | 0.028 |
| 76.4 | A | 0.0006 -0.3418 0.0198 | 0.000 | 2.111 | 0.007 | -0.122 | 0.000 | -0.003 | 0.706 |
| 77.1 | A | -0.0046 0.2196 0.0349 | 0.000 | 0.855 | 0.022 | 0.136 | -0.003 | -0.018 | 0.292 |
| 79.6 | A | 0.0020 0.0003 0.0140 | 0.000 | 0.000 | 0.003 | 0.000 | 0.000 | 0.000 | 0.001 |
| 84.1 | A | 0.0335 0.0154 0.0008 | 0.017 | 0.004 | 0.000 | 0.000 | 0.000 | 0.008 | 0.007 |
| 87.3 | A | 0.1527 -0.0222 0.0098 | 0.323 | 0.007 | 0.001 | -0.003 | 0.021 | -0.047 | 0.110 |
| 92.0 | A | -0.5312 0.0015 -0.0253 | 3.513 | 0.000 | 0.008 | 0.000 | 0.167 | -0.010 | 1.174 |
| 93.2 | A | 0.1397 0.0091 0.0071 | 0.237 | 0.001 | 0.001 | 0.001 | 0.012 | 0.015 | 0.079 |
| 95.5 | A | -0.2030 0.0267 0.0073 | 0.476 | 0.008 | 0.001 | 0.002 | -0.017 | -0.063 | 0.162 |
| 97.6 | A | -0.6651 -0.0053 -0.0523 | 4.898 | 0.000 | 0.030 | 0.003 | 0.385 | 0.039 | 1.643 |
| 97.9 | A | -0.4430 0.0013 0.0113 | 2.157 | 0.000 | 0.001 | 0.000 | -0.055 | -0.006 | 0.719 |
| 98.7 | A | -0.4321 0.0008 -0.0250 | 2.020 | 0.000 | 0.007 | 0.000 | 0.117 | -0.004 | 0.676 |
| 99.7 | A | -0.0009 -0.0624 -0.0630 | 0.000 | 0.041 | 0.042 | 0.042 | 0.001 | 0.001 | 0.028 |
| 100.7 | A | -0.0506 -0.0782 -0.0590 | 0.027 | 0.064 | 0.036 | 0.048 | 0.031 | 0.041 | 0.042 |
| 101.1 | A | -0.0596 0.0248 0.0559 | 0.037 | 0.006 | 0.032 | 0.014 | -0.034 | -0.015 | 0.025 |
| 102.0 | A | 0.0022 -0.6067 0.0038 | 0.000 | 3.730 | 0.000 | -0.023 | 0.000 | -0.014 | 1.243 |
| 107.0 | A | -0.0045 -0.0130 0.0749 | 0.000 | 0.002 | 0.052 | -0.009 | -0.003 | 0.001 | 0.018 |
| 123.4 | A | -0.0010 0.0002 0.0296 | 0.000 | 0.000 | 0.006 | 0.000 | 0.000 | 0.000 | 0.002 |
| 144.3 | A | 0.0124 -0.0001 0.0006 | 0.001 | 0.000 | 0.000 | 0.000 | 0.000 | 0.000 | 0.000 |
| 147.4 | A | -0.0093 0.0028 0.0621 | 0.000 | 0.000 | 0.019 | 0.001 | -0.003 | 0.000 | 0.006 |
| 147.5 | A | -0.1388 0.0000 -0.0098 | 0.093 | 0.000 | 0.000 | 0.000 | 0.007 | 0.000 | 0.031 |
| 150.7 | A | -0.0021 0.0117 0.0398 | 0.000 | 0.001 | 0.007 | 0.002 | 0.000 | 0.000 | 0.003 |
| 163.1 | A | -0.0003 0.1585 0.0054 | 0.000 | 0.100 | 0.000 | 0.003 | 0.000 | 0.000 | 0.033 |
| 168.9 | A | 0.0002 0.0337 -0.0013 | 0.000 | 0.004 | 0.000 | 0.000 | 0.000 | 0.000 | 0.001 |
| 183.1 | A | -0.0037 0.0003 0.0742 | 0.000 | 0.000 | 0.017 | 0.000 | -0.001 | 0.000 | 0.006 |
| 303.7 | A | 0.0003 -1.5817 -0.0316 | 0.000 | 2.859 | 0.001 | 0.057 | 0.000 | -0.001 | 0.953 |
| 323.9 | A | -0.0007 1.4484 0.0111 | 0.000 | 2.109 | 0.000 | 0.016 | 0.000 | -0.001 | 0.703 |
| 374.9 | A | -0.3508 -0.0004 -0.0160 | 0.092 | 0.000 | 0.000 | 0.000 | 0.004 | 0.000 | 0.031 |
| 381.4 | A | 2.0294 -0.0008 0.0944 | 2.985 | 0.000 | 0.006 | 0.000 | 0.139 | -0.001 | 0.997 |
| 404.7 | A | -0.0115 -0.0422 0.1359 | 0.000 | 0.001 | 0.012 | -0.004 | -0.001 | 0.000 | 0.004 |
| 413.7 | A | 0.0027 0.2570 0.0012 | 0.000 | 0.041 | 0.000 | 0.000 | 0.000 | 0.000 | 0.014 |
| 417.8 | A | 0.0841 -0.0020 0.0040 | 0.004 | 0.000 | 0.000 | 0.000 | 0.000 | 0.000 | 0.001 |
| 429.0 | A | 0.0031 -0.3731 0.0025 | 0.000 | 0.080 | 0.000 | -0.001 | 0.000 | -0.001 | 0.027 |
| 439.7 | A | -0.0063 0.0262 0.1286 | 0.000 | 0.000 | 0.009 | 0.002 | 0.000 | 0.000 | 0.003 |
| 453.8 | A | -0.3098 -0.0004 -0.0135 | 0.049 | 0.000 | 0.000 | 0.000 | 0.002 | 0.000 | 0.016 |
| 493.8 | A | -0.0274 0.0097 0.5870 | 0.000 | 0.000 | 0.149 | 0.002 | -0.007 | 0.000 | 0.050 |
| 524.5 | A | 0.0194 0.0148 -0.4157 | 0.000 | 0.000 | 0.066 | -0.002 | -0.003 | 0.000 | 0.022 |
| 2397.5 | A | 0.0111 0.0016 -0.0529 | 0.000 | 0.000 | 0.000 | 0.000 | 0.000 | 0.000 | 0.000 |
| 2401.6 | A | -0.0016 0.0007 0.0496 | 0.000 | 0.000 | 0.000 | 0.000 | 0.000 | 0.000 | 0.000 |
| 2411.4 | A | 0.0000 0.0000 0.0033 | 0.000 | 0.000 | 0.000 | 0.000 | 0.000 | 0.000 | 0.000 |
| 2412.5 | A | -0.0002 0.0005 0.0012 | 0.000 | 0.000 | 0.000 | 0.000 | 0.000 | 0.000 | 0.000 |

With ε∞, the static permittivity is:

```
30.087   0.101   1.221
 0.101  66.521   0.797
 1.221   0.797   3.495
```

Its principal values are 3.43, 30.14 and 66.53, with a mean of 33.37, of which the lattice gives 82%. It is the value at fixed cell shape, harmonic and at 0 K.

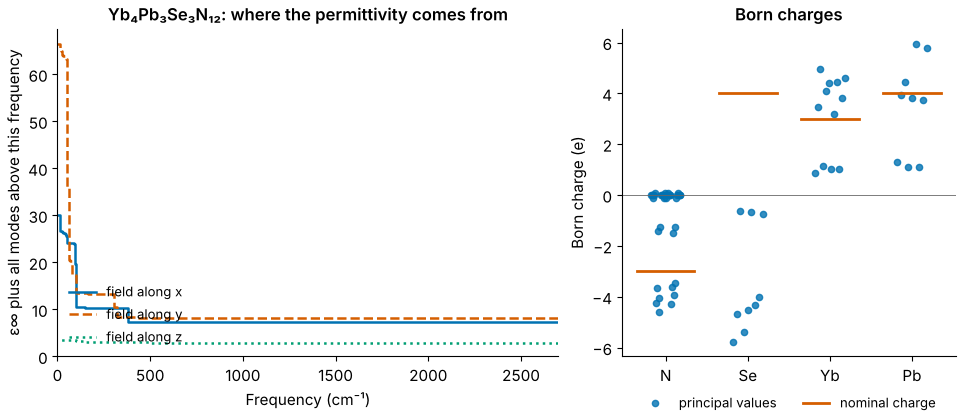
Left: the diagonal entries of the permittivity of polymorph S34 of Yb4Pb3Se3N12, as ε∞ plus what each real polar mode adds, summed from the highest mode down, so that they reach the static values at zero frequency. Right: the three principal values of the Born charge of each site, by element.

### Longitudinal modes

A long longitudinal wave of polarisation carries its own field, which stiffens it. For a wave along the unit vector q, the dynamical matrix gains 4π(e²/4πε₀) (q·p)(q·p)′/(V q·ε∞·q) between any two polar modes. The table has the polar modes' frequencies in cm⁻¹, in order, without that field and for waves along each axis. A row needn't be one mode throughout, since the field mixes them.

| No field | q along x | q along y | q along z |
| --- | --- | --- | --- |
| 11.2 | 11.8 | 11.2 | 11.2 |
| 12.9 | 12.9 | 13.0 | 12.9 |
| 18.6 | 18.6 | 18.6 | 18.6 |
| 21.0 | 21.0 | 21.0 | 21.0 |
| 27.0 | 27.0 | 27.2 | 27.0 |
| 31.0 | 31.1 | 31.0 | 31.0 |
| 32.9 | 32.9 | 32.9 | 33.0 |
| 35.7 | 35.7 | 35.7 | 35.7 |
| 40.0 | 40.0 | 40.0 | 40.1 |
| 42.1 | 42.3 | 42.2 | 42.1 |
| 43.8 | 44.0 | 43.8 | 43.8 |
| 46.4 | 46.5 | 46.4 | 46.4 |
| 48.4 | 48.4 | 48.4 | 48.4 |
| 48.9 | 50.2 | 48.9 | 49.0 |
| 50.7 | 50.7 | 51.1 | 50.7 |
| 52.4 | 52.4 | 57.6 | 52.4 |
| 62.0 | 62.0 | 62.1 | 62.0 |
| 62.6 | 62.6 | 62.8 | 62.6 |
| 63.1 | 63.1 | 65.3 | 63.1 |
| 65.3 | 65.4 | 67.1 | 65.3 |
| 67.1 | 67.1 | 70.2 | 67.1 |
| 70.2 | 70.2 | 70.9 | 70.2 |
| 70.9 | 70.9 | 74.1 | 70.9 |
| 76.4 | 76.4 | 76.9 | 76.4 |
| 77.1 | 77.1 | 79.6 | 77.3 |
| 79.6 | 79.6 | 84.0 | 79.6 |
| 84.1 | 84.1 | 87.2 | 84.1 |
| 87.3 | 87.4 | 91.7 | 87.3 |
| 92.0 | 93.0 | 92.0 | 92.1 |
| 93.2 | 93.6 | 93.2 | 93.2 |
| 95.5 | 95.7 | 95.5 | 95.5 |
| 97.6 | 97.8 | 97.6 | 97.8 |
| 97.9 | 98.5 | 97.9 | 98.0 |
| 98.7 | 99.7 | 98.7 | 98.8 |
| 99.7 | 100.7 | 99.7 | 100.0 |
| 100.7 | 101.0 | 100.7 | 100.9 |
| 101.1 | 102.0 | 101.1 | 102.0 |
| 102.0 | 107.0 | 107.0 | 102.3 |
| 107.0 | 123.4 | 123.4 | 108.2 |
| 123.4 | 141.5 | 137.4 | 123.5 |
| 144.3 | 144.4 | 144.3 | 144.3 |
| 147.4 | 147.4 | 147.4 | 147.5 |
| 147.5 | 150.7 | 147.5 | 147.8 |
| 150.7 | 151.9 | 150.7 | 150.9 |
| 163.1 | 163.1 | 164.4 | 163.1 |
| 168.9 | 168.9 | 169.0 | 168.9 |
| 183.1 | 183.1 | 183.1 | 183.6 |
| 303.7 | 303.7 | 314.0 | 303.8 |
| 323.9 | 323.9 | 374.9 | 323.9 |
| 374.9 | 375.1 | 381.4 | 374.9 |
| 381.4 | 404.7 | 398.1 | 381.7 |
| 404.7 | 413.7 | 404.8 | 405.3 |
| 413.7 | 417.7 | 417.6 | 413.7 |
| 417.8 | 429.0 | 417.8 | 417.8 |
| 429.0 | 439.7 | 438.6 | 429.0 |
| 439.7 | 447.1 | 440.0 | 440.2 |
| 453.8 | 469.9 | 453.8 | 453.8 |
| 493.8 | 493.9 | 493.8 | 503.7 |
| 524.5 | 524.5 | 524.5 | 533.4 |
| 2397.5 | 2397.5 | 2397.5 | 2397.6 |
| 2401.6 | 2401.6 | 2401.6 | 2401.7 |
| 2411.4 | 2411.4 | 2411.4 | 2411.4 |
| 2412.5 | 2412.5 | 2412.5 | 2412.5 |

The Lyddane–Sachs–Teller relation checks the bookkeeping: the product of the squared frequencies with the field, over that without it, has to equal ε(0)/ε∞ along q. Along x the product is 4.149, and 30.087/7.252 = 4.149. Along y the product is 8.075, and 66.521/8.238 = 8.075. Along z the product is 1.205, and 3.495/2.901 = 1.205.

Over all directions the highest polar vibration reaches 2413 cm⁻¹, against 2413 without the field.

### Error bars

The response was calculated again on the same structure on a mesh of 5×4×1, to see how much rests on the k-points. That run printed:

```
  ε∞ (high-frequency dielectric tensor):
        7.035945    -0.005171     0.181266
       -0.005165     7.863142     0.062963
        0.181296     0.062975     2.899086
  Born effective charges Z* (e; rows j = field, columns β = displacement):
    site 0:
         0.00029   -0.00435   -0.00060
        -0.00521   -0.00052   -0.00266
        -0.00020    0.00037   -0.00120
    site 1:
        -0.03449   -0.02713    0.02490
        -0.01099    0.00125    0.03513
         0.08323    0.11450   -0.00606
    site 2:
        -3.65653    0.00011   -0.10215
        -0.00147   -4.22213    0.05417
        -0.10415   -0.03404   -1.42509
    site 3:
        -4.60210    0.00509   -0.15650
         0.00137   -4.05510   -0.00584
        -0.15520   -0.04687   -1.25179
    site 4:
        -0.00001    0.00390    0.00010
         0.00552   -0.00091    0.00244
        -0.00594    0.00555    0.00021
    site 5:
        -0.00074    0.00079   -0.03533
        -0.00026   -0.00766   -0.01054
        -0.10773    0.09418   -0.02966
    site 6:
        -0.01284    0.00542    0.03698
        -0.00196   -0.01212    0.01053
         0.10909   -0.09413   -0.01963
    site 7:
        -0.00093    0.00542   -0.00007
         0.00492    0.00157   -0.00279
         0.00515   -0.00849    0.00028
    site 8:
        -3.63339    0.00162   -0.09857
        -0.00026   -4.28207   -0.01790
        -0.09891   -0.03771   -1.49730
    site 9:
        -3.45398   -0.00014   -0.10196
         0.01009   -3.94006   -0.23310
        -0.10155   -0.03995   -1.26354
    site 10:
         0.00109    0.01980   -0.02706
         0.00058    0.00128   -0.03792
        -0.08456   -0.11187   -0.05478
    site 11:
         0.00021   -0.00456    0.00073
        -0.00493    0.00104    0.00277
         0.00070    0.00105   -0.00091
    site 12:
        -4.69707    0.00923   -0.18959
        -0.00494   -5.73429    0.12353
        -0.18493   -0.06309   -0.63977
    site 13:
        -4.53450    0.00357   -0.17861
         0.00701   -5.38366   -0.13106
        -0.17926   -0.06215   -0.67594
    site 14:
        -4.02389    0.00208   -0.15062
         0.00290   -4.31027   -0.05510
        -0.15068   -0.04598   -0.77572
    site 15:
         4.99291   -0.00062    0.19245
        -0.00030    3.46825   -0.02546
         0.19044    0.02672    0.89199
    site 16:
         4.39477   -0.00172    0.15051
        -0.00097    4.10570    0.00816
         0.15075    0.03311    1.14556
    site 17:
         3.19055   -0.00389    0.09984
        -0.00415    4.43345    0.09349
         0.09990    0.05911    1.04065
    site 18:
         4.59366   -0.00212    0.16515
        -0.00132    3.79878    0.04508
         0.16486    0.03796    1.03291
    site 19:
         3.92219   -0.00214    0.12124
        -0.00234    4.42448    0.05049
         0.12119    0.05123    1.31337
    site 20:
         3.82928   -0.00699    0.12979
         0.00345    5.93545    0.04122
         0.12625    0.05915    1.10137
    site 21:
         3.72552   -0.00338    0.11937
         0.00326    5.77753    0.05536
         0.12155    0.06134    1.11506
  Z* charge neutrality: 2.842e-4 e pre-enforcement
```

Its mean ε∞ is 5.9327, and its Born charges differ from the first run's by at most 0.033 e. Our DFT code warns that this run's mesh is coarse for a field.

The mean of ε∞ is 6.13 ± 0.20. Worked out again, it changes by 0.198 with the field's response from the other k-mesh.

The mean static permittivity is 33.4 ± 1.8. Worked out again, it changes by 1.73 with every frequency raised by 1.47%, as the tests moved the first frozen mode, with its noise added in quadrature; by 0.29 with the field's response from the other k-mesh. In quadrature those give 1.75.

By our DFT code's own warning the response is unsettled on its k-mesh, so the true error from the mesh may be several times these bars.

The error bars are numerical, and rounded up. They leave out the functional's own error, which is usually the larger, and all effects of temperature.


```
Our DFT code, HSE06 with spin, ε∞ and the Born charges: 22 atoms (P1 at rest), 5×4×1 k-points, 500 eV, 15.6 min on one NVIDIA H100 GPU
Our DFT code, HSE06 with spin, ε∞ and the Born charges on the finer mesh: 22 atoms (P1 at rest), 7×6×1 k-points, 500 eV, 25.4 min on one NVIDIA H100 GPU
```

### Limits

The static value is harmonic, at 0 K and fixed cell shape, and leaves out any conduction by ions or electrons.

Further known sources of error: the mesh of k-points or wave vectors.

## Piezoelectricity, polarisation and second harmonics: polymorph S34 of Yb4Pb3Se3N12

### Strained cells

The point group 1 has no inversion centre, so a strain can polarise the crystal. The relaxed cell was strained in each of the six ways, in both senses, with the atoms held at their fractional places. Each cell gave its polarisation as a Berry phase, its stress and its forces, in r²SCAN+rVV10 with a Hubbard U of 4.24 eV on Yb in our DFT code, on a mesh of 10×8×2 k-points. Shears are engineering strains, and a positive stress is a tension. The phases are along the cell's three vectors, in cycles, and only their changes mean anything. For each cell our DFT code printed the axis, the mesh, and the electronic, ionic and total phases, and returned the stress in GPa, as xx, yy, zz, yz, xz and xy, and the forces in eV/Å:

```
strain xx +1%
b1 10×8×2 -0.68472225 93.68722658 93.00250432
b2 10×8×2 0.61473048 121.51311230 122.12784278
b3 10×8×2 0.04313065 137.95445464 137.99758529
stress 1.3441 0.9867 0.3077 0.0020 0.0086 0.0614
N1 -0.25311 -0.39294 -0.00787
N2 0.49054 0.53511 -0.00293
N3 -0.00677 0.00084 0.06078
N4 -0.01145 -0.00125 0.08330
N5 -0.29751 0.42781 0.00338
N6 0.18669 -0.33157 0.00223
N7 -0.18629 0.33179 -0.00344
N8 0.29745 -0.42788 -0.00312
N9 0.00708 -0.00047 -0.05359
N10 0.00628 0.00311 -0.07947
N11 -0.49066 -0.53476 0.00275
N12 0.25320 0.39308 0.00793
Se1 0.00412 -0.00621 -0.02447
Se2 -0.00477 -0.00289 0.02922
Se3 0.00422 0.00084 -0.03076
Yb1 0.01280 0.00083 -0.09589
Yb2 0.01188 0.00186 -0.08273
Yb3 -0.01351 -0.00209 0.12039
Yb4 -0.01158 -0.00214 0.07993
Pb1 0.00175 -0.00074 -0.00825
Pb2 0.00183 0.00567 -0.01665
Pb3 -0.00218 0.00200 0.01926

strain xx -1%
b1 10×8×2 -0.68660362 93.68722658 93.00062295
b2 10×8×2 0.61942120 121.51311230 122.13253350
b3 10×8×2 0.04404550 137.95445464 137.99850014
stress -1.4282 -1.0414 -0.3358 -0.0038 -0.0120 -0.0676
N1 0.25700 0.40817 0.00837
N2 -0.50415 -0.56131 0.00312
N3 0.00903 -0.00031 -0.07083
N4 0.01321 0.00184 -0.09329
N5 0.30103 -0.44266 -0.00323
N6 -0.18788 0.34188 -0.00296
N7 0.18807 -0.34156 0.00358
N8 -0.30103 0.44253 0.00289
N9 -0.00908 -0.00061 0.06225
N10 -0.00934 -0.00333 0.08998
N11 0.50384 0.56088 -0.00214
N12 -0.25687 -0.40795 -0.00863
Se1 -0.00478 0.00588 0.02644
Se2 0.00533 0.00399 -0.03098
Se3 -0.00490 -0.00108 0.03222
Yb1 -0.01433 -0.00052 0.10486
Yb2 -0.01337 -0.00107 0.09102
Yb3 0.01658 0.00167 -0.13159
Yb4 0.01293 0.00122 -0.08647
Pb1 -0.00179 0.00067 0.00853
Pb2 -0.00175 -0.00588 0.01641
Pb3 0.00223 -0.00245 -0.01953

strain yy +1%
b1 10×8×2 -0.68576274 93.68722658 93.00146383
b2 10×8×2 0.61658333 121.51311230 122.12969563
b3 10×8×2 0.04384832 137.95445464 137.99830296
stress 0.9738 2.3568 0.3179 0.0061 0.0085 -0.0296
N1 -0.60269 -0.94844 -0.01906
N2 0.57690 0.63765 -0.00176
N3 0.00070 -0.00759 -0.01261
N4 -0.00002 0.00918 -0.00278
N5 -0.60847 0.88705 0.00643
N6 0.58347 -1.05388 0.00908
N7 -0.58317 1.05417 -0.00927
N8 0.60847 -0.88715 -0.00686
N9 -0.00008 0.00809 0.00170
N10 -0.00108 -0.00822 0.01146
N11 -0.57710 -0.63783 0.00336
N12 0.60280 0.94863 0.01877
Se1 -0.00006 -0.01936 -0.00148
Se2 -0.00012 -0.00815 0.00224
Se3 -0.00102 0.00099 0.02020
Yb1 0.00177 0.00906 -0.03550
Yb2 0.00195 -0.00792 -0.04097
Yb3 -0.00264 -0.01485 0.06538
Yb4 -0.00160 0.00746 0.03353
Pb1 0.00201 0.00053 -0.04356
Pb2 0.00353 0.02485 -0.07538
Pb3 -0.00355 0.00575 0.07710

strain yy -1%
b1 10×8×2 -0.68554533 93.68722658 93.00168125
b2 10×8×2 0.61754097 121.51311230 122.13065327
b3 10×8×2 0.04333078 137.95445464 137.99778542
stress -1.0555 -2.5554 -0.3280 -0.0096 -0.0144 0.0327
N1 0.64814 1.00041 0.02073
N2 -0.61045 -0.66103 0.00186
N3 -0.00038 0.00916 0.01086
N4 -0.00032 -0.00997 0.00388
N5 0.65051 -0.93006 -0.00658
N6 -0.62965 1.11549 -0.01054
N7 0.62995 -1.11523 0.01004
N8 -0.65057 0.92997 0.00697
N9 0.00002 -0.01027 -0.00090
N10 0.00002 0.00913 -0.01265
N11 0.61024 0.66115 -0.00281
N12 -0.64805 -1.00025 -0.02062
Se1 -0.00009 0.01943 0.00066
Se2 0.00014 0.00936 -0.00103
Se3 0.00090 -0.00118 -0.02192
Yb1 -0.00169 -0.00984 0.03916
Yb2 -0.00198 0.00994 0.04357
Yb3 0.00372 0.01576 -0.07026
Yb4 0.00154 -0.00961 -0.03466
Pb1 -0.00213 -0.00075 0.04603
Pb2 -0.00352 -0.02545 0.07675
Pb3 0.00360 -0.00616 -0.07852

strain zz +1%
b1 10×8×2 -0.68653595 93.68722658 93.00069062
b2 10×8×2 0.61780247 121.51311230 122.13091477
b3 10×8×2 0.04387206 137.95445464 137.99832670
stress 0.3058 0.3126 0.8207 0.0023 -0.0003 0.0002
N1 0.00279 0.00499 0.00056
N2 0.00403 0.00208 -0.00258
N3 0.00450 0.00208 0.00289
N4 0.00471 -0.00353 0.06563
N5 0.00217 -0.00433 0.00013
N6 0.00162 -0.00089 0.00337
N7 -0.00174 0.00106 0.00359
N8 -0.00221 0.00421 -0.00021
N9 -0.00348 -0.00231 -0.03367
N10 -0.00457 0.00031 0.00860
N11 -0.00365 -0.00219 -0.00373
N12 -0.00269 -0.00482 -0.00052
Se1 0.00024 -0.00055 -0.07381
Se2 0.00014 0.00112 0.07002
Se3 -0.00430 -0.00158 0.02981
Yb1 -0.00842 -0.00184 -0.00400
Yb2 -0.00852 -0.00420 0.00342
Yb3 0.00979 0.00100 -0.01112
Yb4 0.00865 0.00306 -0.01008
Pb1 0.00207 0.00060 -0.07512
Pb2 0.00404 0.00508 -0.11208
Pb3 -0.00517 0.00064 0.13889

strain zz -1%
b1 10×8×2 -0.68471672 93.68722658 93.00250986
b2 10×8×2 0.61636302 121.51311230 122.12947532
b3 10×8×2 0.04328820 137.95445464 137.99774284
stress -0.3375 -0.3336 -0.8910 -0.0034 -0.0048 -0.0027
N1 0.00092 0.00148 -0.00027
N2 -0.00884 -0.00692 0.00312
N3 -0.00534 -0.00171 0.00606
N4 -0.00546 0.00426 -0.06680
N5 0.00010 0.00055 0.00010
N6 -0.00405 0.00596 -0.00467
N7 0.00483 -0.00558 -0.00404
N8 -0.00013 -0.00063 -0.00010
N9 0.00445 0.00135 0.02743
N10 0.00442 -0.00025 -0.01818
N11 0.00795 0.00695 0.00509
N12 -0.00081 -0.00130 0.00003
Se1 -0.00009 -0.00062 0.07976
Se2 -0.00041 -0.00030 -0.07551
Se3 0.00506 0.00154 -0.03646
Yb1 0.00900 0.00229 0.00000
Yb2 0.00901 0.00522 -0.00563
Yb3 -0.01015 -0.00170 0.02180
Yb4 -0.00919 -0.00412 0.01429
Pb1 -0.00261 -0.00080 0.08402
Pb2 -0.00446 -0.00491 0.12335
Pb3 0.00579 -0.00076 -0.15337

strain yz +2%
b1 10×8×2 -0.68597177 93.68722658 93.00125481
b2 10×8×2 0.62200178 121.51311230 122.13511408
b3 10×8×2 0.04355769 137.95445464 137.99801233
stress 0.0003 0.0135 0.0065 0.6487 -0.0015 0.0295
N1 -0.02663 -0.04129 0.00482
N2 -0.00568 -0.00329 -0.00459
N3 0.00001 -0.00150 0.00040
N4 -0.00086 0.06617 0.00068
N5 -0.01146 0.01595 -0.00569
N6 -0.00895 0.01653 0.00265
N7 0.00988 -0.01705 -0.00322
N8 0.01123 -0.01670 0.00562
N9 0.00013 -0.01132 0.00004
N10 -0.00031 -0.01561 0.00400
N11 0.00589 0.00718 0.00510
N12 0.02696 0.04121 -0.00488
Se1 -0.00173 -0.03977 0.00129
Se2 -0.00054 0.05884 0.00252
Se3 0.00043 -0.01388 -0.00575
Yb1 0.00195 -0.12196 -0.01438
Yb2 0.00079 -0.14073 -0.01273
Yb3 -0.00057 0.17463 -0.00227
Yb4 -0.00091 0.12153 0.01248
Pb1 -0.00029 -0.05768 0.00288
Pb2 0.00086 -0.11113 0.01174
Pb3 -0.00023 0.08987 -0.00069

strain yz -2%
b1 10×8×2 -0.68544714 93.68722658 93.00177944
b2 10×8×2 0.61221579 121.51311230 122.12532809
b3 10×8×2 0.04363274 137.95445464 137.99808738
stress -0.0114 -0.0178 -0.0049 -0.6505 -0.0038 -0.0321
N1 0.02390 0.03798 -0.00548
N2 0.00758 0.00552 0.00439
N3 -0.00016 0.00175 0.00067
N4 -0.00016 -0.06589 0.00170
N5 0.00721 -0.01052 0.00628
N6 0.01241 -0.02135 -0.00291
N7 -0.01267 0.02241 0.00270
N8 -0.00705 0.01106 -0.00619
N9 0.00038 0.01046 -0.00277
N10 -0.00034 0.01549 -0.00627
N11 -0.00825 -0.00941 -0.00423
N12 -0.02403 -0.03755 0.00540
Se1 0.00164 0.03884 -0.00144
Se2 0.00045 -0.05792 -0.00173
Se3 -0.00023 0.01365 0.00299
Yb1 -0.00030 0.12320 0.00576
Yb2 0.00048 0.14237 0.00331
Yb3 0.00049 -0.17530 0.00469
Yb4 -0.00068 -0.12320 0.00179
Pb1 -0.00014 0.05730 0.00256
Pb2 -0.00099 0.11118 -0.00649
Pb3 0.00044 -0.09006 -0.00474

strain xz +2%
b1 10×8×2 -0.70130044 93.68722658 92.98592614
b2 10×8×2 0.61686838 121.51311230 122.12998068
b3 10×8×2 0.04352898 137.95445464 137.99798362
stress -0.0145 0.0113 -0.0221 0.0005 0.5831 0.0146
N1 -0.01573 -0.02422 0.00328
N2 -0.00587 -0.00558 0.00015
N3 0.10264 -0.00014 0.00560
N4 0.17446 0.00053 0.00508
N5 0.00606 -0.00872 0.00357
N6 0.00515 -0.00985 -0.00201
N7 -0.00608 0.01068 0.00052
N8 -0.00572 0.00837 -0.00365
N9 -0.11457 -0.00017 -0.00360
N10 -0.08404 -0.00007 -0.00828
N11 0.00565 0.00594 0.00149
N12 0.01608 0.02469 -0.00340
Se1 -0.07202 -0.00154 0.00925
Se2 0.07868 -0.00078 -0.00754
Se3 -0.06753 0.00021 -0.00001
Yb1 -0.18792 0.00081 -0.01895
Yb2 -0.18235 0.00138 -0.01782
Yb3 0.19792 -0.00046 0.01500
Yb4 0.17846 -0.00126 0.01889
Pb1 -0.02987 -0.00014 0.00538
Pb2 -0.02259 0.00032 0.00811
Pb3 0.02919 0.00001 -0.01105

strain xz -2%
b1 10×8×2 -0.67007054 93.68722658 93.01715604
b2 10×8×2 0.61724626 121.51311230 122.13035856
b3 10×8×2 0.04370075 137.95445464 137.99815539
stress -0.0555 -0.0343 -0.0313 -0.0018 -0.5891 -0.0166
N1 0.01696 0.02659 -0.00334
N2 0.00616 0.00638 -0.00003
N3 -0.10352 0.00029 -0.01670
N4 -0.17636 0.00029 -0.01546
N5 -0.00670 0.00942 -0.00314
N6 -0.00521 0.01095 0.00123
N7 0.00681 -0.01120 -0.00077
N8 0.00631 -0.00929 0.00305
N9 0.11585 -0.00068 0.01206
N10 0.08425 -0.00058 0.01842
N11 -0.00642 -0.00692 -0.00041
N12 -0.01709 -0.02669 0.00323
Se1 0.07071 0.00012 0.00602
Se2 -0.07749 0.00130 -0.00707
Se3 0.06600 -0.00032 0.01833
Yb1 0.19074 0.00045 0.01691
Yb2 0.18419 -0.00011 0.01642
Yb3 -0.19824 0.00005 -0.02991
Yb4 -0.18055 0.00012 -0.01550
Pb1 0.03008 0.00013 -0.00495
Pb2 0.02275 -0.00010 -0.00829
Pb3 -0.02922 -0.00020 0.00989

strain xy +2%
b1 10×8×2 -0.69000909 93.68722658 92.99721748
b2 10×8×2 0.61681929 121.51311230 122.12993158
b3 10×8×2 0.04347684 137.95445464 137.99793148
stress 0.0989 -0.1503 -0.0034 0.0292 0.0131 2.2105
N1 -0.77901 -1.20493 -0.02402
N2 1.05134 1.14002 -0.00623
N3 0.00669 0.00061 -0.00112
N4 -0.00774 -0.00369 -0.00189
N5 0.90099 -1.31270 -0.00974
N6 -0.69013 1.25392 -0.01181
N7 0.69036 -1.25355 0.01125
N8 -0.90091 1.31271 0.00926
N9 -0.00539 -0.00027 0.00139
N10 0.00667 0.00092 0.00195
N11 -1.05080 -1.14001 0.00409
N12 0.77903 1.20518 0.02406
Se1 -0.02015 0.00346 -0.00139
Se2 -0.00882 -0.00151 0.00094
Se3 0.00239 0.00033 -0.00072
Yb1 0.01178 0.00563 0.00472
Yb2 -0.00929 0.00674 0.00508
Yb3 -0.01378 -0.00793 -0.00571
Yb4 0.00857 -0.00604 -0.00434
Pb1 -0.00143 0.00271 0.00084
Pb2 0.02077 0.00319 0.00436
Pb3 0.00882 -0.00482 -0.00099

strain xy -2%
b1 10×8×2 -0.68121600 93.68722658 93.00601057
b2 10×8×2 0.61735473 121.51311230 122.13046703
b3 10×8×2 0.04370935 137.95445464 137.99816399
stress -0.1593 -0.0263 -0.0090 -0.0322 -0.0178 -2.2212
N1 0.82735 1.30449 0.02663
N2 -1.13892 -1.23955 0.00623
N3 -0.00576 0.00051 -0.00252
N4 0.00820 0.00261 -0.00210
N5 -0.84531 1.21236 0.00921
N6 0.65773 -1.16496 0.01067
N7 -0.65746 1.16508 -0.00984
N8 0.84515 -1.21258 -0.00876
N9 0.00455 -0.00128 0.00123
N10 -0.00866 -0.00055 0.00278
N11 1.13810 1.23955 -0.00427
N12 -0.82717 -1.30438 -0.02686
Se1 0.02000 -0.00034 -0.00075
Se2 0.00901 0.00393 0.00200
Se3 -0.00274 -0.00093 -0.00208
Yb1 -0.01294 -0.00583 0.00321
Yb2 0.00800 -0.00638 0.00589
Yb3 0.01616 0.00827 -0.00399
Yb4 -0.00735 0.00527 -0.00418
Pb1 0.00147 -0.00260 0.00199
Pb2 -0.02074 -0.00619 -0.00178
Pb3 -0.00866 0.00351 -0.00269
```

A change of one cycle is a polarisation of one electron's charge times that vector over the volume. For the strain xz the phases change by -0.03123, -0.00038, -0.00017 over 4%. Multiplying by the unstrained vectors, dividing by 466.75 Å³ and by the strain, and taking 1 e/Å² as 16.022 C/m² gives -0.104, -0.001, -0.009 C/m² along x, y and z. Here and below a 3×6 matrix has the polarisation along x, y and z as rows and the strains xx, yy, zz, yz, xz and xy as columns. With the atoms held, and averaged over the symmetry, the piezoelectric tensor e in C/m² is:

```
 0.011  -0.001  -0.011  -0.002  -0.104  -0.029
-0.037  -0.008   0.011   0.040  -0.001  -0.002
-0.040   0.023   0.025  -0.001  -0.009  -0.007
```

Real atoms don't stay put. The strain's forces on them, Λ, shift them by Φ⁻¹Λ, where Φ is the force constants, and the Born charges turn those shifts into a polarisation. The shifts, in Å for a strain of 1, are the following for one atom of each site, along x, y and z:

| Site | xx | yy | zz | yz | xz | xy |
| --- | --- | --- | --- | --- | --- | --- |
| N1 | 0.82 -0.90 0.18 | -1.23 -1.02 0.63 | -0.68 -0.08 2.54 | 0.13 3.31 1.14 | 1.08 -0.38 2.09 | 0.13 -0.45 0.05 |
| N2 | -0.16 0.52 -1.25 | 0.80 -3.14 -0.06 | 0.98 -1.35 -4.69 | -1.04 0.80 -1.76 | -3.76 1.22 -0.57 | 0.81 -0.23 0.36 |
| N3 | -0.33 0.02 1.73 | -0.06 0.81 1.22 | 0.04 0.34 3.39 | 0.02 2.10 0.09 | 2.81 -0.15 0.06 | 0.05 -0.08 -0.07 |
| N4 | 0.16 0.22 -0.19 | 0.09 1.39 -1.05 | 0.00 0.29 -2.52 | -0.07 -3.87 0.06 | -1.11 -0.16 0.07 | -0.33 0.20 -0.08 |
| N5 | 1.10 0.77 -0.72 | -0.83 -2.65 -0.92 | -0.89 -1.51 -1.61 | 0.16 1.95 -0.92 | -1.74 -0.56 2.02 | 0.18 -0.50 0.01 |
| N6 | -0.95 -0.54 1.31 | 0.96 0.14 1.00 | 0.40 0.25 5.45 | 0.67 4.34 0.24 | 3.14 0.81 -0.65 | -0.26 0.06 0.05 |
| N7 | 0.05 0.31 1.25 | -1.16 -0.09 0.83 | -0.42 -0.21 5.43 | 0.69 4.34 -0.18 | 3.12 0.81 0.56 | 0.08 -0.29 0.07 |
| N8 | -0.76 -0.94 -0.38 | 0.32 -2.77 0.25 | 0.67 -0.42 -1.40 | -0.11 1.75 0.49 | -1.63 -0.45 -2.13 | 0.21 0.14 0.26 |
| N9 | -0.17 0.12 0.64 | -0.04 1.20 0.84 | -0.02 0.32 2.10 | 0.02 0.87 0.09 | 1.54 -0.14 0.01 | -0.03 -0.02 -0.07 |
| N10 | 0.34 0.16 -2.06 | 0.10 1.01 -1.12 | -0.05 0.28 -3.57 | -0.06 -4.92 0.08 | -2.19 -0.16 -0.02 | -0.24 0.25 -0.08 |
| N11 | 1.00 -1.22 -1.31 | 0.30 -3.50 -1.53 | -0.26 -0.22 -5.49 | -0.50 0.32 1.24 | -3.65 1.13 0.55 | 0.01 -0.23 -0.03 |
| N12 | -1.22 0.78 0.53 | 0.56 -1.23 -0.07 | 0.47 -0.81 1.85 | 0.22 3.32 -1.32 | 1.30 -0.42 -2.19 | -0.12 0.30 0.21 |
| Se1 | 0.55 -0.85 -2.17 | 0.12 -1.33 -1.69 | -0.14 0.32 -5.87 | -0.09 -6.68 0.07 | -4.35 -0.17 -0.02 | -0.44 0.33 -0.09 |
| Se2 | -0.56 -0.26 2.53 | -0.08 0.23 1.65 | 0.13 0.38 5.35 | 0.03 4.28 0.10 | 4.76 -0.22 0.10 | -0.06 -0.18 -0.06 |
| Se3 | 0.05 0.20 -0.31 | -0.01 1.30 0.28 | -0.09 0.29 0.15 | 0.01 -1.24 0.08 | -0.31 -0.15 -0.03 | -0.02 0.08 -0.07 |
| Yb1 | 0.35 0.25 -2.06 | 0.12 1.39 -1.57 | -0.06 0.28 -3.63 | -0.07 -5.02 0.06 | -2.29 -0.16 -0.03 | -0.25 0.25 -0.08 |
| Yb2 | -0.15 0.12 0.09 | -0.02 1.01 0.48 | -0.02 0.32 2.24 | 0.02 0.91 0.08 | 1.61 -0.14 -0.02 | -0.01 -0.02 -0.07 |
| Yb3 | 0.16 0.24 -0.11 | 0.05 1.19 -0.21 | -0.01 0.29 -2.50 | -0.06 -3.84 0.08 | -1.19 -0.16 0.06 | -0.29 0.20 -0.08 |
| Yb4 | -0.35 0.07 2.25 | -0.07 1.08 1.50 | 0.04 0.34 3.26 | 0.02 2.04 0.10 | 2.75 -0.14 0.09 | 0.03 -0.07 -0.06 |
| Pb1 | 0.07 0.15 0.04 | 0.02 1.22 -0.44 | -0.10 0.29 -0.30 | 0.01 -1.56 0.07 | -0.66 -0.15 -0.01 | -0.09 0.09 -0.07 |
| Pb2 | 0.54 0.60 -2.01 | 0.16 2.50 -2.37 | -0.13 0.25 -5.88 | -0.02 -7.58 0.03 | -4.30 -0.17 -0.01 | 0.34 0.37 -0.05 |
| Pb3 | -0.56 0.17 2.01 | -0.11 1.23 2.34 | 0.14 0.36 5.67 | 0.01 4.37 0.10 | 5.08 -0.10 0.07 | 0.29 -0.18 -0.06 |

They add this to e, in C/m²:

```
-0.006   0.000   0.004   0.005   0.044   0.159
 0.391   0.977  -0.027  -0.226   0.024   0.013
 0.005  -0.014  -0.025  -0.004   0.002   0.012
```

So the whole tensor is:

```
 0.006  -0.001  -0.008   0.003  -0.060   0.130
 0.354   0.969  -0.016  -0.187   0.023   0.011
-0.035   0.009   0.000  -0.005  -0.007   0.005
```

Its largest entry has a size of 0.97 ± 0.08 C/m². Worked out again, it changes by 0.074 with every frequency raised by 1.47%, as the tests moved the first frozen mode, with its noise added in quadrature; by 0.004 with the field's response from the other k-mesh. In quadrature those give 0.074.

The same shifts lower the elastic constants by ΛᵀΦ⁻¹Λ/V, from a mean of 156.6 GPa for C₁₁, C₂₂ and C₃₃ with the atoms held to 68.4. At zero field, in GPa, they are:

```
 81.3   34.1    4.6    0.5    3.3    0.0
 34.1  114.1    4.2    2.2    1.5   -0.1
  4.6    4.2    9.7    0.2    0.1    0.0
  0.5    2.2    0.2    2.2   -0.1    2.6
  3.3    1.5    0.1   -0.1    3.5    0.7
  0.0   -0.1    0.0    2.6    0.7   57.9
```

The response to a stress is d = e C⁻¹, in pC/N:

```
   0.85     0.06    -0.91    -2.40   -18.21     2.57
   0.88    10.34    -4.10  -100.02    -1.13     4.69
  -0.49     0.30     0.20    -2.96    -1.65     0.24
```

Over all directions, the largest longitudinal coefficient, the charge on two faces for a force across them, is 42.7 ± 24.1 pC/N, along (0.05, 0.85, -0.52). Worked out again, it changes by 24.07 with every frequency raised by 1.47%, as the tests moved the first frozen mode, with its noise added in quadrature; by 0.14 with the field's response from the other k-mesh. In quadrature those give 24.07. The strained cells' mesh, cutoff and step weren't tested, and aren't in these error bars. In Kelvin's form, which doubles the shear constants, the lowest eigenvalue of the elastic constants is 4.1 GPa.

The log of the vibrations tells of the spins and the U.

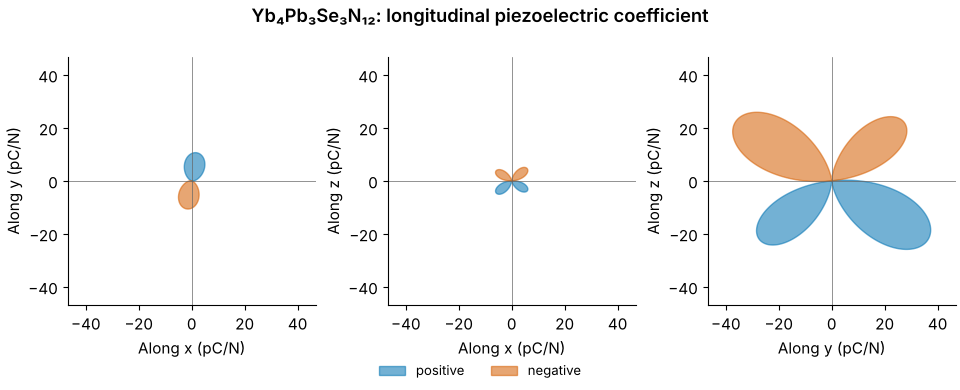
The longitudinal piezoelectric coefficient of polymorph S34 of Yb4Pb3Se3N12 in the three Cartesian planes. The distance from the centre is its size along that direction, and the colour its sign. A plane that looks empty has almost none.

### Polarisation

The point group 1 is polar. A polarisation has a meaning only against a non-polar reference, and the nearest centrosymmetric arrangement that was found in this cell needs an atom to move by 1.21 Å, so none is given.

### Second harmonics

The second-harmonic coefficients weren't calculated, since third-order perturbation theory was used only without spin.

The error bars are numerical, and rounded up. They leave out the functional's own error, which is usually the larger, and all effects of temperature.


```
Our DFT code, r²SCAN+rVV10+U with spin, the stress and forces of a strained cell: 22 atoms (P1 at rest), 10×8×2 k-points, 500 eV, 116 s (median of 12 runs) on one NVIDIA H100 GPU
```

### Limits

All values are at 0 K, for a single domain.

## Infrared spectrum and reflectivity: polymorph S34 of Yb4Pb3Se3N12

### The lines

A vibration absorbs infrared light if it moves charge. Its dipole p is the sum over the atoms of the Born charge times the mass-weighted eigenvector over the root of the mass. The modes are from r²SCAN+rVV10 with a Hubbard U of 4.24 eV on Yb and the Born charges from HSE06, both in our DFT code. A line's strength, averaged over directions, is 974.88 |p|² in km/mol of cells, with p in e/√amu. For the strongest, at 381 cm⁻¹ (A), that is 974.88 × 4.12723 = 4023.6 km/mol, and the cell holds one formula unit.

The log of the vibrations tells of the spins and the U.

| cm⁻¹ | µm | Symmetry | Strength (km/mol per formula unit) | Share of all (%) | Share along x, y, z (%) | Kinetic energy and motion |
| --- | --- | --- | --- | --- | --- | --- |
| 11.2 | 896.1 | A | 3.97 | 0.0 | 100 0 0 | Yb 42%, Pb 38% |
| 12.9 | 774.7 | A | 2.15 | 0.0 | 0 100 0 | N 94%; shifts N₂ groups |
| 18.6 | 536.9 | A | 0.457 | 0.0 | 41 59 0 | N 93%; shifts N₂ groups |
| 21.0 | 475.8 | A | 0.0340 | 0.0 | 16 83 1 | Yb 40%, Pb 37% |
| 27.0 | 370.2 | A | 6.94 | 0.1 | 5 95 0 | N 94%; shifts N₂ groups |
| 31.0 | 322.5 | A | 2.90 | 0.0 | 64 36 0 | N 94%; shifts N₂ groups |
| 32.9 | 303.9 | A | 1.32 | 0.0 | 2 90 8 | N 94%; shifts N₂ groups |
| 35.7 | 280.1 | A | 0.774 | 0.0 | 100 0 0 | Pb 93% |
| 40.0 | 249.8 | A | 0.767 | 0.0 | 0 74 26 | Pb 42%, Yb 34% |
| 42.1 | 237.3 | A | 9.24 | 0.1 | 38 62 0 | N 76%; shifts N₂ groups |
| 43.8 | 228.4 | A | 7.41 | 0.1 | 82 18 0 | Pb 43%, Yb 28%, N 27% |
| 46.4 | 215.4 | A | 3.15 | 0.0 | 49 51 0 | N 95%; shifts N₂ groups |
| 48.4 | 206.5 | A | 0.866 | 0.0 | 31 60 9 | N 99%; turns N₂ groups |
| 48.9 | 204.3 | A | 30.9 | 0.2 | 100 0 0 | Pb 51%, Yb 46% |
| 50.7 | 197.1 | A | 151 | 1.2 | 0 100 0 | Pb 81%, Se 16% |
| 52.4 | 190.9 | A | 534 | 4.2 | 0 100 0 | Se 71%, Pb 23% |
| 62.0 | 161.2 | A | 65.7 | 0.5 | 0 100 0 | N 82%; shifts N₂ groups |
| 62.6 | 159.9 | A | 240 | 1.9 | 0 100 0 | N 67%, Se 22%; shifts N₂ groups |
| 63.1 | 158.5 | A | 257 | 2.0 | 0 100 0 | N 44%, Se 37%, Pb 16% |
| 65.3 | 153.1 | A | 3.71 | 0.0 | 31 68 1 | N 99%; shifts N₂ groups |
| 67.1 | 149.1 | A | 0.514 | 0.0 | 8 59 33 | N 100%; turns N₂ groups |
| 70.2 | 142.4 | A | 2.12 | 0.0 | 1 99 0 | Yb 47%, Pb 33%, Se 15% |
| 70.9 | 141.0 | A | 3.95 | 0.0 | 1 98 0 | N 96% |
| 76.4 | 130.9 | A | 114 | 0.9 | 0 100 0 | Yb 38%, Pb 37%, Se 20% |
| 77.1 | 129.7 | A | 48.2 | 0.4 | 0 97 2 | Pb 60%, Yb 17% |
| 79.6 | 125.6 | A | 0.196 | 0.0 | 2 0 98 | N 100%; turns N₂ groups |
| 84.1 | 119.0 | A | 1.33 | 0.0 | 83 17 0 | N 86%; shifts N₂ groups |
| 87.3 | 114.6 | A | 23.3 | 0.2 | 98 2 0 | N 96%; turns N₂ groups |
| 92.0 | 108.7 | A | 276 | 2.2 | 100 0 0 | Se 73% |
| 93.2 | 107.3 | A | 19.2 | 0.2 | 99 0 0 | N 88%; turns N₂ groups |
| 95.5 | 104.7 | A | 40.9 | 0.3 | 98 2 0 | N 90% |
| 97.6 | 102.5 | A | 434 | 3.4 | 99 0 1 | Se 59%, N 29% |
| 97.9 | 102.1 | A | 191 | 1.5 | 100 0 0 | N 59%, Se 28% |
| 98.7 | 101.3 | A | 183 | 1.5 | 100 0 0 | Se 89% |
| 99.7 | 100.3 | A | 7.66 | 0.1 | 0 50 50 | Yb 44%, Se 40% |
| 100.7 | 99.3 | A | 11.9 | 0.1 | 21 50 29 | N 58%, Pb 24% |
| 101.1 | 99.0 | A | 7.11 | 0.1 | 49 8 43 | N 54%, Pb 27% |
| 102.0 | 98.0 | A | 359 | 2.9 | 0 100 0 | Se 68%, Pb 31% |
| 107.0 | 93.5 | A | 5.65 | 0.0 | 0 3 97 | Pb 40%, Yb 35%, Se 22% |
| 123.4 | 81.1 | A | 0.853 | 0.0 | 0 0 100 | Yb 71% |
| 144.3 | 69.3 | A | 0.151 | 0.0 | 100 0 0 | Yb 99% |
| 147.4 | 67.8 | A | 3.86 | 0.0 | 2 0 98 | Yb 55%, Se 44% |
| 147.5 | 67.8 | A | 18.9 | 0.1 | 100 0 0 | Yb 98% |
| 150.7 | 66.3 | A | 1.68 | 0.0 | 0 8 92 | Se 51%, Yb 48% |
| 163.1 | 61.3 | A | 24.5 | 0.2 | 0 100 0 | Yb 98% |
| 168.9 | 59.2 | A | 1.11 | 0.0 | 0 100 0 | Yb 99% |
| 183.1 | 54.6 | A | 5.38 | 0.0 | 0 0 100 | Se 74%, Yb 24% |
| 303.7 | 32.9 | A | 2440 | 19.4 | 0 100 0 | N 94%; stretches Yb–N |
| 323.9 | 30.9 | A | 2045 | 16.3 | 0 100 0 | N 96%; stretches Yb–N |
| 374.9 | 26.7 | A | 120 | 1.0 | 100 0 0 | N 95%; stretches Yb–N |
| 381.4 | 26.2 | A | 4024 | 32.0 | 100 0 0 | N 94%; stretches Yb–N |
| 404.7 | 24.7 | A | 19.9 | 0.2 | 1 9 91 | N 98%; stretches Yb–N |
| 413.7 | 24.2 | A | 64.4 | 0.5 | 0 100 0 | N 99%; stretches Yb–N |
| 417.8 | 23.9 | A | 6.91 | 0.1 | 100 0 0 | N 100%; stretches Yb–N |
| 429.0 | 23.3 | A | 136 | 1.1 | 0 100 0 | N 100%; stretches Yb–N |
| 439.7 | 22.7 | A | 16.8 | 0.1 | 0 4 96 | N 98%; stretches Pb–N |
| 453.8 | 22.0 | A | 93.8 | 0.7 | 100 0 0 | N 98%; stretches Yb–N |
| 493.8 | 20.3 | A | 337 | 2.7 | 0 0 100 | N 95%; stretches Pb–N and Yb–N |
| 524.5 | 19.1 | A | 169 | 1.3 | 0 0 100 | N 95%; stretches Pb–N and Yb–N |
| 2397.5 | 4.2 | A | 2.85 | 0.0 | 4 0 96 | N 100%; stretches N–N |
| 2401.6 | 4.2 | A | 2.40 | 0.0 | 0 0 100 | N 100%; stretches N–N |
| 2411.4 | 4.1 | A | 0.0104 | 0.0 | 0 0 100 | N 100%; stretches N–N |
| 2412.5 | 4.1 | A | 0.0016 | 0.0 | 1 15 83 | N 100%; stretches N–N |

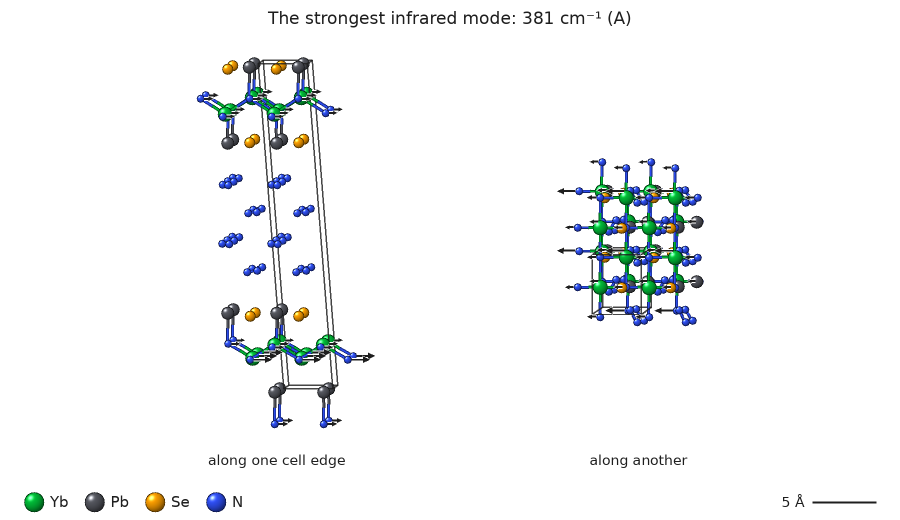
The strongest infrared mode of polymorph S34 of Yb4Pb3Se3N12, at 381 cm⁻¹ (A). Its kinetic energy and motion: N 94%; stretches Yb–N. The arrows give the atoms' displacements, much enlarged and seen along two edges of the cell. Those under 15% of the largest are left out.

### The spectrum

A line's oscillator tensor is S(αβ) = 4π(e²/4πε₀) p(α) p(β)/V, with e²/4πε₀ = 14.400 eV Å and V = 466.75 Å³, times 521.47² to put it in cm⁻². With ε∞, from the permittivity's run, in the last row:

| cm⁻¹ | S xx | yy | zz | yz | xz | xy |
| --- | --- | --- | --- | --- | --- | --- |
| 11.2 | 428 | 0 | 1 | 0 | 19 | -6 |
| 12.9 | 0 | 232 | 0 | 6 | 0 | -5 |
| 18.6 | 20 | 29 | 0 | 2 | 2 | 24 |
| 21.0 | 1 | 3 | 0 | 0 | 0 | 1 |
| 27.0 | 34 | 717 | 0 | 16 | 3 | 156 |
| 31.0 | 200 | 114 | 0 | -5 | 7 | -151 |
| 32.9 | 2 | 129 | 11 | 38 | 5 | 17 |
| 35.7 | 83 | 0 | 0 | 0 | 3 | 5 |
| 40.0 | 0 | 61 | 22 | -36 | -1 | 1 |
| 42.1 | 381 | 617 | 2 | -33 | 26 | -485 |
| 43.8 | 660 | 141 | 1 | 11 | 23 | 305 |
| 46.4 | 168 | 172 | 0 | 8 | 8 | 170 |
| 48.4 | 29 | 56 | 9 | -22 | -16 | 40 |
| 48.9 | 3327 | 1 | 8 | 3 | 164 | 67 |
| 50.7 | 0 | 16291 | 3 | 223 | 0 | 1 |
| 52.4 | 1 | 57688 | 7 | 648 | 2 | 177 |
| 62.0 | 0 | 7101 | 4 | -178 | -1 | 43 |
| 62.6 | 28 | 25938 | 17 | 656 | 22 | 860 |
| 63.1 | 33 | 27709 | 2 | 258 | -9 | -956 |
| 65.3 | 126 | 273 | 2 | 24 | 16 | 186 |
| 67.1 | 4 | 33 | 19 | -25 | -9 | 12 |
| 70.2 | 2 | 226 | 0 | -7 | -1 | 23 |
| 70.9 | 6 | 421 | 0 | 13 | -2 | -52 |
| 76.4 | 0 | 12315 | 41 | -712 | 1 | -20 |
| 77.1 | 2 | 5083 | 129 | 808 | -17 | -106 |
| 79.6 | 0 | 0 | 21 | 0 | 3 | 0 |
| 84.1 | 119 | 25 | 0 | 1 | 3 | 54 |
| 87.3 | 2458 | 52 | 10 | -23 | 158 | -358 |
| 92.0 | 29747 | 0 | 67 | -4 | 1415 | -83 |
| 93.2 | 2057 | 9 | 5 | 7 | 104 | 135 |
| 95.5 | 4345 | 75 | 6 | 21 | -157 | -572 |
| 97.6 | 46632 | 3 | 289 | 29 | 3668 | 372 |
| 97.9 | 20685 | 0 | 13 | 2 | -528 | -59 |
| 98.7 | 19681 | 0 | 66 | -2 | 1139 | -36 |
| 99.7 | 0 | 410 | 418 | 414 | 6 | 6 |
| 100.7 | 270 | 645 | 367 | 486 | 315 | 418 |
| 101.1 | 375 | 65 | 329 | 146 | -351 | -156 |
| 102.0 | 1 | 38810 | 2 | -244 | 1 | -142 |
| 107.0 | 2 | 18 | 591 | -103 | -35 | 6 |
| 123.4 | 0 | 0 | 92 | 1 | -3 | 0 |
| 144.3 | 16 | 0 | 0 | 0 | 1 | 0 |
| 147.4 | 9 | 1 | 407 | 18 | -61 | -3 |
| 147.5 | 2030 | 0 | 10 | 0 | 143 | 0 |
| 150.7 | 0 | 15 | 167 | 49 | -9 | -3 |
| 163.1 | 0 | 2649 | 3 | 90 | 0 | -4 |
| 168.9 | 0 | 119 | 0 | -5 | 0 | 1 |
| 183.1 | 1 | 0 | 581 | 3 | -29 | 0 |
| 303.7 | 0 | 263754 | 105 | 5272 | -1 | -57 |
| 323.9 | 0 | 221173 | 13 | 1699 | -1 | -105 |
| 374.9 | 12972 | 0 | 27 | 1 | 593 | 16 |
| 381.4 | 434164 | 0 | 939 | -8 | 20195 | -181 |
| 404.7 | 14 | 188 | 1948 | -605 | -165 | 51 |
| 413.7 | 1 | 6963 | 0 | 33 | 0 | 74 |
| 417.8 | 745 | 0 | 2 | -1 | 36 | -18 |
| 429.0 | 1 | 14679 | 1 | -100 | 1 | -122 |
| 439.7 | 4 | 72 | 1743 | 355 | -85 | -17 |
| 453.8 | 10120 | 0 | 19 | 1 | 442 | 14 |
| 493.8 | 79 | 10 | 36325 | 601 | -1694 | -28 |
| 524.5 | 40 | 23 | 18213 | -650 | -851 | 30 |
| 2397.5 | 13 | 0 | 295 | -9 | -62 | 2 |
| 2401.6 | 0 | 0 | 259 | 3 | -8 | 0 |
| 2411.4 | 0 | 0 | 1 | 0 | 0 | 0 |
| 2412.5 | 0 | 0 | 0 | 0 | 0 | 0 |
| ε∞ | 7.252 | 8.238 | 2.901 | 0.068 | 0.192 | -0.006 |

Each line is a damped oscillator, which adds S/(ω₀² − ω² − iγω) to ε∞. A harmonic calculation gives no γ, so for drawing and tabulating the curves it is set to 3 cm⁻¹ plus 2% of ω₀, which is a setting and not a result. The peaks' heights rest on that, and their areas don't. With the complex index N = √ε, the reflectivity at normal incidence is |(N − 1)/(N + 1)|² and the absorption coefficient is 4πω Im N, with ω in cm⁻¹. Where a line is strong enough for its longitudinal frequency to lie well above it compared with the damping, the real part of the permittivity along its polarisation is negative over much of the range between the two, so light of that polarisation is strongly reflected there (a reststrahlen band), with a peak reflectivity that depends on the assumed damping. The permittivity has off-diagonal entries, which mix the polarisations, so these curves from its diagonal are approximate.

| cm⁻¹ | ε xx (real, imaginary) | ε yy (real, imaginary) | ε zz (real, imaginary) | Reflectivity along x, y, z (%) | Mean absorption (cm⁻¹) |
| --- | --- | --- | --- | --- | --- |
| 40 | 33.57, 3.43 | 115.41, 14.56 | 3.53, 0.17 | 49.9 69.0 9.4 | 170 |
| 80 | 54.71, 7.13 | -43.54, 21.64 | 3.53, 0.30 | 58.2 87.9 9.4 | 2463 |
| 120 | -13.92, 2.95 | -9.77, 2.26 | 2.77, 0.15 | 90.2 87.8 6.3 | 3490 |
| 160 | 2.59, 0.56 | 6.80, 1.81 | 2.93, 0.06 | 6.0 20.9 6.9 | 359 |
| 200 | 7.20, 0.23 | 11.02, 0.44 | 2.99, 0.03 | 20.9 28.9 7.1 | 97.7 |
| 240 | 9.65, 0.22 | 16.85, 0.78 | 3.13, 0.01 | 26.3 37.0 7.7 | 134 |
| 280 | 12.08, 0.34 | 32.42, 4.26 | 3.21, 0.01 | 30.6 49.4 8.1 | 499 |
| 320 | 16.28, 0.85 | 18.21, 50.53 | 3.29, 0.02 | 36.4 64.0 8.3 | 5796 |
| 360 | 33.24, 6.64 | -8.71, 1.88 | 3.45, 0.04 | 50.1 88.0 9.0 | 5356 |
| 400 | -21.49, 8.22 | 0.23, 0.85 | 3.67, 0.32 | 86.5 11.6 10.0 | 8999 |
| 440 | -1.99, 1.21 | 0.60, 0.94 | 3.71, 0.44 | 60.4 6.6 10.2 | 3857 |
| 480 | 1.01, 0.42 | 3.26, 0.18 | 5.42, 1.09 | 1.0 8.3 16.5 | 978 |
| 520 | 3.01, 0.18 | 4.44, 0.10 | 2.75, 2.11 | 7.3 12.7 11.8 | 1473 |
| 560 | 4.06, 0.10 | 5.18, 0.07 | 1.88, 0.14 | 11.3 15.2 2.5 | 219 |
| 600 | 4.72, 0.07 | 5.71, 0.05 | 2.34, 0.04 | 13.7 16.8 4.4 | 99.4 |
| 640 | 5.17, 0.05 | 6.10, 0.04 | 2.52, 0.02 | 15.1 17.9 5.1 | 65.1 |
| 680 | 5.50, 0.04 | 6.40, 0.03 | 2.61, 0.01 | 16.2 18.8 5.6 | 47.9 |
| 720 | 5.76, 0.03 | 6.63, 0.02 | 2.67, 0.01 | 16.9 19.4 5.8 | 37.5 |
| 760 | 5.95, 0.02 | 6.83, 0.02 | 2.71, 0.01 | 17.5 19.9 6.0 | 30.4 |
| 800 | 6.11, 0.02 | 6.98, 0.01 | 2.74, 0.00 | 18.0 20.3 6.1 | 25.4 |
| 840 | 6.24, 0.01 | 7.12, 0.01 | 2.77, 0.00 | 18.3 20.7 6.2 | 21.6 |
| 880 | 6.35, 0.01 | 7.23, 0.01 | 2.78, 0.00 | 18.6 21.0 6.3 | 18.7 |
| 920 | 6.44, 0.01 | 7.32, 0.01 | 2.80, 0.00 | 18.9 21.2 6.3 | 16.4 |
| 960 | 6.51, 0.01 | 7.40, 0.01 | 2.81, 0.00 | 19.1 21.4 6.4 | 14.5 |
| 1000 | 6.58, 0.01 | 7.47, 0.01 | 2.82, 0.00 | 19.3 21.6 6.4 | 12.9 |
| 1040 | 6.64, 0.01 | 7.54, 0.01 | 2.83, 0.00 | 19.4 21.7 6.5 | 11.6 |
| 1080 | 6.69, 0.01 | 7.59, 0.01 | 2.83, 0.00 | 19.6 21.8 6.5 | 10.5 |
| 1120 | 6.73, 0.00 | 7.64, 0.00 | 2.84, 0.00 | 19.7 22.0 6.5 | 9.60 |
| 1160 | 6.77, 0.00 | 7.68, 0.00 | 2.84, 0.00 | 19.8 22.1 6.5 | 8.78 |
| 1200 | 6.80, 0.00 | 7.72, 0.00 | 2.85, 0.00 | 19.9 22.2 6.6 | 8.07 |
| 1240 | 6.83, 0.00 | 7.76, 0.00 | 2.85, 0.00 | 19.9 22.2 6.6 | 7.45 |
| 1280 | 6.86, 0.00 | 7.79, 0.00 | 2.86, 0.00 | 20.0 22.3 6.6 | 6.90 |
| 1320 | 6.89, 0.00 | 7.82, 0.00 | 2.86, 0.00 | 20.1 22.4 6.6 | 6.41 |
| 1360 | 6.91, 0.00 | 7.84, 0.00 | 2.86, 0.00 | 20.1 22.4 6.6 | 5.97 |
| 1400 | 6.93, 0.00 | 7.86, 0.00 | 2.86, 0.00 | 20.2 22.5 6.6 | 5.58 |
| 1440 | 6.95, 0.00 | 7.89, 0.00 | 2.87, 0.00 | 20.2 22.5 6.6 | 5.23 |
| 1480 | 6.97, 0.00 | 7.90, 0.00 | 2.87, 0.00 | 20.3 22.6 6.6 | 4.91 |
| 1520 | 6.98, 0.00 | 7.92, 0.00 | 2.87, 0.00 | 20.3 22.6 6.6 | 4.62 |
| 1560 | 7.00, 0.00 | 7.94, 0.00 | 2.87, 0.00 | 20.4 22.7 6.6 | 4.36 |
| 1600 | 7.01, 0.00 | 7.95, 0.00 | 2.87, 0.00 | 20.4 22.7 6.7 | 4.12 |
| 1640 | 7.02, 0.00 | 7.97, 0.00 | 2.88, 0.00 | 20.4 22.7 6.7 | 3.90 |
| 1680 | 7.03, 0.00 | 7.98, 0.00 | 2.88, 0.00 | 20.5 22.8 6.7 | 3.70 |
| 1720 | 7.04, 0.00 | 7.99, 0.00 | 2.88, 0.00 | 20.5 22.8 6.7 | 3.51 |
| 1760 | 7.05, 0.00 | 8.00, 0.00 | 2.88, 0.00 | 20.5 22.8 6.7 | 3.34 |
| 1800 | 7.06, 0.00 | 8.02, 0.00 | 2.88, 0.00 | 20.5 22.8 6.7 | 3.19 |
| 1840 | 7.07, 0.00 | 8.03, 0.00 | 2.88, 0.00 | 20.6 22.9 6.7 | 3.04 |
| 1880 | 7.08, 0.00 | 8.03, 0.00 | 2.88, 0.00 | 20.6 22.9 6.7 | 2.91 |
| 1920 | 7.09, 0.00 | 8.04, 0.00 | 2.88, 0.00 | 20.6 22.9 6.7 | 2.78 |
| 1960 | 7.09, 0.00 | 8.05, 0.00 | 2.88, 0.00 | 20.6 22.9 6.7 | 2.67 |
| 2000 | 7.10, 0.00 | 8.06, 0.00 | 2.88, 0.00 | 20.6 22.9 6.7 | 2.57 |
| 2040 | 7.11, 0.00 | 8.07, 0.00 | 2.89, 0.00 | 20.6 23.0 6.7 | 2.47 |
| 2080 | 7.11, 0.00 | 8.07, 0.00 | 2.89, 0.00 | 20.7 23.0 6.7 | 2.39 |
| 2120 | 7.12, 0.00 | 8.08, 0.00 | 2.89, 0.00 | 20.7 23.0 6.7 | 2.32 |
| 2160 | 7.12, 0.00 | 8.08, 0.00 | 2.89, 0.00 | 20.7 23.0 6.7 | 2.28 |
| 2200 | 7.13, 0.00 | 8.09, 0.00 | 2.89, 0.00 | 20.7 23.0 6.7 | 2.26 |
| 2240 | 7.13, 0.00 | 8.10, 0.00 | 2.89, 0.00 | 20.7 23.0 6.7 | 2.30 |
| 2280 | 7.14, 0.00 | 8.10, 0.00 | 2.89, 0.00 | 20.7 23.0 6.7 | 2.47 |
| 2320 | 7.14, 0.00 | 8.11, 0.00 | 2.89, 0.00 | 20.7 23.1 6.7 | 3.07 |
| 2360 | 7.14, 0.00 | 8.11, 0.00 | 2.89, 0.00 | 20.7 23.1 6.7 | 5.76 |
| 2400 | 7.15, 0.00 | 8.11, 0.00 | 2.89, 0.00 | 20.8 23.1 6.7 | 15.2 |
| 2440 | 7.15, 0.00 | 8.12, 0.00 | 2.89, 0.00 | 20.8 23.1 6.7 | 5.58 |
| 2480 | 7.15, 0.00 | 8.12, 0.00 | 2.89, 0.00 | 20.8 23.1 6.7 | 2.88 |
| 2520 | 7.16, 0.00 | 8.13, 0.00 | 2.89, 0.00 | 20.8 23.1 6.7 | 2.16 |
| 2560 | 7.16, 0.00 | 8.13, 0.00 | 2.89, 0.00 | 20.8 23.1 6.7 | 1.85 |
| 2600 | 7.16, 0.00 | 8.13, 0.00 | 2.89, 0.00 | 20.8 23.1 6.7 | 1.68 |
| 2640 | 7.17, 0.00 | 8.14, 0.00 | 2.89, 0.00 | 20.8 23.1 6.7 | 1.57 |
| 2680 | 7.17, 0.00 | 8.14, 0.00 | 2.89, 0.00 | 20.8 23.1 6.7 | 1.48 |
| 2720 | 7.17, 0.00 | 8.14, 0.00 | 2.89, 0.00 | 20.8 23.1 6.7 | 1.41 |
| 2760 | 7.17, 0.00 | 8.14, 0.00 | 2.89, 0.00 | 20.8 23.1 6.7 | 1.36 |
| 2800 | 7.18, 0.00 | 8.15, 0.00 | 2.89, 0.00 | 20.8 23.1 6.7 | 1.30 |

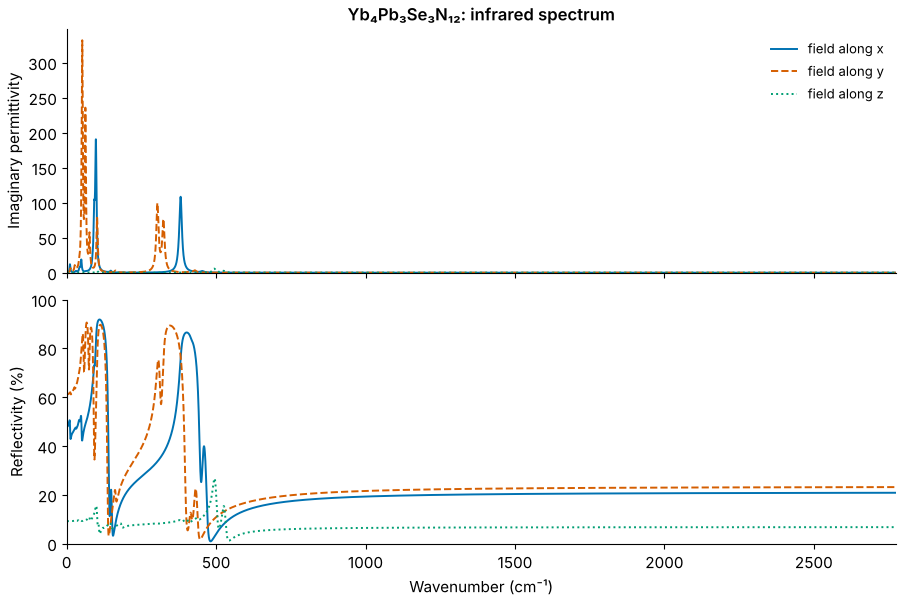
The imaginary permittivity (top) and the reflectivity at normal incidence (bottom) of polymorph S34 of Yb4Pb3Se3N12, for light polarised along each Cartesian axis. Each line has an assumed width of 3 cm⁻¹ plus 2% of its frequency.

Without damping, the widest bands of negative permittivity are 98–141 cm⁻¹ along x; 324–398 cm⁻¹ along y; 494–503 cm⁻¹ along z.

### Error bars

The whole strength is 12584 ± 35 km/mol per formula unit. Worked out again, it changes by 34.9 with the field's response from the other k-mesh.

The error bars are numerical, and rounded up. They leave out the functional's own error, which is usually the larger, and all effects of temperature.

### Limits

Widths are assumed. Overtones, combinations, free carriers and the shifts that a powder's grains cause are left out.

## Phonon polaritons: polymorph S34 of Yb4Pb3Se3N12

The modes are from r²SCAN+rVV10 with a Hubbard U of 4.24 eV on Yb, and the response to a field from HSE06, in our DFT code. The log of the vibrations tells of the spins and the U.

Light and a polar vibration of the same frequency mix into a phonon polariton. Its wave vector is k = 2πν√ε(ν), where ε(ν) is ε∞ plus each mode's S/(ν₀² − ν²). The strengths S follow from the Born charges and the modes, and are printed in the log of the infrared spectrum.

With ε∞ of 7.252, 8.238 and 2.901 along x, y and z, and without damping, these give the following. A dash marks a negative permittivity, at which no wave travels. Only the diagonal is used, which is approximate in a crystal of this low symmetry.

| cm⁻¹ | ε xx | ε yy | ε zz | k/2π along x, y, z's fields (cm⁻¹) |
| --- | --- | --- | --- | --- |
| 40.4 | 36.08 | 119.83 | 2.80 | 243 442 68 |
| 80.4 | 57.13 | -49.97 | 3.30 | 608 – 146 |
| 120.4 | -13.79 | -9.65 | 2.83 | – – 203 |
| 160.4 | 2.62 | 8.53 | 2.93 | 260 468 275 |
| 200.4 | 7.22 | 11.08 | 2.99 | 539 667 347 |
| 240.4 | 9.68 | 16.97 | 3.13 | 748 990 425 |
| 280.4 | 12.12 | 33.52 | 3.21 | 976 1623 503 |
| 320.4 | 16.42 | 80.28 | 3.29 | 1298 2871 581 |
| 360.4 | 35.42 | -8.76 | 3.46 | 2145 – 670 |
| 400.4 | -23.20 | 0.41 | 4.02 | – 258 803 |
| 440.4 | -1.86 | 0.21 | 1.09 | – 204 459 |
| 480.4 | 1.00 | 3.26 | 5.98 | 481 868 1175 |
| 520.4 | 3.02 | 4.44 | 5.71 | 904 1097 1244 |
| 560.4 | 4.06 | 5.19 | 1.87 | 1129 1276 766 |
| 600.4 | 4.72 | 5.71 | 2.34 | 1305 1435 919 |
| 640.4 | 5.18 | 6.10 | 2.52 | 1457 1582 1016 |
| 680.4 | 5.51 | 6.40 | 2.61 | 1597 1721 1100 |
| 720.4 | 5.76 | 6.64 | 2.67 | 1729 1856 1178 |
| 760.4 | 5.95 | 6.83 | 2.71 | 1855 1987 1253 |
| 800.4 | 6.11 | 6.98 | 2.74 | 1979 2115 1326 |
| 840.4 | 6.24 | 7.12 | 2.77 | 2099 2242 1398 |
| 880.4 | 6.35 | 7.23 | 2.78 | 2218 2367 1469 |
| 920.4 | 6.44 | 7.32 | 2.80 | 2335 2491 1540 |
| 960.4 | 6.51 | 7.40 | 2.81 | 2451 2613 1610 |
| 1000.4 | 6.58 | 7.48 | 2.82 | 2566 2735 1680 |
| 1040.4 | 6.64 | 7.54 | 2.83 | 2680 2856 1749 |
| 1080.4 | 6.69 | 7.59 | 2.83 | 2794 2977 1819 |
| 1120.4 | 6.73 | 7.64 | 2.84 | 2907 3097 1888 |
| 1160.4 | 6.77 | 7.68 | 2.84 | 3019 3216 1957 |
| 1200.4 | 6.80 | 7.72 | 2.85 | 3131 3336 2026 |
| 1240.4 | 6.84 | 7.76 | 2.85 | 3243 3455 2095 |
| 1280.4 | 6.86 | 7.79 | 2.86 | 3354 3573 2164 |
| 1320.4 | 6.89 | 7.82 | 2.86 | 3465 3691 2233 |
| 1360.4 | 6.91 | 7.84 | 2.86 | 3576 3809 2302 |
| 1400.4 | 6.93 | 7.86 | 2.86 | 3687 3927 2370 |
| 1440.4 | 6.95 | 7.89 | 2.87 | 3797 4045 2439 |
| 1480.4 | 6.97 | 7.91 | 2.87 | 3907 4162 2508 |
| 1520.4 | 6.98 | 7.92 | 2.87 | 4017 4280 2576 |
| 1560.4 | 7.00 | 7.94 | 2.87 | 4127 4397 2645 |
| 1600.4 | 7.01 | 7.95 | 2.87 | 4237 4514 2713 |
| 1640.4 | 7.02 | 7.97 | 2.88 | 4347 4631 2782 |
| 1680.4 | 7.03 | 7.98 | 2.88 | 4456 4747 2850 |
| 1720.4 | 7.04 | 7.99 | 2.88 | 4566 4864 2919 |
| 1760.4 | 7.05 | 8.01 | 2.88 | 4675 4981 2987 |
| 1800.4 | 7.06 | 8.02 | 2.88 | 4785 5097 3056 |
| 1840.4 | 7.07 | 8.03 | 2.88 | 4894 5214 3124 |
| 1880.4 | 7.08 | 8.03 | 2.88 | 5003 5330 3193 |
| 1920.4 | 7.09 | 8.04 | 2.88 | 5112 5446 3261 |
| 1960.4 | 7.09 | 8.05 | 2.88 | 5221 5563 3329 |
| 2000.4 | 7.10 | 8.06 | 2.88 | 5330 5679 3398 |
| 2040.4 | 7.11 | 8.07 | 2.89 | 5439 5795 3466 |
| 2080.4 | 7.11 | 8.07 | 2.89 | 5548 5911 3534 |
| 2120.4 | 7.12 | 8.08 | 2.89 | 5657 6027 3603 |
| 2160.4 | 7.12 | 8.08 | 2.89 | 5765 6143 3671 |
| 2200.4 | 7.13 | 8.09 | 2.89 | 5874 6259 3740 |
| 2240.4 | 7.13 | 8.10 | 2.89 | 5983 6375 3808 |
| 2280.4 | 7.14 | 8.10 | 2.89 | 6091 6490 3876 |
| 2320.4 | 7.14 | 8.11 | 2.89 | 6200 6606 3945 |
| 2360.4 | 7.14 | 8.11 | 2.89 | 6309 6722 4014 |
| 2400.4 | 7.15 | 8.11 | 2.91 | 6417 6838 4096 |
| 2440.4 | 7.15 | 8.12 | 2.89 | 6526 6953 4147 |
| 2480.4 | 7.15 | 8.12 | 2.89 | 6634 7069 4216 |
| 2520.4 | 7.16 | 8.13 | 2.89 | 6743 7185 4285 |
| 2560.4 | 7.16 | 8.13 | 2.89 | 6851 7300 4353 |
| 2600.4 | 7.16 | 8.13 | 2.89 | 6960 7416 4422 |
| 2640.4 | 7.17 | 8.14 | 2.89 | 7068 7531 4490 |
| 2680.4 | 7.17 | 8.14 | 2.89 | 7176 7647 4558 |
| 2720.4 | 7.17 | 8.14 | 2.89 | 7285 7762 4626 |
| 2760.4 | 7.17 | 8.14 | 2.89 | 7393 7878 4695 |
| 2800.4 | 7.18 | 8.15 | 2.89 | 7501 7993 4763 |
| 2840.4 | 7.18 | 8.15 | 2.89 | 7610 8109 4831 |
| 2880.4 | 7.18 | 8.15 | 2.89 | 7718 8224 4899 |
| 2920.4 | 7.18 | 8.15 | 2.89 | 7826 8340 4968 |
| 2960.4 | 7.18 | 8.16 | 2.89 | 7934 8455 5036 |
| 3000.4 | 7.19 | 8.16 | 2.89 | 8043 8570 5104 |

Where some of the whole tensor's principal values are negative and others positive the crystal is hyperbolic, and guides light on cones. These are the ranges over which the number of negative values stays the same, leaving out those narrower than 3 cm⁻¹:

| From (cm⁻¹) | To (cm⁻¹) | Signs |
| --- | --- | --- |
| 53 | 57 | one principal value negative |
| 63 | 74 | one principal value negative |
| 77 | 91 | one principal value negative |
| 98 | 101 | one principal value negative |
| 103 | 107 | two negative |
| 109 | 137 | two negative |
| 138 | 141 | one principal value negative |
| 304 | 314 | one principal value negative |
| 324 | 381 | one principal value negative |
| 381 | 398 | two negative |
| 399 | 405 | one principal value negative |
| 406 | 414 | one principal value negative |
| 414 | 417 | two negative |
| 418 | 429 | one principal value negative |
| 429 | 438 | two negative |
| 441 | 447 | one principal value negative |
| 454 | 470 | one principal value negative |
| 494 | 504 | one principal value negative |
| 525 | 533 | one principal value negative |

A flat face binds a surface polariton near where ε rises through −1, and a small sphere resonates where it rises through −2. Taking each axis as if it were isotropic, and leaving out crossings that lie within 1 cm⁻¹ of a mode with strength along that axis:

| Axis | ε = −1 (cm⁻¹) | ε = −2 (cm⁻¹) |
| --- | --- | --- |
| x | 50, 139, 151, 444, 463 | 50, 137, 150, 460 |
| y | 58, 74, 91, 135, 164, 314, 392, 417, 436 | 58, 74, 91, 132, 314, 386, 416, 434 |
| z | 502, 531 | 500, 529 |

With a break of under 0.5 cm⁻¹ taken as none, the widest band in which ε is under −1 is 381.4–443.9 cm⁻¹ along x, 323.9–392.2 cm⁻¹ along y and 493.8–501.8 cm⁻¹ along z. Such a band can end within 1 cm⁻¹ of a mode, and so at a crossing that the table leaves out.

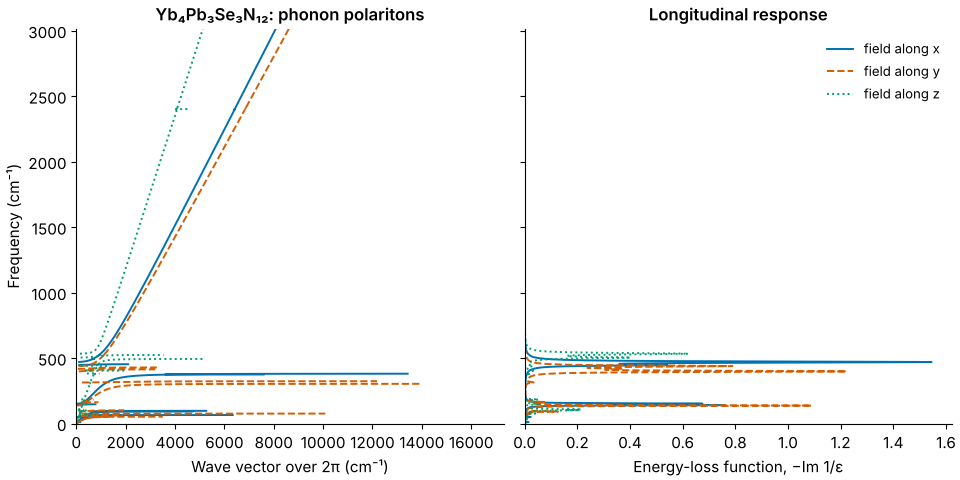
Left: the dispersion of light in polymorph S34 of Yb4Pb3Se3N12, without damping, for a field along each Cartesian axis. No wave travels where a curve is missing. Right: the energy-loss function with the assumed widths, which peaks at the longitudinal frequencies.

The widest ranges over which it is hyperbolic without a break, on a grid with steps of 0.50 cm⁻¹, are 324–447, 109–141 and 454–470 cm⁻¹.

## Isotope shifts of the vibrations: polymorph S34 of Yb4Pb3Se3N12

The modes are from r²SCAN+rVV10 with a Hubbard U of 4.24 eV on Yb, in our DFT code. The log of the vibrations tells of the spins and the U.

Changing an isotope changes the masses and leaves the force constants alone, so the shifts show which atoms each line belongs to. The dynamical matrix was built again from the force constants that were calculated for the vibrations at Γ, with each of the elements below in turn given another mass, and modes were paired by the overlap of their eigenvectors. A star marks a pair whose squared overlap is under 0.7, where the new mass mixes neighbouring modes and the shift means little. The masses are physical constants.

| Element | Usual mass (amu) | Substituted mass (amu) |
| --- | --- | --- |
| N | 14.007 | 15.000 |
| Se | 78.971 | 81.917 |

| cm⁻¹ | Symmetry | N's share (%), and shift with ¹⁵N (cm⁻¹) | Se's share (%), and shift with ⁸²Se (cm⁻¹) |
| --- | --- | --- | --- |
| 11.2 | A | 7, -0.03 | 13, -0.03 |
| 12.9 | A | 94, -0.41 | 1, 0.00 |
| 18.6 | A | 93, -0.58 | 1, 0.00 |
| 21.0 | A | 10, -0.07 | 13, -0.05 |
| 27.0 | A | 94, -0.85 | 1, 0.00 |
| 31.0 | A | 94, -0.99 | 1, 0.00 |
| 32.9 | A | 94, -1.04 | 1, 0.00 |
| 35.7 | A | 1, -0.02 | 6, -0.04 |
| 40.0 | A | 11, -0.16 | 14, -0.10 |
| 42.1 | A | 76, -1.21 | 2, -0.01 |
| 43.8 | A | 27, -0.33 | 1, -0.01 |
| 46.4 | A | 95, -1.44 | 0, 0.00 |
| 48.4 | A | 99, -1.62 | 0, 0.00 |
| 48.9 | A | 2, -0.04 | 0, 0.00 |
| 50.7 | A | 2, -0.04 | 16, -0.16 |
| 52.4 | A | 5, -0.09 | 71, -0.68 |
| 62.0 | A | 82, -1.89 | 10, -0.28* |
| 62.6 | A | 67, -1.87 | 22, -0.29* |
| 63.1 | A | 44, -0.32* | 37, -0.23 |
| 65.3 | A | 99, -2.14 | 0, 0.00 |
| 67.1 | A | 100, -2.25 | 0, 0.00 |
| 70.2 | A | 5, 0.00 | 15, -0.19 |
| 70.9 | A | 96, -2.40 | 1, -0.01 |
| 76.4 | A | 5, -0.24 | 20, -0.30 |
| 77.1 | A | 11, -0.31 | 12, -0.16 |
| 79.6 | A | 100, -2.66 | 0, 0.00 |
| 84.1 | A | 86, -2.30 | 0, 0.00 |
| 87.3 | A | 96, -2.84 | 2, -0.05 |
| 92.0 | A | 15, -0.58* | 73, -1.28 |
| 93.2 | A | 88, -3.13 | 7, -0.08 |
| 95.5 | A | 90, -2.53 | 7, -0.14 |
| 97.6 | A | 29, 0.40* | 59, -1.35 |
| 97.9 | A | 59, -3.09* | 28, -0.12 |
| 98.7 | A | 2, 0.01 | 89, -1.65 |
| 99.7 | A | 10, -0.25 | 40, -0.73 |
| 100.7 | A | 58, -3.58* | 8, -0.22 |
| 101.1 | A | 54, -0.45* | 9, -0.12 |
| 102.0 | A | 1, -0.02 | 68, -1.21 |
| 107.0 | A | 2, -0.07 | 22, -0.44 |
| 123.4 | A | 2, -0.09 | 14, -0.31 |
| 144.3 | A | 0, -0.02 | 1, -0.02 |
| 147.4 | A | 1, -0.04 | 44, -1.17 |
| 147.5 | A | 1, -0.06 | 0, 0.00 |
| 150.7 | A | 1, -0.04 | 51, -1.36 |
| 163.1 | A | 1, -0.07 | 0, -0.01 |
| 168.9 | A | 0, -0.01 | 0, -0.01 |
| 183.1 | A | 1, -0.04 | 74, -2.43 |
| 303.7 | A | 94, -9.63 | 0, -0.02 |
| 323.9 | A | 96, -10.43 | 1, -0.05 |
| 374.9 | A | 95, -11.95 | 1, -0.04 |
| 381.4 | A | 94, -12.12 | 0, -0.03 |
| 404.7 | A | 98, -13.41 | 0, -0.03 |
| 413.7 | A | 99, -13.86 | 0, -0.03 |
| 417.8 | A | 100, -14.00 | 0, 0.00 |
| 429.0 | A | 100, -14.38 | 0, -0.01 |
| 439.7 | A | 98, -14.57 | 1, -0.04 |
| 453.8 | A | 98, -15.02 | 0, 0.00 |
| 493.8 | A | 95, -15.70 | 0, 0.00 |
| 524.5 | A | 95, -16.82 | 0, 0.00 |
| 2397.5 | A | 100, -80.73 | 0, 0.00 |
| 2401.6 | A | 100, -80.86 | 0, 0.00 |
| 2411.4 | A | 100, -81.19 | 0, 0.00 |
| 2412.5 | A | 100, -81.23 | 0, 0.00 |

For a small change of mass, or a mode that the element dominates, and unless the mode mixes with a near one of its own symmetry, a shift is close to ω[√(1 − s(1 − m/m′)) − 1], where m and m′ are the two masses and s is the element's share of the kinetic energy. That is exact for a diatomic molecule, and for any mode to first order in the change of mass. For the mode at 2413 cm⁻¹ (A) with ¹⁵N that is 2412.5 × [√(1 − 1.000 × 0.0662) − 1] = -81.23 cm⁻¹, against -81.23 from the whole matrix. The shifts are harmonic, and leave out the change of volume and the disorder of a mixture of isotopes.

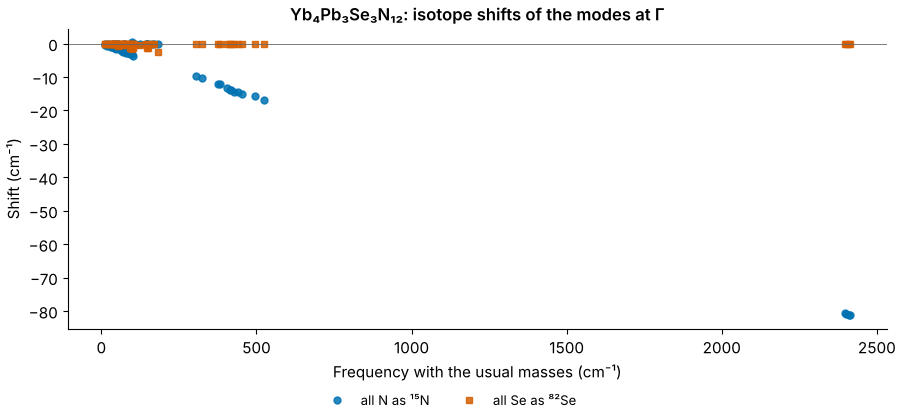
How far each real mode at Γ of polymorph S34 of Yb4Pb3Se3N12 moves when all atoms of one element are given another isotope's mass.

## The vibrations under pressure: polymorph S34 of Yb4Pb3Se3N12

The modes are from r²SCAN+rVV10 with a Hubbard U of 4.24 eV on Yb, in our DFT code. The log of the vibrations tells of the spins and the U.

Pressure shortens bonds and usually raises their frequencies, and a mode that falls instead may point to a coming distortion. The elastic constants and the atoms' shifts under strain, from strained cells, gave the cell and the atoms for a small pressure of each sign. Each of those cells then had its force constants calculated as the relaxed one had, by displacements of 0.015 Å in r²SCAN+rVV10 with a Hubbard U of 4.24 eV on Yb, in our DFT code.

### The squeezed cell

Its vectors, as rows in Å, are:

```
 3.8612  -0.0011   0.1793
-0.0016   4.7003   0.0676
 0.7169  -0.5077  25.4355
```

It returned this stress in GPa, positive in tension:

```
-0.1041   0.0030  -0.0021
 0.0030  -0.0989  -0.0004
-0.0021  -0.0004  -0.1157
```

So its pressure is +0.1034 GPa from the relaxed cell's 0.0029, at a volume -1.20% from it. The largest force left on an atom is 41.4 meV/Å. Its displaced cells returned these forces in eV/Å, with the shifts in Å:

```
at rest
N1 -0.00641 -0.00846 -0.00005
N2 0.02909 0.02908 0.00045
N3 0.00010 0.00021 -0.00014
N4 -0.00015 0.00019 -0.00020
N5 -0.01757 0.02263 0.00014
N6 0.00290 -0.00384 -0.00007
N7 -0.00260 0.00410 0.00020
N8 0.01754 -0.02275 -0.00026
N9 -0.00008 -0.00053 0.00015
N10 -0.00047 0.00000 0.00000
N11 -0.02925 -0.02929 -0.00031
N12 0.00651 0.00864 0.00005
Se1 -0.00008 0.00005 -0.00001
Se2 0.00008 0.00053 0.00035
Se3 -0.00012 -0.00008 0.00030
Yb1 0.00014 0.00022 0.00001
Yb2 0.00005 0.00044 -0.00001
Yb3 0.00036 -0.00024 -0.00006
Yb4 -0.00003 -0.00054 0.00001
Pb1 0.00001 -0.00009 -0.00003
Pb2 0.00004 -0.00015 -0.00085
Pb3 -0.00004 -0.00013 0.00036

N1 moved by 0.01498 0.00000 0.00070
N1 -0.68666 -1.00967 -0.02518
N2 0.02911 0.02907 0.00048
N3 0.00010 0.00021 -0.00013
N4 -0.00015 0.00019 -0.00021
N5 -0.01601 0.02240 0.00032
N6 0.00258 -0.00336 0.00058
N7 -0.00105 0.00366 0.00046
N8 0.01730 -0.02255 -0.00104
N9 -0.00008 -0.00053 0.00014
N10 -0.00047 0.00000 0.00000
N11 -0.02926 -0.02929 -0.00026
N12 0.68422 1.00984 0.02488
Se1 -0.00008 0.00005 -0.00001
Se2 0.00008 0.00053 0.00031
Se3 -0.00012 -0.00008 0.00029
Yb1 0.00014 0.00022 0.00001
Yb2 0.00005 0.00044 -0.00001
Yb3 0.00036 -0.00024 -0.00006
Yb4 -0.00003 -0.00054 0.00002
Pb1 0.00001 -0.00009 -0.00002
Pb2 0.00003 -0.00015 -0.00084
Pb3 -0.00003 -0.00014 0.00027

N1 moved by -0.01498 0.00000 -0.00070
N1 0.67844 1.05098 0.02491
N2 0.02908 0.02909 0.00041
N3 0.00010 0.00020 -0.00016
N4 -0.00015 0.00019 -0.00020
N5 -0.01913 0.02284 -0.00008
N6 0.00323 -0.00428 -0.00071
N7 -0.00416 0.00452 -0.00002
N8 0.01777 -0.02291 0.00051
N9 -0.00008 -0.00053 0.00016
N10 -0.00047 0.00000 0.00001
N11 -0.02924 -0.02929 -0.00036
N12 -0.67576 -1.05084 -0.02461
Se1 -0.00008 0.00005 -0.00002
Se2 0.00008 0.00052 0.00039
Se3 -0.00012 -0.00008 0.00030
Yb1 0.00014 0.00022 0.00001
Yb2 0.00005 0.00044 -0.00001
Yb3 0.00036 -0.00024 -0.00006
Yb4 -0.00003 -0.00054 0.00001
Pb1 0.00001 -0.00009 -0.00003
Pb2 0.00004 -0.00015 -0.00086
Pb3 -0.00004 -0.00013 0.00044

N1 moved by -0.00001 0.01500 0.00022
N1 -0.98283 -1.51786 -0.03583
N2 0.02909 0.02907 0.00050
N3 0.00010 0.00020 -0.00013
N4 -0.00015 0.00019 -0.00021
N5 -0.01713 0.02242 -0.00108
N6 0.00271 -0.00227 -0.00004
N7 -0.00245 0.00367 0.00141
N8 0.01716 -0.02130 -0.00030
N9 -0.00008 -0.00053 0.00014
N10 -0.00047 0.00000 -0.00001
N11 -0.02926 -0.02928 -0.00024
N12 0.98290 1.51565 0.03585
Se1 -0.00008 0.00005 -0.00001
Se2 0.00008 0.00053 0.00031
Se3 -0.00012 -0.00008 0.00029
Yb1 0.00014 0.00022 0.00002
Yb2 0.00005 0.00044 0.00000
Yb3 0.00036 -0.00024 -0.00005
Yb4 -0.00003 -0.00054 0.00001
Pb1 0.00001 -0.00009 -0.00002
Pb2 0.00003 -0.00015 -0.00084
Pb3 -0.00003 -0.00014 0.00025

N1 moved by 0.00001 -0.01500 -0.00022
N1 1.08050 1.61740 0.03900
N2 0.02910 0.02909 0.00040
N3 0.00010 0.00021 -0.00015
N4 -0.00015 0.00019 -0.00020
N5 -0.01797 0.02282 0.00134
N6 0.00306 -0.00537 -0.00011
N7 -0.00273 0.00450 -0.00099
N8 0.01788 -0.02417 -0.00021
N9 -0.00008 -0.00053 0.00016
N10 -0.00047 0.00000 0.00001
N11 -0.02924 -0.02929 -0.00038
N12 -1.08037 -1.61490 -0.03903
Se1 -0.00008 0.00005 -0.00002
Se2 0.00008 0.00053 0.00039
Se3 -0.00012 -0.00008 0.00030
Yb1 0.00014 0.00022 0.00000
Yb2 0.00005 0.00044 -0.00001
Yb3 0.00036 -0.00024 -0.00006
Yb4 -0.00003 -0.00054 0.00001
Pb1 0.00001 -0.00009 -0.00004
Pb2 0.00004 -0.00015 -0.00087
Pb3 -0.00004 -0.00013 0.00046

N1 moved by 0.00042 -0.00030 0.01499
N1 -0.03835 -0.05629 -0.00694
N2 0.02914 0.02911 0.00040
N3 0.00010 0.00021 -0.00014
N4 -0.00015 0.00019 -0.00020
N5 -0.01744 0.02141 0.00195
N6 0.00359 -0.00390 0.00037
N7 -0.00243 0.00528 0.00220
N8 0.01677 -0.02271 0.00011
N9 -0.00008 -0.00053 0.00016
N10 -0.00047 0.00000 0.00000
N11 -0.02931 -0.02935 -0.00037
N12 0.03824 0.05653 0.00256
Se1 -0.00008 0.00005 -0.00002
Se2 0.00008 0.00053 0.00033
Se3 -0.00012 -0.00008 0.00029
Yb1 0.00014 0.00022 0.00001
Yb2 0.00005 0.00044 -0.00001
Yb3 0.00036 -0.00024 -0.00006
Yb4 -0.00003 -0.00054 0.00000
Pb1 0.00001 -0.00009 -0.00003
Pb2 0.00004 -0.00015 -0.00086
Pb3 -0.00004 -0.00012 0.00029

N1 moved by -0.00042 0.00030 -0.01499
N1 0.00862 0.01373 0.00507
N2 0.02905 0.02904 0.00050
N3 0.00010 0.00020 -0.00014
N4 -0.00015 0.00019 -0.00021
N5 -0.01769 0.02389 -0.00173
N6 0.00223 -0.00377 -0.00047
N7 -0.00275 0.00296 -0.00173
N8 0.01832 -0.02276 -0.00066
N9 -0.00008 -0.00053 0.00015
N10 -0.00047 0.00000 0.00000
N11 -0.02920 -0.02923 -0.00024
N12 -0.00837 -0.01373 -0.00070
Se1 -0.00008 0.00005 -0.00001
Se2 0.00008 0.00053 0.00037
Se3 -0.00012 -0.00008 0.00030
Yb1 0.00014 0.00022 0.00001
Yb2 0.00005 0.00044 0.00000
Yb3 0.00036 -0.00024 -0.00006
Yb4 -0.00003 -0.00054 0.00003
Pb1 0.00001 -0.00009 -0.00003
Pb2 0.00003 -0.00015 -0.00085
Pb3 -0.00003 -0.00014 0.00042

N2 moved by 0.01498 0.00000 0.00070
N1 -0.00639 -0.00846 0.00000
N2 -1.04578 -1.11928 -0.01602
N3 0.00012 0.00021 -0.00058
N4 -0.00013 0.00018 -0.00059
N5 -0.01785 0.02321 -0.00062
N6 0.00285 -0.00380 -0.00008
N7 -0.00255 0.00406 0.00019
N8 0.01915 -0.02331 -0.00031
N9 -0.00006 -0.00052 -0.00031
N10 -0.00048 0.00002 0.00060
N11 1.04317 1.11867 0.02072
N12 0.00650 0.00863 0.00011
Se1 0.00027 0.00012 -0.00107
Se2 0.00009 0.00053 0.00014
Se3 -0.00011 -0.00008 0.00007
Yb1 0.00013 0.00020 0.00014
Yb2 0.00004 0.00044 0.00034
Yb3 0.00036 -0.00024 0.00015
Yb4 -0.00005 -0.00054 0.00033
Pb1 0.00000 -0.00010 0.00037
Pb2 0.00080 0.00019 -0.00428
Pb3 -0.00005 -0.00014 0.00071

N2 moved by -0.01498 0.00000 -0.00070
N1 -0.00642 -0.00846 -0.00009
N2 1.05928 1.08632 0.01707
N3 0.00008 0.00020 0.00033
N4 -0.00016 0.00020 0.00020
N5 -0.01729 0.02201 0.00091
N6 0.00296 -0.00389 -0.00006
N7 -0.00266 0.00415 0.00020
N8 0.01593 -0.02215 -0.00018
N9 -0.00010 -0.00053 0.00066
N10 -0.00047 -0.00003 -0.00061
N11 -1.05696 -1.08608 -0.02169
N12 0.00652 0.00865 -0.00001
Se1 -0.00046 -0.00004 0.00103
Se2 0.00007 0.00052 0.00058
Se3 -0.00013 -0.00009 0.00055
Yb1 0.00014 0.00024 -0.00011
Yb2 0.00007 0.00045 -0.00039
Yb3 0.00036 -0.00023 -0.00029
Yb4 -0.00001 -0.00053 -0.00033
Pb1 0.00003 -0.00009 -0.00046
Pb2 -0.00073 -0.00048 0.00275
Pb3 -0.00002 -0.00013 -0.00003

N2 moved by -0.00001 0.01500 0.00022
N1 -0.00642 -0.00847 -0.00001
N2 -1.12350 -1.16755 -0.01843
N3 0.00013 0.00021 -0.00066
N4 -0.00010 0.00018 -0.00054
N5 -0.01756 0.02393 0.00018
N6 0.00284 -0.00379 -0.00008
N7 -0.00254 0.00404 0.00019
N8 0.01764 -0.02265 -0.00156
N9 -0.00005 -0.00052 -0.00039
N10 -0.00046 0.00004 -0.00003
N11 1.12295 1.16547 0.02251
N12 0.00651 0.00865 0.00011
Se1 -0.00001 0.00057 -0.00011
Se2 0.00009 0.00053 0.00010
Se3 -0.00011 -0.00008 0.00001
Yb1 0.00010 0.00031 0.00009
Yb2 0.00003 0.00044 0.00041
Yb3 0.00034 -0.00025 0.00019
Yb4 -0.00005 -0.00054 0.00039
Pb1 -0.00001 -0.00010 0.00044
Pb2 0.00025 -0.00029 -0.00357
Pb3 -0.00005 -0.00014 0.00078

N2 moved by 0.00001 -0.01500 -0.00022
N1 -0.00640 -0.00845 -0.00008
N2 1.08342 1.16579 0.01789
N3 0.00007 0.00020 0.00042
N4 -0.00020 0.00021 0.00017
N5 -0.01754 0.02130 0.00012
N6 0.00297 -0.00390 -0.00006
N7 -0.00267 0.00416 0.00020
N8 0.01739 -0.02282 0.00107
N9 -0.00010 -0.00054 0.00074
N10 -0.00049 -0.00004 -0.00002
N11 -1.08312 -1.16408 -0.02198
N12 0.00652 0.00863 -0.00001
Se1 -0.00018 -0.00046 0.00015
Se2 0.00007 0.00052 0.00062
Se3 -0.00014 -0.00008 0.00060
Yb1 0.00018 0.00013 -0.00010
Yb2 0.00007 0.00045 -0.00046
Yb3 0.00038 -0.00022 -0.00033
Yb4 -0.00001 -0.00053 -0.00039
Pb1 0.00004 -0.00009 -0.00054
Pb2 -0.00021 -0.00003 0.00209
Pb3 -0.00001 -0.00012 -0.00009

N2 moved by 0.00042 -0.00030 0.01499
N1 -0.00637 -0.00841 -0.00010
N2 0.01550 0.01421 -0.00508
N3 0.00010 0.00020 -0.00013
N4 -0.00025 0.00018 -0.00012
N5 -0.01841 0.02277 0.00071
N6 0.00290 -0.00384 -0.00008
N7 -0.00260 0.00410 0.00019
N8 0.01737 -0.02406 0.00143
N9 -0.00008 -0.00053 0.00017
N10 -0.00054 -0.00001 -0.00001
N11 -0.01406 -0.01360 0.00058
N12 0.00647 0.00857 -0.00002
Se1 -0.00054 0.00030 0.00057
Se2 0.00008 0.00053 0.00036
Se3 -0.00012 -0.00008 0.00030
Yb1 0.00028 0.00021 0.00021
Yb2 0.00005 0.00044 -0.00002
Yb3 0.00037 -0.00024 -0.00005
Yb4 -0.00003 -0.00054 0.00000
Pb1 0.00001 -0.00009 -0.00005
Pb2 -0.00007 0.00000 0.00080
Pb3 -0.00003 -0.00013 0.00034

N2 moved by -0.00042 0.00030 -0.01499
N1 -0.00644 -0.00851 0.00000
N2 0.06342 0.06585 0.00741
N3 0.00010 0.00021 -0.00016
N4 -0.00004 0.00021 -0.00029
N5 -0.01675 0.02248 -0.00039
N6 0.00290 -0.00384 -0.00007
N7 -0.00260 0.00410 0.00020
N8 0.01769 -0.02148 -0.00189
N9 -0.00008 -0.00053 0.00013
N10 -0.00040 0.00000 -0.00001
N11 -0.06516 -0.06683 -0.00264
N12 0.00656 0.00871 0.00011
Se1 0.00040 -0.00020 -0.00062
Se2 0.00008 0.00053 0.00035
Se3 -0.00012 -0.00008 0.00029
Yb1 -0.00001 0.00023 -0.00020
Yb2 0.00005 0.00044 0.00001
Yb3 0.00035 -0.00023 -0.00007
Yb4 -0.00003 -0.00054 0.00002
Pb1 0.00002 -0.00009 -0.00001
Pb2 0.00014 -0.00030 -0.00254
Pb3 -0.00004 -0.00013 0.00037

N3 moved by 0.01498 0.00000 0.00070
N1 -0.00641 -0.00846 -0.00005
N2 0.02909 0.02908 0.00045
N3 -0.12118 0.00026 -0.00848
N4 -0.00053 0.00020 -0.00021
N5 -0.01757 0.02263 0.00014
N6 0.00297 -0.00385 -0.00006
N7 -0.00255 0.00411 0.00019
N8 0.01754 -0.02275 -0.00026
N9 0.01461 -0.00055 0.00073
N10 -0.00114 -0.00001 -0.00001
N11 -0.02925 -0.02929 -0.00031
N12 0.00651 0.00864 0.00005
Se1 -0.00010 0.00005 0.00000
Se2 0.01091 0.00059 0.00080
Se3 0.01015 -0.00009 0.00083
Yb1 0.00026 0.00022 0.00000
Yb2 0.05296 0.00039 0.00491
Yb3 0.00145 -0.00025 -0.00004
Yb4 0.02489 -0.00055 0.00151
Pb1 -0.00009 -0.00008 -0.00003
Pb2 0.00009 -0.00015 -0.00087
Pb3 0.00740 -0.00016 0.00073

N3 moved by -0.01498 0.00000 -0.00070
N1 -0.00641 -0.00846 -0.00005
N2 0.02909 0.02908 0.00045
N3 0.12229 0.00020 0.00281
N4 0.00022 0.00020 -0.00016
N5 -0.01757 0.02263 0.00014
N6 0.00284 -0.00384 -0.00008
N7 -0.00266 0.00410 0.00020
N8 0.01754 -0.02275 -0.00026
N9 -0.01503 -0.00053 -0.00065
N10 -0.00002 0.00000 0.00005
N11 -0.02925 -0.02929 -0.00031
N12 0.00651 0.00864 0.00005
Se1 -0.00006 0.00005 0.00001
Se2 -0.01070 0.00047 -0.00020
Se3 -0.01052 -0.00007 -0.00014
Yb1 0.00004 0.00021 -0.00003
Yb2 -0.05353 0.00045 -0.00004
Yb3 -0.00057 -0.00024 -0.00014
Yb4 -0.02482 -0.00053 -0.00078
Pb1 0.00012 -0.00009 -0.00003
Pb2 0.00003 -0.00015 -0.00087
Pb3 -0.00754 -0.00010 0.00004

N3 moved by -0.00001 0.01500 0.00022
N1 -0.00640 -0.00846 -0.00005
N2 0.02909 0.02908 0.00045
N3 0.00014 -0.11245 -0.00215
N4 -0.00015 0.00018 -0.00026
N5 -0.01757 0.02263 0.00014
N6 0.00290 -0.00379 -0.00015
N7 -0.00262 0.00415 0.00030
N8 0.01754 -0.02275 -0.00026
N9 -0.00009 0.02531 0.00001
N10 -0.00048 -0.00002 0.00001
N11 -0.02925 -0.02929 -0.00031
N12 0.00651 0.00864 0.00005
Se1 -0.00008 0.00006 -0.00002
Se2 0.00018 0.02232 -0.00017
Se3 -0.00014 0.00066 0.00072
Yb1 0.00014 0.00023 0.00003
Yb2 -0.00005 0.02817 0.00198
Yb3 0.00036 -0.00020 -0.00007
Yb4 0.00004 0.02619 -0.00067
Pb1 0.00001 -0.00012 0.00007
Pb2 0.00004 -0.00015 -0.00086
Pb3 -0.00008 0.00961 0.00124

N3 moved by 0.00001 -0.01500 -0.00022
N1 -0.00641 -0.00846 -0.00005
N2 0.02909 0.02907 0.00045
N3 0.00006 0.11343 0.00182
N4 -0.00015 0.00021 -0.00011
N5 -0.01757 0.02263 0.00014
N6 0.00292 -0.00390 0.00002
N7 -0.00260 0.00406 0.00010
N8 0.01754 -0.02275 -0.00026
N9 -0.00009 -0.02634 0.00104
N10 -0.00047 0.00001 0.00001
N11 -0.02925 -0.02928 -0.00031
N12 0.00651 0.00864 0.00005
Se1 -0.00008 0.00005 0.00000
Se2 0.00000 -0.02124 0.00053
Se3 -0.00010 -0.00082 -0.00032
Yb1 0.00014 0.00022 -0.00003
Yb2 0.00018 -0.02730 -0.00241
Yb3 0.00036 -0.00028 -0.00004
Yb4 -0.00011 -0.02786 0.00086
Pb1 0.00002 -0.00007 -0.00029
Pb2 0.00004 -0.00014 -0.00087
Pb3 0.00000 -0.00985 -0.00033

N3 moved by 0.00042 -0.00030 0.01499
N1 -0.00639 -0.00845 -0.00005
N2 0.02864 0.02854 0.00046
N3 -0.00084 0.00306 -0.18510
N4 -0.00029 0.00008 0.00210
N5 -0.01755 0.02261 0.00014
N6 0.00355 -0.00383 -0.00002
N7 -0.00324 0.00413 0.00016
N8 0.01752 -0.02272 -0.00026
N9 0.00217 -0.00119 -0.02399
N10 -0.00067 -0.00003 0.00333
N11 -0.02879 -0.02875 -0.00016
N12 0.00650 0.00862 0.00005
Se1 -0.00017 0.00005 0.00153
Se2 0.00134 -0.00123 -0.00967
Se3 0.00003 -0.00029 0.01398
Yb1 0.00023 0.00025 -0.00181
Yb2 0.00044 -0.00018 0.08555
Yb3 0.00061 -0.00019 -0.00372
Yb4 -0.00112 -0.00041 0.06350
Pb1 -0.00003 -0.00020 0.00078
Pb2 0.00017 -0.00012 -0.00375
Pb3 -0.00208 0.00024 0.05698

N3 moved by -0.00042 0.00030 -0.01499
N1 -0.00642 -0.00847 -0.00005
N2 0.02955 0.02962 0.00043
N3 0.00008 -0.00284 0.18838
N4 -0.00001 0.00030 -0.00253
N5 -0.01759 0.02265 0.00015
N6 0.00222 -0.00383 -0.00014
N7 -0.00193 0.00405 0.00023
N8 0.01756 -0.02278 -0.00026
N9 -0.00228 0.00013 0.02415
N10 -0.00028 0.00002 -0.00337
N11 -0.02971 -0.02982 -0.00046
N12 0.00653 0.00865 0.00005
Se1 0.00000 0.00006 -0.00158
Se2 -0.00122 0.00229 0.01068
Se3 -0.00027 0.00012 -0.01329
Yb1 0.00004 0.00018 0.00185
Yb2 0.00031 0.00111 -0.08407
Yb3 0.00011 -0.00028 0.00363
Yb4 0.00109 -0.00060 -0.06380
Pb1 0.00005 0.00002 -0.00076
Pb2 -0.00010 -0.00018 0.00208
Pb3 0.00229 -0.00042 -0.06130

N4 moved by 0.01498 0.00000 0.00070
N1 -0.00641 -0.00846 -0.00005
N2 0.02909 0.02911 0.00035
N3 -0.00030 0.00020 -0.00013
N4 -0.11716 0.00026 -0.00834
N5 -0.01757 0.02263 0.00014
N6 0.00290 -0.00385 -0.00007
N7 -0.00260 0.00410 0.00020
N8 0.01754 -0.02275 -0.00026
N9 -0.00173 -0.00052 0.00003
N10 0.02160 0.00005 0.00105
N11 -0.02930 -0.02930 -0.00019
N12 0.00651 0.00864 0.00005
Se1 0.01232 0.00005 0.00054
Se2 0.00008 0.00053 0.00035
Se3 0.00194 -0.00007 0.00047
Yb1 0.05426 0.00011 0.00489
Yb2 0.00047 0.00046 -0.00003
Yb3 0.03074 -0.00025 0.00170
Yb4 -0.00001 -0.00054 -0.00002
Pb1 -0.00166 -0.00009 -0.00008
Pb2 -0.00070 -0.00018 -0.00092
Pb3 -0.00003 -0.00013 0.00034

N4 moved by -0.01498 0.00000 -0.00070
N1 -0.00641 -0.00846 -0.00005
N2 0.02909 0.02904 0.00054
N3 0.00047 0.00021 -0.00009
N4 0.11708 0.00024 0.00243
N5 -0.01757 0.02263 0.00014
N6 0.00290 -0.00385 -0.00007
N7 -0.00260 0.00410 0.00020
N8 0.01754 -0.02275 -0.00026
N9 0.00159 -0.00053 0.00018
N10 -0.02254 -0.00009 -0.00103
N11 -0.02921 -0.02927 -0.00043
N12 0.00651 0.00864 0.00005
Se1 -0.01249 0.00002 -0.00061
Se2 0.00007 0.00053 0.00035
Se3 -0.00219 -0.00008 0.00029
Yb1 -0.05421 0.00025 0.00002
Yb2 -0.00034 0.00045 -0.00007
Yb3 -0.03006 -0.00023 -0.00112
Yb4 -0.00006 -0.00055 -0.00003
Pb1 0.00168 -0.00009 0.00007
Pb2 0.00077 -0.00010 -0.00081
Pb3 -0.00004 -0.00013 0.00034

N4 moved by -0.00001 0.01500 0.00022
N1 -0.00641 -0.00846 -0.00005
N2 0.02908 0.02905 0.00043
N3 0.00011 0.00019 -0.00024
N4 -0.00020 -0.08761 -0.00016
N5 -0.01757 0.02263 0.00014
N6 0.00290 -0.00385 -0.00007
N7 -0.00261 0.00410 0.00020
N8 0.01754 -0.02275 -0.00026
N9 -0.00009 0.00073 0.00039
N10 -0.00053 0.03248 0.00160
N11 -0.02924 -0.02928 -0.00032
N12 0.00651 0.00864 0.00005
Se1 -0.00007 0.00050 -0.00060
Se2 0.00008 0.00063 0.00040
Se3 -0.00009 0.00470 -0.00031
Yb1 0.00022 0.03498 -0.00146
Yb2 0.00004 0.00007 0.00033
Yb3 0.00033 0.01009 0.00086
Yb4 -0.00004 -0.00090 0.00012
Pb1 0.00001 0.00449 0.00004
Pb2 0.00006 -0.00019 -0.00141
Pb3 -0.00003 -0.00026 0.00034

N4 moved by 0.00001 -0.01500 -0.00022
N1 -0.00640 -0.00846 -0.00005
N2 0.02911 0.02910 0.00046
N3 0.00009 0.00022 -0.00009
N4 -0.00011 0.08736 0.00014
N5 -0.01757 0.02263 0.00014
N6 0.00290 -0.00384 -0.00007
N7 -0.00260 0.00410 0.00019
N8 0.01754 -0.02275 -0.00026
N9 -0.00007 -0.00179 0.00012
N10 -0.00047 -0.03252 -0.00054
N11 -0.02926 -0.02929 -0.00030
N12 0.00651 0.00864 0.00005
Se1 -0.00009 -0.00032 0.00038
Se2 0.00008 0.00042 0.00033
Se3 -0.00013 -0.00485 0.00050
Yb1 0.00009 -0.03450 0.00074
Yb2 0.00007 0.00083 -0.00024
Yb3 0.00038 -0.00997 -0.00098
Yb4 -0.00003 -0.00017 -0.00012
Pb1 0.00002 -0.00468 -0.00019
Pb2 0.00002 -0.00015 -0.00056
Pb3 -0.00003 -0.00001 0.00036

N4 moved by 0.00042 -0.00030 0.01499
N1 -0.00641 -0.00847 -0.00005
N2 0.02870 0.02872 0.00053
N3 -0.00004 0.00010 0.00216
N4 -0.00283 0.00384 -0.13835
N5 -0.01755 0.02261 0.00013
N6 0.00328 -0.00422 0.00000
N7 -0.00298 0.00448 0.00025
N8 0.01753 -0.02272 -0.00027
N9 -0.00043 -0.00062 0.00511
N10 0.00226 0.00141 -0.02286
N11 -0.02886 -0.02894 -0.00015
N12 0.00651 0.00864 0.00005
Se1 0.00020 -0.00120 0.01361
Se2 0.00000 0.00049 0.00204
Se3 0.00006 -0.00014 -0.00032
Yb1 0.00067 -0.00226 0.08279
Yb2 0.00011 0.00052 -0.00056
Yb3 0.00002 -0.00234 0.05609
Yb4 0.00005 -0.00049 -0.00177
Pb1 -0.00020 -0.00010 0.00194
Pb2 -0.00014 0.00081 0.00163
Pb3 0.00007 -0.00011 -0.00200

N4 moved by -0.00042 0.00030 -0.01499
N1 -0.00640 -0.00846 -0.00005
N2 0.02949 0.02943 0.00036
N3 0.00023 0.00031 -0.00247
N4 0.00176 -0.00331 0.13707
N5 -0.01758 0.02265 0.00015
N6 0.00252 -0.00346 -0.00014
N7 -0.00221 0.00372 0.00015
N8 0.01755 -0.02277 -0.00025
N9 0.00029 -0.00043 -0.00495
N10 -0.00315 -0.00141 0.02268
N11 -0.02965 -0.02963 -0.00047
N12 0.00651 0.00864 0.00005
Se1 -0.00035 0.00130 -0.01350
Se2 0.00016 0.00056 -0.00136
Se3 -0.00031 -0.00003 0.00097
Yb1 0.00028 0.00265 -0.08130
Yb2 0.00000 0.00037 0.00062
Yb3 0.00072 0.00179 -0.05652
Yb4 -0.00012 -0.00059 0.00184
Pb1 0.00025 -0.00007 -0.00234
Pb2 0.00020 -0.00110 -0.00326
Pb3 -0.00015 -0.00015 0.00274

N5 moved by 0.01498 0.00000 0.00070
N1 -0.00485 -0.00808 0.00015
N2 0.02880 0.02906 -0.00035
N3 0.00010 0.00020 -0.00012
N4 -0.00015 0.00019 -0.00019
N5 -0.78012 1.05120 0.00056
N6 0.00292 -0.00385 -0.00011
N7 -0.00261 0.00412 0.00015
N8 0.77764 -1.05135 -0.00104
N9 -0.00008 -0.00053 0.00017
N10 -0.00048 0.00000 0.00003
N11 -0.02770 -0.02919 0.00001
N12 0.00614 0.00821 0.00074
Se1 -0.00009 0.00005 0.00001
Se2 0.00008 0.00053 0.00036
Se3 -0.00012 -0.00008 0.00031
Yb1 0.00014 0.00022 0.00001
Yb2 0.00005 0.00044 -0.00002
Yb3 0.00036 -0.00024 -0.00007
Yb4 -0.00003 -0.00054 -0.00001
Pb1 0.00001 -0.00009 -0.00005
Pb2 0.00003 -0.00014 -0.00085
Pb3 -0.00003 -0.00013 0.00033

N5 moved by -0.01498 0.00000 -0.00070
N1 -0.00797 -0.00881 -0.00020
N2 0.02937 0.02906 0.00124
N3 0.00010 0.00021 -0.00016
N4 -0.00015 0.00019 -0.00022
N5 0.75730 -1.07280 -0.00205
N6 0.00288 -0.00383 -0.00003
N7 -0.00259 0.00409 0.00025
N8 -0.75487 1.07274 0.00230
N9 -0.00008 -0.00053 0.00013
N10 -0.00047 0.00000 -0.00002
N11 -0.03080 -0.02936 -0.00068
N12 0.00689 0.00903 -0.00063
Se1 -0.00008 0.00006 -0.00003
Se2 0.00008 0.00053 0.00034
Se3 -0.00012 -0.00008 0.00028
Yb1 0.00013 0.00022 0.00001
Yb2 0.00005 0.00044 0.00001
Yb3 0.00036 -0.00024 -0.00005
Yb4 -0.00003 -0.00054 0.00003
Pb1 0.00001 -0.00009 -0.00001
Pb2 0.00004 -0.00016 -0.00086
Pb3 -0.00004 -0.00013 0.00038

N5 moved by -0.00001 0.01500 0.00022
N1 -0.00655 -0.00865 -0.00124
N2 0.02966 0.03038 0.00061
N3 0.00010 0.00021 -0.00016
N4 -0.00015 0.00019 -0.00022
N5 1.10160 -1.50973 -0.00235
N6 0.00290 -0.00384 -0.00002
N7 -0.00260 0.00410 0.00027
N8 -1.10164 1.50712 0.00201
N9 -0.00008 -0.00053 0.00013
N10 -0.00047 0.00000 -0.00001
N11 -0.02988 -0.02928 0.00094
N12 0.00672 0.01004 0.00002
Se1 -0.00008 0.00005 -0.00005
Se2 0.00008 0.00053 0.00035
Se3 -0.00012 -0.00008 0.00028
Yb1 0.00014 0.00022 0.00001
Yb2 0.00005 0.00044 0.00001
Yb3 0.00036 -0.00024 -0.00005
Yb4 -0.00003 -0.00054 0.00003
Pb1 0.00001 -0.00009 -0.00001
Pb2 0.00004 -0.00015 -0.00090
Pb3 -0.00004 -0.00013 0.00038

N5 moved by 0.00001 -0.01500 -0.00022
N1 -0.00623 -0.00825 0.00118
N2 0.02849 0.02775 0.00028
N3 0.00009 0.00020 -0.00012
N4 -0.00015 0.00019 -0.00019
N5 -1.02692 1.45214 0.00309
N6 0.00291 -0.00385 -0.00012
N7 -0.00261 0.00410 0.00013
N8 1.02688 -1.44967 -0.00298
N9 -0.00007 -0.00052 0.00018
N10 -0.00047 -0.00001 0.00001
N11 -0.02858 -0.02929 -0.00159
N12 0.00628 0.00720 0.00007
Se1 -0.00008 0.00005 0.00002
Se2 0.00008 0.00053 0.00035
Se3 -0.00012 -0.00008 0.00031
Yb1 0.00013 0.00024 0.00002
Yb2 0.00006 0.00045 -0.00002
Yb3 0.00036 -0.00025 -0.00006
Yb4 -0.00003 -0.00054 -0.00001
Pb1 0.00001 -0.00009 -0.00004
Pb2 0.00003 -0.00015 -0.00081
Pb3 -0.00003 -0.00013 0.00033

N5 moved by 0.00042 -0.00030 0.01499
N1 -0.00623 -0.00970 0.00183
N2 0.02829 0.02906 0.00098
N3 0.00010 0.00021 -0.00014
N4 -0.00015 0.00019 -0.00021
N5 -0.06781 0.09178 -0.00611
N6 0.00287 -0.00379 -0.00012
N7 -0.00255 0.00403 0.00013
N8 0.06746 -0.09189 0.00161
N9 -0.00008 -0.00053 0.00015
N10 -0.00047 0.00000 0.00001
N11 -0.02899 -0.02805 0.00139
N12 0.00717 0.00867 0.00058
Se1 -0.00008 0.00006 -0.00006
Se2 0.00008 0.00053 0.00034
Se3 -0.00012 -0.00008 0.00029
Yb1 0.00014 0.00022 0.00001
Yb2 0.00005 0.00044 -0.00001
Yb3 0.00036 -0.00024 -0.00006
Yb4 -0.00003 -0.00054 0.00001
Pb1 0.00001 -0.00009 -0.00003
Pb2 0.00004 -0.00015 -0.00093
Pb3 -0.00003 -0.00013 0.00035

N5 moved by -0.00042 0.00030 -0.01499
N1 -0.00656 -0.00726 -0.00185
N2 0.02991 0.02908 -0.00012
N3 0.00010 0.00020 -0.00014
N4 -0.00015 0.00019 -0.00020
N5 0.01484 -0.02171 0.00452
N6 0.00293 -0.00390 -0.00003
N7 -0.00265 0.00418 0.00026
N8 -0.01461 0.02170 -0.00026
N9 -0.00008 -0.00053 0.00016
N10 -0.00047 0.00000 -0.00001
N11 -0.02951 -0.03056 -0.00208
N12 0.00588 0.00858 -0.00044
Se1 -0.00008 0.00005 0.00004
Se2 0.00008 0.00053 0.00036
Se3 -0.00012 -0.00008 0.00030
Yb1 0.00014 0.00022 0.00001
Yb2 0.00005 0.00044 -0.00001
Yb3 0.00036 -0.00024 -0.00006
Yb4 -0.00003 -0.00054 0.00001
Pb1 0.00001 -0.00009 -0.00003
Pb2 0.00003 -0.00014 -0.00078
Pb3 -0.00004 -0.00013 0.00037

N6 moved by 0.01498 0.00000 0.00070
N1 -0.00673 -0.00862 0.00065
N2 0.02904 0.02902 0.00045
N3 0.00013 0.00018 0.00053
N4 -0.00017 0.00019 0.00017
N5 -0.01755 0.02263 0.00011
N6 -0.54274 0.97408 -0.00994
N7 0.54110 -0.97392 0.00808
N8 0.01753 -0.02274 -0.00031
N9 -0.00002 -0.00055 0.00028
N10 -0.00049 -0.00001 0.00039
N11 -0.02920 -0.02923 -0.00029
N12 0.00814 0.00881 -0.00003
Se1 -0.00009 0.00005 0.00019
Se2 0.00091 0.00070 -0.00021
Se3 -0.00013 -0.00009 0.00061
Yb1 0.00015 0.00023 -0.00026
Yb2 0.00004 0.00043 -0.00023
Yb3 0.00038 -0.00024 -0.00039
Yb4 -0.00017 -0.00051 0.00020
Pb1 0.00003 -0.00009 -0.00040
Pb2 0.00005 -0.00014 -0.00120
Pb3 -0.00020 -0.00019 0.00162

N6 moved by -0.01498 0.00000 -0.00070
N1 -0.00607 -0.00826 -0.00075
N2 0.02915 0.02914 0.00045
N3 0.00006 0.00023 -0.00080
N4 -0.00013 0.00020 -0.00060
N5 -0.01759 0.02263 0.00017
N6 0.55344 -0.93766 0.01097
N7 -0.55124 0.93798 -0.00865
N8 0.01755 -0.02276 -0.00021
N9 -0.00014 -0.00051 0.00000
N10 -0.00045 0.00000 -0.00041
N11 -0.02931 -0.02935 -0.00033
N12 0.00489 0.00844 0.00007
Se1 -0.00007 0.00006 -0.00022
Se2 -0.00076 0.00037 0.00088
Se3 -0.00011 -0.00008 -0.00003
Yb1 0.00012 0.00021 0.00030
Yb2 0.00006 0.00045 0.00023
Yb3 0.00034 -0.00024 0.00029
Yb4 0.00010 -0.00057 -0.00016
Pb1 0.00000 -0.00009 0.00036
Pb2 0.00002 -0.00016 -0.00048
Pb3 0.00014 -0.00007 -0.00104

N6 moved by -0.00001 0.01500 0.00022
N1 -0.00592 -0.00689 -0.00008
N2 0.02915 0.02914 0.00045
N3 0.00009 0.00026 -0.00015
N4 -0.00013 0.00019 -0.00060
N5 -0.01758 0.02263 0.00020
N6 0.90593 -1.61705 0.01660
N7 -0.90590 1.61545 -0.01300
N8 0.01755 -0.02275 -0.00018
N9 -0.00007 -0.00051 -0.00004
N10 -0.00046 0.00000 -0.00042
N11 -0.02931 -0.02935 -0.00033
N12 0.00613 0.00827 -0.00114
Se1 -0.00007 0.00006 -0.00022
Se2 0.00005 0.00050 0.00031
Se3 -0.00010 -0.00008 -0.00005
Yb1 0.00012 0.00021 0.00030
Yb2 0.00003 0.00042 0.00026
Yb3 0.00034 -0.00024 0.00029
Yb4 0.00000 -0.00054 -0.00015
Pb1 -0.00001 -0.00009 0.00037
Pb2 0.00002 -0.00016 -0.00048
Pb3 0.00015 0.00050 -0.00193

N6 moved by 0.00001 -0.01500 -0.00022
N1 -0.00686 -0.00999 0.00000
N2 0.02905 0.02902 0.00044
N3 0.00011 0.00015 -0.00014
N4 -0.00016 0.00019 0.00016
N5 -0.01756 0.02263 0.00009
N6 -1.00868 1.74665 -0.01923
N7 1.00925 -1.74451 0.01607
N8 0.01753 -0.02275 -0.00034
N9 -0.00008 -0.00054 0.00032
N10 -0.00049 -0.00001 0.00038
N11 -0.02921 -0.02923 -0.00030
N12 0.00687 0.00898 0.00121
Se1 -0.00009 0.00005 0.00018
Se2 0.00008 0.00053 0.00041
Se3 -0.00014 -0.00008 0.00061
Yb1 0.00015 0.00023 -0.00025
Yb2 0.00007 0.00047 -0.00024
Yb3 0.00037 -0.00023 -0.00038
Yb4 -0.00005 -0.00053 0.00017
Pb1 0.00003 -0.00010 -0.00039
Pb2 0.00005 -0.00014 -0.00120
Pb3 -0.00021 -0.00079 0.00245

N6 moved by 0.00042 -0.00030 0.01499
N1 -0.00580 -0.00846 0.00036
N2 0.02908 0.02907 0.00044
N3 0.00010 0.00012 -0.00006
N4 -0.00015 0.00019 -0.00012
N5 -0.01760 0.02268 0.00010
N6 -0.03429 0.06144 -0.00598
N7 0.03405 -0.06002 0.00049
N8 0.01759 -0.02282 -0.00033
N9 -0.00009 -0.00051 0.00035
N10 -0.00048 0.00000 0.00009
N11 -0.02924 -0.02928 -0.00031
N12 0.00646 0.00746 0.00194
Se1 -0.00008 0.00005 0.00003
Se2 0.00023 0.00076 0.00214
Se3 -0.00013 -0.00008 0.00032
Yb1 0.00014 0.00022 -0.00005
Yb2 0.00008 0.00044 -0.00007
Yb3 0.00036 -0.00024 -0.00012
Yb4 -0.00006 -0.00052 0.00005
Pb1 0.00002 -0.00008 -0.00011
Pb2 0.00004 -0.00015 -0.00094
Pb3 -0.00021 -0.00029 0.00180

N6 moved by -0.00042 0.00030 -0.01499
N1 -0.00702 -0.00844 -0.00049
N2 0.02910 0.02909 0.00045
N3 0.00010 0.00029 -0.00022
N4 -0.00014 0.00019 -0.00030
N5 -0.01753 0.02258 0.00019
N6 0.05501 -0.09520 0.00846
N7 -0.05414 0.09420 -0.00275
N8 0.01748 -0.02268 -0.00019
N9 -0.00007 -0.00055 -0.00005
N10 -0.00047 0.00000 -0.00009
N11 -0.02926 -0.02930 -0.00031
N12 0.00655 0.00985 -0.00192
Se1 -0.00008 0.00006 -0.00006
Se2 -0.00007 0.00030 -0.00138
Se3 -0.00011 -0.00008 0.00027
Yb1 0.00013 0.00022 0.00007
Yb2 0.00003 0.00045 0.00006
Yb3 0.00036 -0.00023 0.00001
Yb4 0.00000 -0.00055 -0.00002
Pb1 0.00001 -0.00010 0.00006
Pb2 0.00003 -0.00015 -0.00077
Pb3 0.00014 0.00004 -0.00102

N7 moved by 0.01498 0.00000 0.00070
N1 -0.00485 -0.00826 0.00014
N2 0.02915 0.02914 0.00045
N3 0.00018 0.00021 -0.00080
N4 -0.00013 0.00019 -0.00060
N5 -0.01758 0.02263 0.00019
N6 0.55148 -0.93774 0.01013
N7 -0.55326 0.93784 -0.00803
N8 0.01755 -0.02275 -0.00023
N9 0.00000 -0.00051 0.00000
N10 -0.00046 0.00000 -0.00041
N11 -0.02931 -0.02935 -0.00033
N12 0.00629 0.00847 -0.00067
Se1 -0.00007 0.00006 -0.00022
Se2 0.00084 0.00057 0.00094
Se3 -0.00010 -0.00008 -0.00003
Yb1 0.00012 0.00021 0.00030
Yb2 0.00002 0.00043 0.00023
Yb3 0.00034 -0.00024 0.00029
Yb4 -0.00015 -0.00054 -0.00017
Pb1 -0.00001 -0.00009 0.00036
Pb2 0.00002 -0.00016 -0.00048
Pb3 -0.00008 -0.00006 -0.00104

N7 moved by -0.01498 0.00000 -0.00070
N1 -0.00796 -0.00864 -0.00028
N2 0.02904 0.02902 0.00045
N3 0.00002 0.00020 0.00052
N4 -0.00016 0.00019 0.00017
N5 -0.01755 0.02263 0.00010
N6 -0.54074 0.97420 -0.00926
N7 0.54309 -0.97374 0.00762
N8 0.01752 -0.02275 -0.00029
N9 -0.00015 -0.00054 0.00027
N10 -0.00049 -0.00001 0.00039
N11 -0.02920 -0.02923 -0.00029
N12 0.00673 0.00876 0.00076
Se1 -0.00009 0.00005 0.00019
Se2 -0.00067 0.00047 -0.00027
Se3 -0.00014 -0.00009 0.00061
Yb1 0.00015 0.00023 -0.00026
Yb2 0.00008 0.00046 -0.00023
Yb3 0.00037 -0.00024 -0.00039
Yb4 0.00009 -0.00054 0.00021
Pb1 0.00003 -0.00009 -0.00040
Pb2 0.00005 -0.00014 -0.00120
Pb3 0.00001 -0.00020 0.00162

N7 moved by -0.00001 0.01500 0.00022
N1 -0.00687 -0.00886 0.00114
N2 0.02905 0.02902 0.00044
N3 0.00011 0.00025 -0.00011
N4 -0.00016 0.00019 0.00016
N5 -0.01755 0.02263 0.00007
N6 -1.00885 1.74480 -0.01810
N7 1.00914 -1.74630 0.01487
N8 0.01753 -0.02275 -0.00032
N9 -0.00008 -0.00054 0.00032
N10 -0.00049 -0.00001 0.00038
N11 -0.02921 -0.02923 -0.00030
N12 0.00694 0.01017 0.00012
Se1 -0.00009 0.00005 0.00018
Se2 0.00014 0.00062 0.00037
Se3 -0.00013 -0.00009 0.00062
Yb1 0.00015 0.00023 -0.00026
Yb2 0.00005 0.00042 -0.00024
Yb3 0.00037 -0.00024 -0.00038
Yb4 -0.00004 -0.00052 0.00016
Pb1 0.00003 -0.00009 -0.00039
Pb2 0.00005 -0.00014 -0.00120
Pb3 -0.00005 0.00039 0.00248

N7 moved by 0.00001 -0.01500 -0.00022
N1 -0.00591 -0.00803 -0.00126
N2 0.02915 0.02914 0.00045
N3 0.00010 0.00016 -0.00018
N4 -0.00013 0.00020 -0.00061
N5 -0.01759 0.02263 0.00022
N6 0.90609 -1.61523 0.01554
N7 -0.90581 1.61724 -0.01188
N8 0.01754 -0.02275 -0.00020
N9 -0.00007 -0.00052 -0.00004
N10 -0.00045 0.00000 -0.00042
N11 -0.02931 -0.02935 -0.00033
N12 0.00606 0.00707 -0.00002
Se1 -0.00007 0.00006 -0.00022
Se2 0.00004 0.00045 0.00036
Se3 -0.00011 -0.00007 -0.00006
Yb1 0.00012 0.00021 0.00030
Yb2 0.00005 0.00047 0.00026
Yb3 0.00034 -0.00023 0.00030
Yb4 -0.00003 -0.00056 -0.00014
Pb1 0.00000 -0.00010 0.00037
Pb2 0.00002 -0.00016 -0.00047
Pb3 -0.00002 -0.00062 -0.00196

N7 moved by 0.00042 -0.00030 0.01499
N1 -0.00620 -0.00730 0.00188
N2 0.02909 0.02908 0.00044
N3 0.00010 0.00031 -0.00019
N4 -0.00015 0.00019 -0.00017
N5 -0.01762 0.02270 0.00009
N6 0.05309 -0.09165 0.00294
N7 -0.05207 0.09089 -0.00806
N8 0.01758 -0.02279 -0.00030
N9 -0.00008 -0.00053 0.00034
N10 -0.00048 0.00000 0.00002
N11 -0.02925 -0.02929 -0.00031
N12 0.00576 0.00859 0.00032
Se1 -0.00008 0.00005 0.00000
Se2 -0.00013 0.00021 0.00225
Se3 -0.00011 -0.00008 0.00027
Yb1 0.00014 0.00022 -0.00001
Yb2 0.00003 0.00045 -0.00003
Yb3 0.00036 -0.00023 -0.00007
Yb4 -0.00002 -0.00054 0.00005
Pb1 0.00001 -0.00010 -0.00005
Pb2 0.00004 -0.00015 -0.00088
Pb3 0.00001 -0.00003 0.00151

N7 moved by -0.00042 0.00030 -0.01499
N1 -0.00661 -0.00966 -0.00205
N2 0.02910 0.02908 0.00045
N3 0.00010 0.00011 -0.00009
N4 -0.00014 0.00019 -0.00024
N5 -0.01752 0.02256 0.00020
N6 -0.03243 0.05802 -0.00046
N7 0.03199 -0.05666 0.00580
N8 0.01750 -0.02270 -0.00021
N9 -0.00008 -0.00052 -0.00003
N10 -0.00047 0.00000 -0.00003
N11 -0.02926 -0.02929 -0.00031
N12 0.00728 0.00867 -0.00025
Se1 -0.00008 0.00006 -0.00003
Se2 0.00028 0.00084 -0.00148
Se3 -0.00013 -0.00008 0.00032
Yb1 0.00013 0.00022 0.00003
Yb2 0.00008 0.00044 0.00002
Yb3 0.00036 -0.00024 -0.00005
Yb4 -0.00003 -0.00053 -0.00002
Pb1 0.00002 -0.00009 0.00000
Pb2 0.00003 -0.00015 -0.00082
Pb3 -0.00009 -0.00025 -0.00075

N8 moved by 0.01498 0.00000 0.00070
N1 -0.00664 -0.00879 -0.00080
N2 0.03070 0.02913 0.00030
N3 0.00010 0.00021 -0.00016
N4 -0.00015 0.00019 -0.00022
N5 0.75484 -1.07282 -0.00247
N6 0.00289 -0.00383 -0.00002
N7 -0.00258 0.00409 0.00023
N8 -0.75736 1.07269 0.00243
N9 -0.00008 -0.00053 0.00013
N10 -0.00047 0.00000 -0.00002
N11 -0.02970 -0.02935 0.00041
N12 0.00808 0.00899 0.00011
Se1 -0.00009 0.00006 -0.00003
Se2 0.00008 0.00053 0.00035
Se3 -0.00012 -0.00008 0.00028
Yb1 0.00014 0.00022 0.00001
Yb2 0.00005 0.00044 0.00001
Yb3 0.00036 -0.00024 -0.00005
Yb4 -0.00003 -0.00054 0.00003
Pb1 0.00001 -0.00009 -0.00001
Pb2 0.00003 -0.00016 -0.00086
Pb3 -0.00004 -0.00013 0.00038

N8 moved by -0.01498 0.00000 -0.00070
N1 -0.00617 -0.00809 0.00071
N2 0.02748 0.02900 0.00055
N3 0.00010 0.00020 -0.00012
N4 -0.00015 0.00019 -0.00019
N5 -0.77767 1.05119 0.00098
N6 0.00291 -0.00385 -0.00012
N7 -0.00262 0.00411 0.00016
N8 0.78013 -1.05132 -0.00116
N9 -0.00008 -0.00053 0.00017
N10 -0.00048 0.00000 0.00002
N11 -0.02878 -0.02919 -0.00104
N12 0.00495 0.00826 0.00002
Se1 -0.00008 0.00005 0.00001
Se2 0.00008 0.00053 0.00036
Se3 -0.00012 -0.00008 0.00031
Yb1 0.00013 0.00022 0.00001
Yb2 0.00005 0.00044 -0.00002
Yb3 0.00036 -0.00024 -0.00007
Yb4 -0.00003 -0.00054 0.00000
Pb1 0.00001 -0.00009 -0.00005
Pb2 0.00004 -0.00014 -0.00084
Pb3 -0.00003 -0.00013 0.00033

N8 moved by -0.00001 0.01500 0.00022
N1 -0.00622 -0.00701 0.00001
N2 0.02856 0.02916 -0.00082
N3 0.00010 0.00020 -0.00011
N4 -0.00015 0.00019 -0.00018
N5 -1.02695 1.44956 0.00293
N6 0.00291 -0.00384 -0.00014
N7 -0.00260 0.00411 0.00015
N8 1.02688 -1.45229 -0.00293
N9 -0.00008 -0.00053 0.00018
N10 -0.00048 0.00000 0.00002
N11 -0.02858 -0.02800 -0.00043
N12 0.00623 0.00840 0.00130
Se1 -0.00009 0.00005 0.00003
Se2 0.00008 0.00053 0.00036
Se3 -0.00012 -0.00008 0.00031
Yb1 0.00014 0.00022 0.00001
Yb2 0.00005 0.00044 -0.00003
Yb3 0.00036 -0.00024 -0.00008
Yb4 -0.00003 -0.00054 -0.00001
Pb1 0.00002 -0.00009 -0.00006
Pb2 0.00003 -0.00014 -0.00081
Pb3 -0.00003 -0.00013 0.00032

N8 moved by 0.00001 -0.01500 -0.00022
N1 -0.00656 -0.00988 -0.00010
N2 0.02960 0.02899 0.00168
N3 0.00010 0.00021 -0.00017
N4 -0.00015 0.00019 -0.00023
N5 1.10165 -1.50724 -0.00219
N6 0.00289 -0.00384 0.00000
N7 -0.00260 0.00410 0.00024
N8 -1.10163 1.50966 0.00196
N9 -0.00008 -0.00053 0.00012
N10 -0.00047 0.00000 -0.00002
N11 -0.02989 -0.03055 -0.00019
N12 0.00676 0.00885 -0.00118
Se1 -0.00008 0.00006 -0.00006
Se2 0.00008 0.00053 0.00034
Se3 -0.00012 -0.00008 0.00028
Yb1 0.00014 0.00022 0.00002
Yb2 0.00005 0.00044 0.00002
Yb3 0.00036 -0.00024 -0.00004
Yb4 -0.00003 -0.00054 0.00004
Pb1 0.00001 -0.00009 0.00000
Pb2 0.00004 -0.00016 -0.00089
Pb3 -0.00004 -0.00013 0.00039

N8 moved by 0.00042 -0.00030 0.01499
N1 -0.00721 -0.00854 0.00035
N2 0.02900 0.02777 0.00208
N3 0.00010 0.00021 -0.00015
N4 -0.00015 0.00019 -0.00021
N5 0.01464 -0.02188 0.00014
N6 0.00286 -0.00376 -0.00014
N7 -0.00257 0.00405 0.00015
N8 -0.01438 0.02186 -0.00457
N9 -0.00008 -0.00053 0.00015
N10 -0.00047 0.00000 0.00001
N11 -0.02863 -0.02925 0.00033
N12 0.00651 0.00986 0.00194
Se1 -0.00008 0.00005 -0.00007
Se2 0.00008 0.00053 0.00034
Se3 -0.00012 -0.00008 0.00029
Yb1 0.00014 0.00022 0.00001
Yb2 0.00005 0.00044 0.00000
Yb3 0.00036 -0.00024 -0.00006
Yb4 -0.00003 -0.00054 0.00002
Pb1 0.00001 -0.00009 -0.00003
Pb2 0.00004 -0.00013 -0.00092
Pb3 -0.00003 -0.00013 0.00035

N8 moved by -0.00042 0.00030 -0.01499
N1 -0.00561 -0.00836 -0.00041
N2 0.02917 0.03044 -0.00124
N3 0.00010 0.00020 -0.00014
N4 -0.00015 0.00019 -0.00019
N5 -0.06755 0.09183 -0.00172
N6 0.00294 -0.00392 -0.00001
N7 -0.00264 0.00416 0.00024
N8 0.06730 -0.09216 0.00593
N9 -0.00008 -0.00053 0.00016
N10 -0.00047 0.00000 -0.00001
N11 -0.02990 -0.02931 -0.00100
N12 0.00651 0.00745 -0.00177
Se1 -0.00008 0.00006 0.00004
Se2 0.00008 0.00053 0.00036
Se3 -0.00012 -0.00008 0.00030
Yb1 0.00014 0.00022 0.00001
Yb2 0.00005 0.00044 -0.00001
Yb3 0.00036 -0.00024 -0.00006
Yb4 -0.00003 -0.00054 0.00001
Pb1 0.00001 -0.00009 -0.00003
Pb2 0.00003 -0.00017 -0.00079
Pb3 -0.00004 -0.00013 0.00036

N9 moved by 0.01498 0.00000 0.00070
N1 -0.00641 -0.00846 -0.00005
N2 0.02910 0.02908 0.00045
N3 0.01505 0.00017 0.00063
N4 -0.00180 0.00020 -0.00032
N5 -0.01757 0.02263 0.00014
N6 0.00296 -0.00385 -0.00007
N7 -0.00253 0.00410 0.00021
N8 0.01754 -0.02275 -0.00026
N9 -0.11743 -0.00050 -0.00274
N10 -0.00106 0.00000 -0.00004
N11 -0.02926 -0.02929 -0.00031
N12 0.00651 0.00864 0.00005
Se1 -0.00009 0.00005 0.00000
Se2 0.01204 0.00049 0.00090
Se3 0.00927 -0.00008 0.00082
Yb1 0.00049 0.00019 0.00003
Yb2 0.02643 0.00044 0.00088
Yb3 0.00110 -0.00023 -0.00005
Yb4 0.04883 -0.00050 -0.00011
Pb1 0.00725 -0.00009 0.00034
Pb2 0.00006 -0.00015 -0.00083
Pb3 -0.00044 -0.00013 0.00035

N9 moved by -0.01498 0.00000 -0.00070
N1 -0.00641 -0.00846 -0.00005
N2 0.02910 0.02908 0.00045
N3 -0.01462 0.00024 -0.00075
N4 0.00150 0.00020 -0.00016
N5 -0.01757 0.02263 0.00014
N6 0.00284 -0.00384 -0.00007
N7 -0.00267 0.00410 0.00019
N8 0.01754 -0.02275 -0.00026
N9 0.11684 -0.00060 0.00812
N10 0.00003 0.00000 0.00002
N11 -0.02926 -0.02929 -0.00031
N12 0.00651 0.00864 0.00005
Se1 -0.00007 0.00006 0.00000
Se2 -0.01180 0.00054 -0.00020
Se3 -0.00955 -0.00009 -0.00006
Yb1 -0.00021 0.00020 0.00000
Yb2 -0.02645 0.00046 -0.00158
Yb3 -0.00032 -0.00023 -0.00012
Yb4 -0.04857 -0.00051 -0.00461
Pb1 -0.00720 -0.00009 -0.00033
Pb2 0.00003 -0.00015 -0.00083
Pb3 0.00035 -0.00014 0.00038

N9 moved by -0.00001 0.01500 0.00022
N1 -0.00641 -0.00846 -0.00005
N2 0.02910 0.02908 0.00045
N3 0.00014 0.02602 -0.00108
N4 -0.00014 0.00144 -0.00027
N5 -0.01757 0.02263 0.00014
N6 0.00288 -0.00382 -0.00005
N7 -0.00258 0.00409 0.00019
N8 0.01754 -0.02275 -0.00026
N9 0.00000 -0.09800 -0.00173
N10 -0.00047 0.00015 -0.00004
N11 -0.02925 -0.02929 -0.00031
N12 0.00651 0.00864 0.00005
Se1 -0.00008 0.00015 -0.00001
Se2 0.00005 0.00075 0.00109
Se3 -0.00013 0.01359 0.00056
Yb1 0.00013 0.00029 0.00007
Yb2 0.00010 0.01865 -0.00089
Yb3 0.00036 0.00003 -0.00008
Yb4 -0.00012 0.02861 0.00208
Pb1 0.00000 0.00863 0.00026
Pb2 0.00003 -0.00019 -0.00083
Pb3 -0.00006 -0.00024 0.00070

N9 moved by 0.00001 -0.01500 -0.00022
N1 -0.00640 -0.00846 -0.00005
N2 0.02910 0.02908 0.00045
N3 0.00010 -0.02562 -0.00010
N4 -0.00015 -0.00108 -0.00028
N5 -0.01757 0.02263 0.00014
N6 0.00291 -0.00385 -0.00009
N7 -0.00261 0.00411 0.00020
N8 0.01754 -0.02275 -0.00026
N9 -0.00015 0.09636 0.00210
N10 -0.00048 -0.00015 0.00005
N11 -0.02925 -0.02929 -0.00031
N12 0.00651 0.00864 0.00005
Se1 -0.00008 -0.00003 -0.00003
Se2 0.00010 0.00033 -0.00016
Se3 -0.00014 -0.01377 0.00045
Yb1 0.00014 0.00015 0.00003
Yb2 0.00001 -0.01716 0.00066
Yb3 0.00036 -0.00049 -0.00018
Yb4 0.00004 -0.02967 -0.00164
Pb1 0.00003 -0.00881 -0.00038
Pb2 0.00004 -0.00011 -0.00086
Pb3 -0.00002 -0.00004 0.00025

N9 moved by 0.00042 -0.00030 0.01499
N1 -0.00642 -0.00847 -0.00004
N2 0.02860 0.02850 0.00047
N3 0.00230 -0.00047 -0.02415
N4 -0.00051 0.00024 0.00494
N5 -0.01755 0.02261 0.00014
N6 0.00303 -0.00403 0.00012
N7 -0.00274 0.00427 0.00039
N8 0.01752 -0.02272 -0.00027
N9 -0.00092 0.00189 -0.16227
N10 -0.00060 0.00002 0.00187
N11 -0.02876 -0.02872 -0.00016
N12 0.00652 0.00864 0.00005
Se1 -0.00019 -0.00007 0.00201
Se2 0.00029 0.00066 0.01498
Se3 0.00100 -0.00057 -0.00833
Yb1 0.00023 0.00030 -0.00150
Yb2 -0.00085 0.00049 0.06170
Yb3 0.00030 -0.00051 0.00226
Yb4 -0.00050 -0.00116 0.08095
Pb1 -0.00079 -0.00026 0.02870
Pb2 0.00016 -0.00002 -0.00354
Pb3 -0.00013 -0.00064 0.00169

N9 moved by -0.00042 0.00030 -0.01499
N1 -0.00639 -0.00845 -0.00005
N2 0.02958 0.02964 0.00043
N3 -0.00216 0.00089 0.02400
N4 0.00020 0.00016 -0.00512
N5 -0.01759 0.02265 0.00015
N6 0.00276 -0.00366 -0.00026
N7 -0.00246 0.00393 0.00000
N8 0.01756 -0.02278 -0.00026
N9 0.00160 -0.00280 0.16101
N10 -0.00035 -0.00003 -0.00183
N11 -0.02974 -0.02984 -0.00046
N12 0.00651 0.00863 0.00004
Se1 0.00002 0.00018 -0.00203
Se2 -0.00015 0.00040 -0.01436
Se3 -0.00120 0.00040 0.00864
Yb1 0.00004 0.00015 0.00139
Yb2 0.00093 0.00033 -0.06134
Yb3 0.00041 0.00002 -0.00239
Yb4 -0.00018 0.00005 -0.08248
Pb1 0.00067 0.00002 -0.02583
Pb2 -0.00009 -0.00028 0.00181
Pb3 0.00006 0.00038 -0.00106

N10 moved by 0.01498 0.00000 0.00070
N1 -0.00641 -0.00846 -0.00005
N2 0.02912 0.02910 0.00038
N3 -0.00017 0.00021 -0.00020
N4 0.02202 0.00012 0.00096
N5 -0.01757 0.02263 0.00014
N6 0.00290 -0.00384 -0.00007
N7 -0.00260 0.00410 0.00019
N8 0.01754 -0.02275 -0.00026
N9 -0.00075 -0.00053 0.00011
N10 -0.14547 -0.00001 -0.00379
N11 -0.02926 -0.02930 -0.00024
N12 0.00651 0.00864 0.00005
Se1 0.00858 0.00002 0.00044
Se2 0.00006 0.00053 0.00034
Se3 -0.00459 -0.00006 -0.00001
Yb1 0.02441 0.00019 0.00076
Yb2 0.00080 0.00045 0.00007
Yb3 0.08765 -0.00013 0.00135
Yb4 0.00015 -0.00054 0.00004
Pb1 -0.00048 -0.00010 -0.00008
Pb2 0.00764 -0.00015 -0.00050
Pb3 -0.00004 -0.00013 0.00038

N10 moved by -0.01498 0.00000 -0.00070
N1 -0.00640 -0.00846 -0.00005
N2 0.02907 0.02907 0.00051
N3 0.00079 0.00021 -0.00014
N4 -0.02237 0.00011 -0.00111
N5 -0.01757 0.02263 0.00014
N6 0.00290 -0.00384 -0.00007
N7 -0.00260 0.00410 0.00020
N8 0.01754 -0.02275 -0.00026
N9 0.00037 -0.00052 0.00018
N10 0.14390 -0.00015 0.00964
N11 -0.02925 -0.02929 -0.00039
N12 0.00651 0.00864 0.00005
Se1 -0.00875 0.00008 -0.00036
Se2 0.00015 0.00053 0.00035
Se3 0.00427 -0.00007 0.00041
Yb1 -0.02408 0.00027 -0.00149
Yb2 -0.00097 0.00045 -0.00003
Yb3 -0.08633 -0.00012 -0.00674
Yb4 -0.00009 -0.00054 0.00002
Pb1 0.00052 -0.00010 -0.00004
Pb2 -0.00749 -0.00012 -0.00119
Pb3 -0.00007 -0.00013 0.00037

N10 moved by -0.00001 0.01500 0.00022
N1 -0.00640 -0.00846 -0.00005
N2 0.02913 0.02912 0.00045
N3 0.00009 0.00019 -0.00012
N4 -0.00012 0.03270 0.00117
N5 -0.01757 0.02263 0.00014
N6 0.00290 -0.00384 -0.00007
N7 -0.00260 0.00410 0.00020
N8 0.01754 -0.02275 -0.00026
N9 -0.00007 -0.00038 0.00018
N10 -0.00040 -0.12245 -0.00204
N11 -0.02927 -0.02929 -0.00033
N12 0.00651 0.00864 0.00005
Se1 -0.00017 0.01450 0.00233
Se2 0.00008 0.00054 0.00034
Se3 -0.00013 0.00061 0.00047
Yb1 -0.00003 0.03349 0.00144
Yb2 0.00006 0.00055 -0.00004
Yb3 0.00045 0.02952 -0.00158
Yb4 -0.00003 -0.00059 0.00001
Pb1 0.00002 0.00003 -0.00003
Pb2 0.00008 0.01128 -0.00258
Pb3 -0.00003 -0.00014 0.00035

N10 moved by 0.00001 -0.01500 -0.00022
N1 -0.00641 -0.00846 -0.00005
N2 0.02906 0.02904 0.00046
N3 0.00010 0.00022 -0.00017
N4 -0.00014 -0.03228 -0.00228
N5 -0.01757 0.02263 0.00014
N6 0.00290 -0.00384 -0.00007
N7 -0.00260 0.00410 0.00020
N8 0.01754 -0.02275 -0.00026
N9 -0.00007 -0.00067 0.00007
N10 -0.00052 0.12297 0.00154
N11 -0.02924 -0.02929 -0.00029
N12 0.00651 0.00864 0.00005
Se1 -0.00001 -0.01440 -0.00204
Se2 0.00008 0.00052 0.00034
Se3 -0.00012 -0.00078 0.00026
Yb1 0.00028 -0.03354 -0.00109
Yb2 0.00006 0.00034 0.00002
Yb3 0.00023 -0.03004 0.00203
Yb4 -0.00003 -0.00049 0.00001
Pb1 0.00001 -0.00022 0.00009
Pb2 0.00000 -0.01156 0.00068
Pb3 -0.00004 -0.00012 0.00037

N10 moved by 0.00042 -0.00030 0.01499
N1 -0.00641 -0.00847 -0.00005
N2 0.02970 0.02907 0.00043
N3 -0.00009 0.00016 0.00322
N4 0.00254 0.00094 -0.02285
N5 -0.01754 0.02262 0.00016
N6 0.00330 -0.00424 0.00000
N7 -0.00301 0.00450 0.00024
N8 0.01751 -0.02273 -0.00025
N9 -0.00021 -0.00060 0.00203
N10 -0.00308 0.00301 -0.16869
N11 -0.02992 -0.02924 -0.00011
N12 0.00652 0.00864 0.00005
Se1 0.00101 0.00434 -0.00886
Se2 0.00001 0.00049 0.00188
Se3 -0.00059 -0.00019 0.00313
Yb1 -0.00101 -0.00260 0.06327
Yb2 0.00026 0.00049 -0.00301
Yb3 0.00238 -0.00204 0.08892
Yb4 0.00008 -0.00051 -0.00227
Pb1 0.00006 -0.00004 -0.00192
Pb2 -0.00158 -0.00351 0.04698
Pb3 0.00009 -0.00009 -0.00224

N10 moved by -0.00042 0.00030 -0.01499
N1 -0.00640 -0.00845 -0.00005
N2 0.02849 0.02908 0.00047
N3 0.00029 0.00025 -0.00347
N4 -0.00290 -0.00056 0.02271
N5 -0.01759 0.02264 0.00013
N6 0.00251 -0.00344 -0.00014
N7 -0.00220 0.00370 0.00015
N8 0.01756 -0.02277 -0.00027
N9 0.00005 -0.00046 -0.00167
N10 0.00311 -0.00313 0.16605
N11 -0.02858 -0.02932 -0.00049
N12 0.00651 0.00863 0.00005
Se1 -0.00114 -0.00419 0.00860
Se2 0.00015 0.00056 -0.00116
Se3 0.00034 0.00002 -0.00247
Yb1 0.00127 0.00309 -0.06314
Yb2 -0.00015 0.00041 0.00298
Yb3 -0.00238 0.00163 -0.09067
Yb4 -0.00014 -0.00057 0.00227
Pb1 -0.00003 -0.00015 0.00182
Pb2 0.00143 0.00318 -0.04461
Pb3 -0.00016 -0.00018 0.00292

N11 moved by 0.01498 0.00000 0.00070
N1 -0.00641 -0.00847 -0.00011
N2 1.05695 1.08604 0.01855
N3 0.00008 0.00020 0.00035
N4 -0.00021 0.00020 0.00021
N5 -0.01602 0.02202 0.00044
N6 0.00296 -0.00390 -0.00006
N7 -0.00266 0.00415 0.00020
N8 0.01708 -0.02209 0.00044
N9 -0.00010 -0.00053 0.00067
N10 -0.00045 -0.00001 -0.00067
N11 -1.05870 -1.08584 -0.02338
N12 0.00653 0.00864 0.00000
Se1 -0.00007 -0.00010 0.00109
Se2 0.00007 0.00052 0.00058
Se3 -0.00013 -0.00009 0.00055
Yb1 0.00018 0.00021 -0.00013
Yb2 0.00007 0.00045 -0.00040
Yb3 0.00039 -0.00023 -0.00030
Yb4 -0.00001 -0.00053 -0.00034
Pb1 0.00003 -0.00009 -0.00047
Pb2 0.00045 -0.00044 0.00283
Pb3 -0.00002 -0.00013 -0.00004

N11 moved by -0.01498 0.00000 -0.00070
N1 -0.00640 -0.00845 0.00001
N2 -1.04348 -1.11905 -0.01741
N3 0.00012 0.00021 -0.00059
N4 -0.00009 0.00019 -0.00060
N5 -0.01913 0.02321 -0.00013
N6 0.00285 -0.00380 -0.00008
N7 -0.00255 0.00405 0.00019
N8 0.01799 -0.02337 -0.00094
N9 -0.00006 -0.00052 -0.00032
N10 -0.00050 0.00000 0.00066
N11 1.04491 1.11842 0.02232
N12 0.00650 0.00863 0.00009
Se1 -0.00009 0.00023 -0.00113
Se2 0.00009 0.00053 0.00014
Se3 -0.00011 -0.00008 0.00006
Yb1 0.00009 0.00024 0.00016
Yb2 0.00004 0.00044 0.00035
Yb3 0.00033 -0.00025 0.00016
Yb4 -0.00005 -0.00054 0.00033
Pb1 0.00000 -0.00009 0.00037
Pb2 -0.00040 0.00014 -0.00435
Pb3 -0.00005 -0.00014 0.00072

N11 moved by -0.00001 0.01500 0.00022
N1 -0.00640 -0.00845 -0.00011
N2 1.08300 1.16392 0.01866
N3 0.00007 0.00020 0.00042
N4 -0.00018 0.00019 0.00016
N5 -0.01752 0.02262 0.00144
N6 0.00297 -0.00390 -0.00006
N7 -0.00267 0.00416 0.00020
N8 0.01745 -0.02146 -0.00019
N9 -0.00010 -0.00054 0.00074
N10 -0.00048 0.00000 0.00002
N11 -1.08274 -1.16550 -0.02286
N12 0.00651 0.00863 0.00001
Se1 -0.00033 0.00045 0.00032
Se2 0.00007 0.00052 0.00062
Se3 -0.00014 -0.00009 0.00060
Yb1 0.00016 0.00030 -0.00011
Yb2 0.00007 0.00045 -0.00045
Yb3 0.00037 -0.00023 -0.00033
Yb4 -0.00001 -0.00053 -0.00039
Pb1 0.00004 -0.00009 -0.00054
Pb2 -0.00010 -0.00055 0.00197
Pb3 -0.00001 -0.00012 -0.00009

N11 moved by 0.00001 -0.01500 -0.00022
N1 -0.00641 -0.00847 0.00001
N2 -1.12314 -1.16572 -0.01907
N3 0.00012 0.00021 -0.00066
N4 -0.00012 0.00019 -0.00053
N5 -0.01758 0.02261 -0.00112
N6 0.00284 -0.00379 -0.00008
N7 -0.00254 0.00405 0.00019
N8 0.01759 -0.02400 -0.00032
N9 -0.00005 -0.00052 -0.00039
N10 -0.00047 0.00000 -0.00006
N11 1.12257 1.16688 0.02326
N12 0.00652 0.00864 0.00009
Se1 0.00018 -0.00033 -0.00028
Se2 0.00009 0.00053 0.00011
Se3 -0.00011 -0.00008 0.00001
Yb1 0.00011 0.00015 0.00010
Yb2 0.00003 0.00043 0.00041
Yb3 0.00035 -0.00024 0.00019
Yb4 -0.00005 -0.00054 0.00039
Pb1 -0.00001 -0.00010 0.00044
Pb2 0.00016 0.00023 -0.00344
Pb3 -0.00005 -0.00014 0.00077

N11 moved by 0.00042 -0.00030 0.01499
N1 -0.00635 -0.00839 -0.00011
N2 0.06825 0.07001 0.00277
N3 0.00009 0.00020 0.00001
N4 -0.00004 0.00018 -0.00004
N5 -0.01724 0.02387 0.00191
N6 0.00292 -0.00386 -0.00007
N7 -0.00262 0.00412 0.00019
N8 0.01823 -0.02288 0.00042
N9 -0.00009 -0.00053 0.00031
N10 -0.00040 -0.00002 0.00016
N11 -0.06986 -0.07094 -0.00829
N12 0.00648 0.00859 0.00000
Se1 0.00036 0.00011 0.00054
Se2 0.00008 0.00053 0.00042
Se3 -0.00013 -0.00008 0.00038
Yb1 -0.00006 0.00021 0.00030
Yb2 0.00006 0.00045 -0.00013
Yb3 0.00035 -0.00023 -0.00012
Yb4 -0.00003 -0.00054 -0.00009
Pb1 0.00002 -0.00009 -0.00017
Pb2 0.00003 -0.00057 0.00141
Pb3 -0.00003 -0.00013 0.00024

N11 moved by -0.00042 0.00030 -0.01499
N1 -0.00646 -0.00853 0.00002
N2 0.01069 0.01002 -0.00040
N3 0.00011 0.00021 -0.00029
N4 -0.00026 0.00021 -0.00037
N5 -0.01786 0.02143 -0.00156
N6 0.00288 -0.00383 -0.00007
N7 -0.00259 0.00409 0.00020
N8 0.01687 -0.02260 -0.00090
N9 -0.00007 -0.00053 0.00000
N10 -0.00055 0.00002 -0.00018
N11 -0.00944 -0.00957 0.00622
N12 0.00654 0.00869 0.00009
Se1 -0.00054 0.00001 -0.00058
Se2 0.00008 0.00053 0.00028
Se3 -0.00012 -0.00008 0.00021
Yb1 0.00034 0.00023 -0.00029
Yb2 0.00005 0.00044 0.00012
Yb3 0.00037 -0.00024 0.00001
Yb4 -0.00004 -0.00054 0.00012
Pb1 0.00000 -0.00009 0.00011
Pb2 0.00005 0.00026 -0.00318
Pb3 -0.00004 -0.00013 0.00048

N12 moved by 0.01498 0.00000 0.00070
N1 0.67587 1.05098 0.02460
N2 0.02909 0.02908 0.00040
N3 0.00010 0.00020 -0.00016
N4 -0.00015 0.00019 -0.00020
N5 -0.01794 0.02282 0.00082
N6 0.00452 -0.00425 -0.00006
N7 -0.00282 0.00454 -0.00053
N8 0.01911 -0.02294 -0.00025
N9 -0.00008 -0.00053 0.00016
N10 -0.00047 0.00000 0.00000
N11 -0.02924 -0.02929 -0.00034
N12 -0.67838 -1.05082 -0.02460
Se1 -0.00008 0.00005 -0.00002
Se2 0.00007 0.00053 0.00039
Se3 -0.00012 -0.00008 0.00030
Yb1 0.00014 0.00022 0.00001
Yb2 0.00005 0.00044 -0.00001
Yb3 0.00036 -0.00024 -0.00006
Yb4 -0.00003 -0.00054 0.00001
Pb1 0.00001 -0.00009 -0.00003
Pb2 0.00004 -0.00015 -0.00086
Pb3 -0.00004 -0.00014 0.00045

N12 moved by -0.01498 0.00000 -0.00070
N1 -0.68411 -1.00963 -0.02487
N2 0.02910 0.02908 0.00050
N3 0.00010 0.00021 -0.00013
N4 -0.00015 0.00019 -0.00021
N5 -0.01719 0.02240 -0.00055
N6 0.00128 -0.00341 -0.00004
N7 -0.00239 0.00363 0.00093
N8 0.01597 -0.02253 -0.00032
N9 -0.00008 -0.00053 0.00014
N10 -0.00047 0.00000 0.00000
N11 -0.02927 -0.02928 -0.00028
N12 0.68679 1.00984 0.02486
Se1 -0.00008 0.00005 -0.00001
Se2 0.00008 0.00053 0.00031
Se3 -0.00012 -0.00008 0.00030
Yb1 0.00014 0.00022 0.00001
Yb2 0.00005 0.00044 -0.00001
Yb3 0.00036 -0.00024 -0.00006
Yb4 -0.00003 -0.00054 0.00002
Pb1 0.00001 -0.00009 -0.00003
Pb2 0.00003 -0.00015 -0.00084
Pb3 -0.00003 -0.00013 0.00027

N12 moved by -0.00001 0.01500 0.00022
N1 1.08051 1.61508 0.03902
N2 0.02909 0.02909 0.00038
N3 0.00010 0.00020 -0.00016
N4 -0.00015 0.00019 -0.00020
N5 -0.01796 0.02403 0.00024
N6 0.00312 -0.00418 -0.00124
N7 -0.00274 0.00564 0.00019
N8 0.01783 -0.02296 0.00094
N9 -0.00008 -0.00053 0.00016
N10 -0.00047 0.00000 0.00000
N11 -0.02925 -0.02929 -0.00036
N12 -1.08040 -1.61729 -0.03915
Se1 -0.00008 0.00005 -0.00002
Se2 0.00008 0.00052 0.00039
Se3 -0.00012 -0.00008 0.00030
Yb1 0.00014 0.00022 0.00001
Yb2 0.00005 0.00044 -0.00001
Yb3 0.00036 -0.00024 -0.00006
Yb4 -0.00003 -0.00054 0.00001
Pb1 0.00001 -0.00009 -0.00003
Pb2 0.00004 -0.00015 -0.00087
Pb3 -0.00004 -0.00014 0.00046

N12 moved by 0.00001 -0.01500 -0.00022
N1 -0.98284 -1.51548 -0.03584
N2 0.02910 0.02907 0.00052
N3 0.00010 0.00021 -0.00013
N4 -0.00015 0.00019 -0.00021
N5 -0.01714 0.02120 0.00006
N6 0.00265 -0.00348 0.00112
N7 -0.00243 0.00253 0.00020
N8 0.01722 -0.02251 -0.00149
N9 -0.00008 -0.00053 0.00015
N10 -0.00047 0.00000 0.00000
N11 -0.02926 -0.02928 -0.00026
N12 0.98293 1.51805 0.03596
Se1 -0.00008 0.00005 -0.00001
Se2 0.00008 0.00053 0.00031
Se3 -0.00012 -0.00008 0.00029
Yb1 0.00014 0.00022 0.00001
Yb2 0.00005 0.00044 -0.00001
Yb3 0.00036 -0.00024 -0.00006
Yb4 -0.00003 -0.00054 0.00001
Pb1 0.00001 -0.00009 -0.00003
Pb2 0.00003 -0.00015 -0.00084
Pb3 -0.00003 -0.00013 0.00025

N12 moved by 0.00042 -0.00030 0.01499
N1 0.00849 0.01392 0.00070
N2 0.02916 0.02914 0.00038
N3 0.00010 0.00020 -0.00014
N4 -0.00015 0.00019 -0.00020
N5 -0.01692 0.02256 0.00063
N6 0.00280 -0.00506 0.00190
N7 -0.00334 0.00413 0.00049
N8 0.01752 -0.02156 0.00156
N9 -0.00008 -0.00053 0.00015
N10 -0.00047 0.00000 0.00000
N11 -0.02930 -0.02933 -0.00035
N12 -0.00820 -0.01369 -0.00506
Se1 -0.00008 0.00005 -0.00002
Se2 0.00008 0.00053 0.00033
Se3 -0.00012 -0.00008 0.00029
Yb1 0.00014 0.00022 0.00001
Yb2 0.00005 0.00044 -0.00001
Yb3 0.00036 -0.00024 -0.00006
Yb4 -0.00003 -0.00054 0.00000
Pb1 0.00001 -0.00009 -0.00003
Pb2 0.00004 -0.00015 -0.00086
Pb3 -0.00003 -0.00014 0.00029

N12 moved by -0.00042 0.00030 -0.01499
N1 -0.03815 -0.05637 -0.00255
N2 0.02903 0.02902 0.00052
N3 0.00010 0.00021 -0.00014
N4 -0.00015 0.00019 -0.00021
N5 -0.01824 0.02268 -0.00038
N6 0.00299 -0.00265 -0.00197
N7 -0.00188 0.00405 -0.00007
N8 0.01753 -0.02398 -0.00215
N9 -0.00008 -0.00053 0.00015
N10 -0.00047 0.00000 0.00000
N11 -0.02921 -0.02925 -0.00027
N12 0.03814 0.05660 0.00691
Se1 -0.00008 0.00005 -0.00001
Se2 0.00008 0.00053 0.00037
Se3 -0.00012 -0.00008 0.00030
Yb1 0.00014 0.00022 0.00001
Yb2 0.00005 0.00044 0.00000
Yb3 0.00036 -0.00024 -0.00006
Yb4 -0.00003 -0.00054 0.00003
Pb1 0.00001 -0.00009 -0.00003
Pb2 0.00003 -0.00015 -0.00084
Pb3 -0.00004 -0.00012 0.00042

Se1 moved by 0.01498 0.00000 0.00070
N1 -0.00641 -0.00846 -0.00005
N2 0.02944 0.02917 0.00000
N3 0.00021 0.00021 -0.00015
N4 0.01224 0.00018 0.00044
N5 -0.01757 0.02263 0.00014
N6 0.00290 -0.00384 -0.00007
N7 -0.00260 0.00410 0.00020
N8 0.01753 -0.02275 -0.00026
N9 -0.00018 -0.00053 0.00014
N10 0.00819 0.00003 0.00029
N11 -0.02922 -0.02955 0.00016
N12 0.00651 0.00864 0.00005
Se1 -0.03476 0.00049 -0.00108
Se2 0.00010 0.00052 0.00036
Se3 -0.00018 -0.00008 0.00030
Yb1 -0.00053 0.00025 -0.00060
Yb2 -0.00001 0.00045 -0.00001
Yb3 -0.00120 -0.00025 -0.00017
Yb4 0.00002 -0.00053 0.00001
Pb1 0.00016 -0.00009 0.00000
Pb2 0.01541 -0.00046 -0.00004
Pb3 -0.00005 -0.00013 0.00037

Se1 moved by -0.01498 0.00000 -0.00070
N1 -0.00641 -0.00846 -0.00005
N2 0.02877 0.02900 0.00090
N3 0.00034 0.00021 -0.00013
N4 -0.01251 0.00020 -0.00066
N5 -0.01756 0.02263 0.00014
N6 0.00290 -0.00384 -0.00007
N7 -0.00260 0.00410 0.00020
N8 0.01754 -0.02275 -0.00026
N9 -0.00014 -0.00053 0.00016
N10 -0.00933 0.00000 -0.00055
N11 -0.02931 -0.02905 -0.00079
N12 0.00651 0.00864 0.00005
Se1 0.03424 0.00009 0.00223
Se2 0.00011 0.00053 0.00036
Se3 -0.00018 -0.00008 0.00031
Yb1 0.00122 0.00025 -0.00062
Yb2 -0.00011 0.00045 -0.00002
Yb3 0.00207 -0.00024 -0.00001
Yb4 0.00002 -0.00054 0.00001
Pb1 -0.00018 -0.00009 -0.00004
Pb2 -0.01530 -0.00039 -0.00147
Pb3 -0.00006 -0.00013 0.00035

Se1 moved by -0.00001 0.01500 0.00022
N1 -0.00640 -0.00846 -0.00005
N2 0.02916 0.02959 0.00072
N3 0.00010 0.00021 -0.00013
N4 -0.00008 0.00062 -0.00113
N5 -0.01757 0.02263 0.00014
N6 0.00290 -0.00384 -0.00007
N7 -0.00260 0.00410 0.00020
N8 0.01754 -0.02275 -0.00027
N9 -0.00007 -0.00043 0.00007
N10 -0.00069 0.01448 0.00400
N11 -0.02941 -0.02890 -0.00023
N12 0.00651 0.00864 0.00005
Se1 0.00018 -0.01344 -0.00183
Se2 0.00008 0.00052 0.00035
Se3 -0.00013 -0.00035 0.00043
Yb1 0.00011 0.00329 -0.00043
Yb2 0.00005 0.00043 -0.00003
Yb3 0.00043 -0.00282 -0.00120
Yb4 -0.00003 -0.00053 0.00002
Pb1 0.00001 -0.00022 0.00006
Pb2 -0.00001 -0.00264 -0.00100
Pb3 -0.00004 -0.00013 0.00036

Se1 moved by 0.00001 -0.01500 -0.00022
N1 -0.00641 -0.00846 -0.00005
N2 0.02905 0.02858 0.00019
N3 0.00010 0.00020 -0.00016
N4 -0.00022 -0.00021 0.00097
N5 -0.01756 0.02263 0.00014
N6 0.00290 -0.00384 -0.00007
N7 -0.00260 0.00410 0.00020
N8 0.01754 -0.02275 -0.00025
N9 -0.00008 -0.00062 0.00026
N10 -0.00022 -0.01436 -0.00487
N11 -0.02911 -0.02968 -0.00037
N12 0.00651 0.00864 0.00005
Se1 -0.00037 0.01496 0.00229
Se2 0.00008 0.00054 0.00036
Se3 -0.00012 0.00019 0.00014
Yb1 0.00016 -0.00280 0.00052
Yb2 0.00005 0.00045 0.00002
Yb3 0.00029 0.00232 0.00121
Yb4 -0.00003 -0.00055 0.00000
Pb1 0.00002 0.00003 -0.00013
Pb2 0.00009 0.00077 -0.00077
Pb3 -0.00003 -0.00013 0.00035

Se1 moved by 0.00042 -0.00030 0.01499
N1 -0.00640 -0.00846 -0.00005
N2 0.02801 0.02893 0.00107
N3 0.00003 0.00017 0.00141
N4 0.00014 -0.00048 0.01324
N5 -0.01754 0.02259 0.00009
N6 0.00310 -0.00404 -0.00003
N7 -0.00281 0.00430 0.00022
N8 0.01752 -0.02270 -0.00031
N9 -0.00017 -0.00054 0.00218
N10 0.00057 0.00203 -0.00887
N11 -0.02815 -0.02901 0.00026
N12 0.00651 0.00863 0.00004
Se1 0.00025 -0.00089 -0.06253
Se2 0.00004 0.00051 0.00114
Se3 -0.00014 -0.00012 0.00064
Yb1 -0.00177 -0.00060 0.03931
Yb2 0.00011 0.00047 -0.00124
Yb3 0.00016 -0.00054 0.00170
Yb4 0.00003 -0.00052 -0.00120
Pb1 0.00011 -0.00013 -0.00195
Pb2 0.00041 0.00050 0.01583
Pb3 0.00002 -0.00011 -0.00093

Se1 moved by -0.00042 0.00030 -0.01499
N1 -0.00641 -0.00846 -0.00004
N2 0.03015 0.02922 -0.00014
N3 0.00016 0.00023 -0.00169
N4 -0.00045 0.00091 -0.01390
N5 -0.01759 0.02267 0.00020
N6 0.00270 -0.00364 -0.00011
N7 -0.00240 0.00390 0.00017
N8 0.01756 -0.02279 -0.00021
N9 0.00002 -0.00051 -0.00186
N10 -0.00154 -0.00201 0.00869
N11 -0.03033 -0.02956 -0.00083
N12 0.00652 0.00864 0.00005
Se1 -0.00032 0.00083 0.06434
Se2 0.00011 0.00054 -0.00043
Se3 -0.00010 -0.00003 -0.00003
Yb1 0.00197 0.00110 -0.04079
Yb2 0.00000 0.00043 0.00123
Yb3 0.00056 0.00006 -0.00189
Yb4 -0.00009 -0.00057 0.00121
Pb1 -0.00009 -0.00005 0.00188
Pb2 -0.00032 -0.00076 -0.01745
Pb3 -0.00009 -0.00015 0.00163

Se2 moved by 0.01498 0.00000 0.00070
N1 -0.00641 -0.00846 -0.00005
N2 0.02909 0.02908 0.00045
N3 0.01098 0.00028 0.00048
N4 -0.00015 0.00019 -0.00021
N5 -0.01757 0.02263 0.00014
N6 0.00371 -0.00387 0.00012
N7 -0.00181 0.00416 0.00004
N8 0.01754 -0.02275 -0.00026
N9 0.01189 -0.00053 0.00064
N10 -0.00053 0.00001 0.00001
N11 -0.02925 -0.02929 -0.00031
N12 0.00651 0.00864 0.00005
Se1 -0.00009 0.00006 0.00001
Se2 -0.03987 0.00053 -0.00209
Se3 0.00029 -0.00008 0.00031
Yb1 0.00014 0.00019 -0.00001
Yb2 -0.00131 0.00045 -0.00002
Yb3 0.00046 -0.00021 -0.00007
Yb4 0.00215 -0.00054 0.00080
Pb1 -0.00025 -0.00010 -0.00005
Pb2 0.00004 -0.00015 -0.00085
Pb3 0.01445 -0.00025 0.00088

Se2 moved by -0.01498 0.00000 -0.00070
N1 -0.00640 -0.00846 -0.00005
N2 0.02909 0.02908 0.00045
N3 -0.01074 0.00015 -0.00051
N4 -0.00015 0.00019 -0.00021
N5 -0.01757 0.02263 0.00014
N6 0.00210 -0.00383 -0.00030
N7 -0.00339 0.00406 0.00032
N8 0.01754 -0.02275 -0.00026
N9 -0.01215 -0.00052 -0.00048
N10 -0.00043 0.00000 0.00000
N11 -0.02925 -0.02929 -0.00031
N12 0.00652 0.00864 0.00005
Se1 -0.00008 0.00005 -0.00001
Se2 0.04012 0.00072 0.00160
Se3 -0.00053 -0.00008 0.00027
Yb1 0.00013 0.00022 0.00001
Yb2 0.00137 0.00042 0.00011
Yb3 0.00027 -0.00024 -0.00006
Yb4 -0.00223 -0.00052 0.00059
Pb1 0.00029 -0.00009 -0.00002
Pb2 0.00003 -0.00015 -0.00085
Pb3 -0.01451 -0.00023 -0.00047

Se2 moved by -0.00001 0.01500 0.00022
N1 -0.00640 -0.00846 -0.00005
N2 0.02910 0.02908 0.00045
N3 0.00021 0.02203 -0.00115
N4 -0.00015 0.00030 -0.00022
N5 -0.01757 0.02263 0.00014
N6 0.00304 -0.00385 0.00018
N7 -0.00253 0.00418 -0.00009
N8 0.01754 -0.02275 -0.00026
N9 -0.00011 -0.00031 0.00037
N10 -0.00047 0.00000 -0.00001
N11 -0.02925 -0.02929 -0.00031
N12 0.00651 0.00863 0.00005
Se1 -0.00008 0.00005 -0.00002
Se2 0.00001 -0.02153 -0.00053
Se3 -0.00013 0.00063 0.00026
Yb1 0.00013 0.00021 0.00002
Yb2 0.00002 -0.00306 0.00077
Yb3 0.00036 -0.00018 -0.00002
Yb4 -0.00002 0.00210 0.00066
Pb1 0.00002 -0.00067 -0.00004
Pb2 0.00003 -0.00015 -0.00084
Pb3 -0.00024 0.00040 0.00066

Se2 moved by 0.00001 -0.01500 -0.00022
N1 -0.00641 -0.00846 -0.00005
N2 0.02909 0.02908 0.00045
N3 -0.00006 -0.02157 0.00180
N4 -0.00015 0.00009 -0.00020
N5 -0.01757 0.02263 0.00014
N6 0.00275 -0.00381 -0.00032
N7 -0.00267 0.00400 0.00048
N8 0.01754 -0.02275 -0.00026
N9 -0.00003 -0.00074 -0.00032
N10 -0.00048 -0.00001 0.00001
N11 -0.02925 -0.02929 -0.00031
N12 0.00652 0.00864 0.00005
Se1 -0.00008 0.00006 -0.00001
Se2 0.00017 0.02308 0.00077
Se3 -0.00012 -0.00079 0.00038
Yb1 0.00014 0.00023 0.00001
Yb2 0.00009 0.00393 -0.00092
Yb3 0.00036 -0.00029 -0.00010
Yb4 -0.00004 -0.00316 -0.00068
Pb1 0.00001 0.00048 0.00002
Pb2 0.00004 -0.00015 -0.00086
Pb3 0.00018 -0.00122 -0.00006

Se2 moved by 0.00042 -0.00030 0.01499
N1 -0.00644 -0.00850 -0.00007
N2 0.02888 0.02882 0.00045
N3 0.00140 -0.00043 -0.01025
N4 -0.00023 0.00019 0.00149
N5 -0.01756 0.02262 0.00014
N6 0.00230 -0.00391 0.00166
N7 -0.00206 0.00408 0.00200
N8 0.01753 -0.02274 -0.00027
N9 0.00015 -0.00012 0.01499
N10 -0.00055 -0.00002 0.00152
N11 -0.02903 -0.02903 -0.00024
N12 0.00655 0.00868 0.00003
Se1 -0.00012 0.00004 0.00077
Se2 0.00036 0.00131 -0.07191
Se3 -0.00009 -0.00009 0.00036
Yb1 0.00019 0.00025 -0.00114
Yb2 -0.00012 0.00056 0.00161
Yb3 0.00042 -0.00023 -0.00116
Yb4 -0.00190 -0.00090 0.04559
Pb1 0.00010 0.00001 -0.00236
Pb2 0.00010 -0.00012 -0.00219
Pb3 0.00016 -0.00047 0.01901

Se2 moved by -0.00042 0.00030 -0.01499
N1 -0.00637 -0.00842 -0.00003
N2 0.02931 0.02933 0.00044
N3 -0.00117 0.00084 0.01007
N4 -0.00007 0.00019 -0.00190
N5 -0.01758 0.02263 0.00015
N6 0.00351 -0.00377 -0.00189
N7 -0.00315 0.00412 -0.00170
N8 0.01754 -0.02276 -0.00025
N9 -0.00029 -0.00093 -0.01438
N10 -0.00040 0.00002 -0.00152
N11 -0.02947 -0.02954 -0.00038
N12 0.00647 0.00860 0.00007
Se1 -0.00004 0.00007 -0.00079
Se2 -0.00030 -0.00032 0.07078
Se3 -0.00015 -0.00008 0.00022
Yb1 0.00008 0.00019 0.00117
Yb2 0.00022 0.00033 -0.00160
Yb3 0.00030 -0.00023 0.00104
Yb4 0.00193 -0.00016 -0.04401
Pb1 -0.00007 -0.00019 0.00232
Pb2 -0.00003 -0.00018 0.00049
Pb3 -0.00026 0.00023 -0.01831

Se3 moved by 0.01498 0.00000 0.00070
N1 -0.00641 -0.00846 -0.00005
N2 0.02909 0.02908 0.00045
N3 0.01059 0.00020 0.00039
N4 0.00192 0.00019 -0.00011
N5 -0.01757 0.02263 0.00014
N6 0.00291 -0.00384 -0.00008
N7 -0.00260 0.00410 0.00021
N8 0.01754 -0.02275 -0.00026
N9 0.00935 -0.00053 0.00051
N10 -0.00495 -0.00001 -0.00019
N11 -0.02925 -0.02929 -0.00031
N12 0.00651 0.00864 0.00005
Se1 -0.00014 0.00006 -0.00002
Se2 0.00049 0.00052 0.00037
Se3 -0.04105 -0.00009 -0.00087
Yb1 0.00056 0.00023 0.00004
Yb2 0.00508 0.00045 -0.00044
Yb3 0.00672 -0.00024 0.00010
Yb4 -0.00155 -0.00054 -0.00009
Pb1 0.01311 -0.00007 0.00068
Pb2 0.00008 -0.00015 -0.00084
Pb3 -0.00040 -0.00013 0.00034

Se3 moved by -0.01498 0.00000 -0.00070
N1 -0.00641 -0.00846 -0.00005
N2 0.02910 0.02908 0.00045
N3 -0.01036 0.00020 -0.00058
N4 -0.00222 0.00019 -0.00030
N5 -0.01757 0.02263 0.00014
N6 0.00289 -0.00384 -0.00006
N7 -0.00261 0.00410 0.00019
N8 0.01754 -0.02275 -0.00026
N9 -0.00951 -0.00053 -0.00037
N10 0.00400 0.00000 0.00023
N11 -0.02925 -0.02929 -0.00031
N12 0.00651 0.00864 0.00005
Se1 -0.00003 0.00005 -0.00001
Se2 -0.00033 0.00053 0.00034
Se3 0.04073 -0.00011 0.00291
Yb1 -0.00028 0.00020 -0.00001
Yb2 -0.00493 0.00045 -0.00092
Yb3 -0.00598 -0.00022 -0.00048
Yb4 0.00150 -0.00053 0.00005
Pb1 -0.01309 -0.00007 -0.00053
Pb2 -0.00001 -0.00015 -0.00085
Pb3 0.00033 -0.00013 0.00038

Se3 moved by -0.00001 0.01500 0.00022
N1 -0.00641 -0.00846 -0.00005
N2 0.02909 0.02908 0.00045
N3 0.00010 0.00095 -0.00007
N4 -0.00014 0.00496 -0.00012
N5 -0.01757 0.02263 0.00014
N6 0.00290 -0.00385 -0.00007
N7 -0.00260 0.00410 0.00020
N8 0.01754 -0.02275 -0.00026
N9 -0.00004 0.01316 -0.00045
N10 -0.00047 0.00069 -0.00007
N11 -0.02925 -0.02929 -0.00031
N12 0.00651 0.00864 0.00005
Se1 -0.00008 -0.00021 -0.00004
Se2 0.00008 0.00123 0.00035
Se3 -0.00009 -0.03789 -0.00085
Yb1 0.00013 0.00045 0.00007
Yb2 0.00003 -0.00135 0.00049
Yb3 0.00035 -0.00357 0.00005
Yb4 -0.00006 -0.00192 0.00045
Pb1 -0.00001 0.02414 0.00055
Pb2 0.00004 -0.00011 -0.00084
Pb3 -0.00003 -0.00063 0.00033

Se3 moved by 0.00001 -0.01500 -0.00022
N1 -0.00641 -0.00846 -0.00005
N2 0.02909 0.02908 0.00045
N3 0.00009 -0.00054 -0.00008
N4 -0.00016 -0.00458 -0.00018
N5 -0.01757 0.02263 0.00014
N6 0.00290 -0.00384 -0.00007
N7 -0.00260 0.00411 0.00019
N8 0.01754 -0.02275 -0.00026
N9 -0.00009 -0.01422 0.00022
N10 -0.00048 -0.00070 0.00004
N11 -0.02925 -0.02929 -0.00031
N12 0.00651 0.00864 0.00005
Se1 -0.00008 0.00032 0.00004
Se2 0.00008 -0.00018 0.00033
Se3 -0.00016 0.03767 0.00150
Yb1 0.00014 0.00000 -0.00005
Yb2 0.00008 0.00224 -0.00051
Yb3 0.00036 0.00310 -0.00016
Yb4 -0.00001 0.00084 -0.00043
Pb1 0.00003 -0.02425 -0.00034
Pb2 0.00003 -0.00018 -0.00086
Pb3 -0.00003 0.00037 0.00035

Se3 moved by 0.00042 -0.00030 0.01499
N1 -0.00641 -0.00846 -0.00005
N2 0.02885 0.02878 0.00045
N3 0.00024 0.00051 0.01336
N4 0.00003 -0.00029 -0.00085
N5 -0.01756 0.02262 0.00014
N6 0.00322 -0.00417 -0.00006
N7 -0.00292 0.00443 0.00019
N8 0.01753 -0.02273 -0.00026
N9 0.00101 -0.00062 -0.00840
N10 -0.00095 0.00005 0.00283
N11 -0.02901 -0.02899 -0.00023
N12 0.00651 0.00864 0.00005
Se1 -0.00011 0.00020 0.00033
Se2 0.00011 0.00045 0.00042
Se3 0.00261 0.00128 -0.12172
Yb1 0.00017 0.00025 0.00001
Yb2 -0.00143 0.00004 0.03839
Yb3 -0.00168 -0.00103 0.05360
Yb4 -0.00015 -0.00056 0.00023
Pb1 -0.00022 -0.00023 0.02674
Pb2 0.00015 -0.00024 -0.00315
Pb3 0.00005 0.00008 -0.00198

Se3 moved by -0.00042 0.00030 -0.01499
N1 -0.00640 -0.00846 -0.00005
N2 0.02933 0.02937 0.00044
N3 -0.00006 -0.00010 -0.01393
N4 -0.00033 0.00068 0.00046
N5 -0.01758 0.02264 0.00015
N6 0.00258 -0.00351 -0.00008
N7 -0.00228 0.00377 0.00021
N8 0.01755 -0.02276 -0.00026
N9 -0.00119 -0.00043 0.00856
N10 -0.00001 -0.00005 -0.00278
N11 -0.02949 -0.02958 -0.00039
N12 0.00651 0.00864 0.00005
Se1 -0.00006 -0.00009 -0.00036
Se2 0.00005 0.00061 0.00029
Se3 -0.00258 -0.00137 0.12108
Yb1 0.00010 0.00019 0.00002
Yb2 0.00145 0.00086 -0.03994
Yb3 0.00223 0.00050 -0.05054
Yb4 0.00010 -0.00052 -0.00025
Pb1 0.00030 0.00002 -0.02676
Pb2 -0.00007 -0.00006 0.00143
Pb3 -0.00011 -0.00034 0.00266

Yb1 moved by 0.01498 0.00000 0.00070
N1 -0.00640 -0.00846 -0.00005
N2 0.02910 0.02905 0.00061
N3 0.00042 0.00021 -0.00010
N4 0.05426 0.00021 -0.00012
N5 -0.01757 0.02263 0.00014
N6 0.00290 -0.00384 -0.00007
N7 -0.00260 0.00410 0.00020
N8 0.01754 -0.02275 -0.00026
N9 0.00020 -0.00053 0.00019
N10 0.02357 -0.00010 0.00090
N11 -0.02921 -0.02927 -0.00050
N12 0.00651 0.00863 0.00005
Se1 -0.00111 -0.00001 0.00033
Se2 0.00011 0.00053 0.00036
Se3 0.00017 -0.00008 0.00035
Yb1 -0.13276 0.00023 -0.00357
Yb2 -0.00021 0.00045 -0.00006
Yb3 0.06141 -0.00019 0.00266
Yb4 -0.00006 -0.00054 -0.00003
Pb1 -0.00208 -0.00009 -0.00010
Pb2 -0.00407 -0.00005 -0.00123
Pb3 -0.00006 -0.00013 0.00034

Yb1 moved by -0.01498 0.00000 -0.00070
N1 -0.00641 -0.00846 -0.00005
N2 0.02910 0.02912 0.00029
N3 0.00016 0.00021 -0.00012
N4 -0.05435 0.00026 -0.00513
N5 -0.01757 0.02263 0.00014
N6 0.00290 -0.00384 -0.00007
N7 -0.00260 0.00410 0.00020
N8 0.01754 -0.02275 -0.00026
N9 -0.00054 -0.00054 0.00014
N10 -0.02476 0.00011 -0.00130
N11 -0.02930 -0.02931 -0.00013
N12 0.00651 0.00864 0.00005
Se1 0.00061 0.00009 0.00037
Se2 0.00011 0.00052 0.00037
Se3 -0.00055 -0.00007 0.00030
Yb1 0.13319 -0.00007 0.00876
Yb2 0.00007 0.00044 -0.00005
Yb3 -0.06045 -0.00013 -0.00305
Yb4 0.00012 -0.00052 -0.00001
Pb1 0.00206 -0.00009 0.00011
Pb2 0.00422 -0.00021 -0.00089
Pb3 -0.00004 -0.00013 0.00035

Yb1 moved by -0.00001 0.01500 0.00022
N1 -0.00641 -0.00846 -0.00005
N2 0.02908 0.02918 0.00045
N3 0.00010 0.00022 -0.00013
N4 -0.00017 0.03496 -0.00075
N5 -0.01757 0.02263 0.00014
N6 0.00290 -0.00384 -0.00007
N7 -0.00260 0.00410 0.00020
N8 0.01754 -0.02275 -0.00026
N9 -0.00008 -0.00046 0.00017
N10 -0.00042 0.03384 -0.00146
N11 -0.02928 -0.02922 -0.00031
N12 0.00651 0.00864 0.00005
Se1 -0.00007 0.00312 -0.00032
Se2 0.00008 0.00052 0.00035
Se3 -0.00013 0.00014 0.00038
Yb1 0.00012 -0.19014 0.00157
Yb2 0.00005 0.00045 -0.00005
Yb3 0.00034 0.09531 0.00054
Yb4 -0.00003 -0.00057 0.00000
Pb1 0.00002 -0.00045 -0.00010
Pb2 0.00006 0.02289 -0.00070
Pb3 -0.00003 -0.00012 0.00035

Yb1 moved by 0.00001 -0.01500 -0.00022
N1 -0.00640 -0.00846 -0.00005
N2 0.02912 0.02899 0.00045
N3 0.00010 0.00020 -0.00017
N4 -0.00013 -0.03454 0.00041
N5 -0.01757 0.02263 0.00014
N6 0.00290 -0.00384 -0.00007
N7 -0.00260 0.00410 0.00020
N8 0.01754 -0.02275 -0.00026
N9 -0.00007 -0.00059 0.00006
N10 -0.00051 -0.03329 0.00107
N11 -0.02924 -0.02937 -0.00031
N12 0.00651 0.00864 0.00005
Se1 -0.00009 -0.00299 0.00010
Se2 0.00008 0.00054 0.00033
Se3 -0.00012 -0.00031 0.00031
Yb1 0.00010 0.18993 -0.00046
Yb2 0.00005 0.00043 0.00002
Yb3 0.00045 -0.09573 -0.00231
Yb4 -0.00003 -0.00051 0.00004
Pb1 0.00000 0.00026 0.00022
Pb2 -0.00003 -0.02319 -0.00015
Pb3 -0.00004 -0.00014 0.00038

Yb1 moved by 0.00042 -0.00030 0.01499
N1 -0.00640 -0.00846 -0.00005
N2 0.02920 0.02915 0.00066
N3 0.00018 0.00026 -0.00197
N4 -0.00035 -0.00272 0.08103
N5 -0.01757 0.02263 0.00015
N6 0.00262 -0.00356 -0.00012
N7 -0.00232 0.00382 0.00017
N8 0.01754 -0.02275 -0.00026
N9 0.00002 -0.00048 -0.00132
N10 -0.00161 -0.00037 0.06345
N11 -0.02940 -0.02939 -0.00002
N12 0.00651 0.00864 0.00005
Se1 -0.00189 -0.00113 0.04082
Se2 0.00013 0.00055 -0.00081
Se3 -0.00009 -0.00002 0.00027
Yb1 -0.00016 0.00795 -0.19829
Yb2 0.00002 0.00044 0.00077
Yb3 0.00531 -0.00096 -0.01022
Yb4 -0.00010 -0.00058 0.00121
Pb1 -0.00067 -0.00019 0.01160
Pb2 -0.00083 -0.00269 0.01080
Pb3 -0.00012 -0.00015 0.00211

Yb1 moved by -0.00042 0.00030 -0.01499
N1 -0.00641 -0.00847 -0.00004
N2 0.02897 0.02898 0.00024
N3 0.00000 0.00014 0.00167
N4 -0.00067 0.00321 -0.08305
N5 -0.01757 0.02263 0.00014
N6 0.00318 -0.00412 -0.00002
N7 -0.00288 0.00438 0.00023
N8 0.01754 -0.02274 -0.00026
N9 -0.00017 -0.00057 0.00159
N10 0.00065 0.00029 -0.06307
N11 -0.02909 -0.02917 -0.00060
N12 0.00652 0.00864 0.00005
Se1 0.00182 0.00109 -0.03928
Se2 0.00002 0.00050 0.00151
Se3 -0.00015 -0.00014 0.00029
Yb1 0.00127 -0.00736 0.19715
Yb2 0.00010 0.00047 -0.00070
Yb3 -0.00476 0.00047 0.01079
Yb4 0.00003 -0.00052 -0.00120
Pb1 0.00071 0.00001 -0.01178
Pb2 0.00086 0.00237 -0.01221
Pb3 0.00005 -0.00011 -0.00142

Yb2 moved by 0.01498 0.00000 0.00070
N1 -0.00641 -0.00846 -0.00005
N2 0.02909 0.02908 0.00045
N3 0.05388 0.00018 -0.00009
N4 0.00025 0.00020 -0.00017
N5 -0.01757 0.02263 0.00014
N6 0.00288 -0.00386 -0.00005
N7 -0.00262 0.00410 0.00017
N8 0.01754 -0.02275 -0.00026
N9 0.02628 -0.00050 0.00116
N10 0.00041 0.00000 0.00006
N11 -0.02925 -0.02929 -0.00031
N12 0.00651 0.00864 0.00005
Se1 -0.00006 0.00005 0.00000
Se2 -0.00122 0.00053 0.00028
Se3 0.00489 -0.00010 0.00102
Yb1 0.00002 0.00021 -0.00002
Yb2 -0.14658 0.00053 -0.00418
Yb3 -0.00158 -0.00023 -0.00019
Yb4 0.06289 -0.00062 0.00279
Pb1 -0.00242 -0.00008 -0.00033
Pb2 0.00002 -0.00015 -0.00086
Pb3 0.00306 -0.00012 0.00040

Yb2 moved by -0.01498 0.00000 -0.00070
N1 -0.00641 -0.00846 -0.00005
N2 0.02909 0.02908 0.00045
N3 -0.05280 0.00027 -0.00503
N4 -0.00055 0.00020 -0.00021
N5 -0.01757 0.02263 0.00014
N6 0.00292 -0.00384 -0.00009
N7 -0.00259 0.00411 0.00022
N8 0.01754 -0.02275 -0.00026
N9 -0.02669 -0.00049 -0.00130
N10 -0.00144 0.00000 -0.00002
N11 -0.02925 -0.02929 -0.00031
N12 0.00651 0.00864 0.00005
Se1 -0.00011 0.00005 0.00001
Se2 0.00144 0.00052 0.00042
Se3 -0.00528 -0.00011 0.00054
Yb1 0.00027 0.00019 -0.00002
Yb2 0.14602 0.00036 0.00938
Yb3 0.00235 -0.00023 -0.00002
Yb4 -0.06279 -0.00053 -0.00304
Pb1 0.00248 -0.00007 -0.00011
Pb2 0.00007 -0.00015 -0.00085
Pb3 -0.00319 -0.00015 0.00011

Yb2 moved by -0.00001 0.01500 0.00022
N1 -0.00641 -0.00846 -0.00005
N2 0.02909 0.02908 0.00045
N3 0.00004 0.02796 0.00090
N4 -0.00014 -0.00019 -0.00019
N5 -0.01757 0.02263 0.00014
N6 0.00288 -0.00386 -0.00007
N7 -0.00260 0.00407 0.00020
N8 0.01754 -0.02275 -0.00026
N9 -0.00013 0.01704 0.00157
N10 -0.00047 0.00010 -0.00001
N11 -0.02925 -0.02929 -0.00031
N12 0.00651 0.00864 0.00005
Se1 -0.00008 0.00005 -0.00001
Se2 0.00009 -0.00294 0.00053
Se3 -0.00012 -0.00188 0.00028
Yb1 0.00013 0.00023 0.00003
Yb2 0.00019 -0.15869 -0.00326
Yb3 0.00035 -0.00002 0.00004
Yb4 -0.00004 0.10250 0.00065
Pb1 0.00005 0.01504 -0.00062
Pb2 0.00004 -0.00014 -0.00086
Pb3 -0.00006 0.00087 0.00081

Yb2 moved by 0.00001 -0.01500 -0.00022
N1 -0.00641 -0.00846 -0.00005
N2 0.02910 0.02908 0.00045
N3 0.00016 -0.02755 -0.00135
N4 -0.00015 0.00056 -0.00031
N5 -0.01757 0.02263 0.00014
N6 0.00291 -0.00381 -0.00007
N7 -0.00259 0.00412 0.00020
N8 0.01754 -0.02275 -0.00026
N9 -0.00003 -0.01875 -0.00108
N10 -0.00047 -0.00011 -0.00001
N11 -0.02926 -0.02929 -0.00031
N12 0.00651 0.00864 0.00005
Se1 -0.00008 0.00006 -0.00003
Se2 0.00006 0.00402 0.00039
Se3 -0.00011 0.00169 0.00004
Yb1 0.00014 0.00022 0.00004
Yb2 -0.00012 0.16030 0.00415
Yb3 0.00037 -0.00046 -0.00018
Yb4 0.00006 -0.10361 -0.00242
Pb1 -0.00005 -0.01523 0.00122
Pb2 0.00003 -0.00016 -0.00082
Pb3 -0.00003 -0.00115 0.00023

Yb2 moved by 0.00042 -0.00030 0.01499
N1 -0.00640 -0.00846 -0.00005
N2 0.02945 0.02951 0.00043
N3 -0.00020 0.00060 0.08377
N4 -0.00009 0.00049 -0.00078
N5 -0.01759 0.02265 0.00015
N6 0.00266 -0.00358 -0.00012
N7 -0.00236 0.00385 0.00016
N8 0.01755 -0.02277 -0.00026
N9 -0.00097 -0.00253 0.06176
N10 -0.00027 0.00001 -0.00297
N11 -0.02961 -0.02971 -0.00043
N12 0.00651 0.00864 0.00004
Se1 -0.00001 0.00005 -0.00125
Se2 -0.00010 0.00141 0.00201
Se3 -0.00151 -0.00011 0.04027
Yb1 0.00009 0.00018 0.00073
Yb2 -0.00195 0.00258 -0.18403
Yb3 -0.00003 -0.00021 0.00521
Yb4 0.00573 -0.00077 -0.02431
Pb1 -0.00049 -0.00108 0.00664
Pb2 -0.00007 -0.00017 0.00142
Pb3 -0.00033 -0.00058 0.01163

Yb2 moved by -0.00042 0.00030 -0.01499
N1 -0.00641 -0.00846 -0.00004
N2 0.02873 0.02864 0.00046
N3 -0.00031 -0.00023 -0.08590
N4 -0.00021 -0.00010 0.00040
N5 -0.01755 0.02261 0.00014
N6 0.00313 -0.00409 -0.00002
N7 -0.00283 0.00435 0.00023
N8 0.01752 -0.02272 -0.00026
N9 0.00079 0.00150 -0.06120
N10 -0.00069 -0.00002 0.00302
N11 -0.02889 -0.02886 -0.00019
N12 0.00651 0.00864 0.00005
Se1 -0.00015 0.00006 0.00123
Se2 0.00026 -0.00038 -0.00124
Se3 0.00136 -0.00005 -0.03808
Yb1 0.00018 0.00025 -0.00076
Yb2 0.00288 -0.00165 0.18301
Yb3 0.00076 -0.00025 -0.00538
Yb4 -0.00596 -0.00028 0.02516
Pb1 0.00049 0.00086 -0.00642
Pb2 0.00014 -0.00013 -0.00314
Pb3 0.00026 0.00031 -0.01106

Yb3 moved by 0.01498 0.00000 0.00070
N1 -0.00641 -0.00846 -0.00005
N2 0.02911 0.02907 0.00046
N3 0.00124 0.00020 -0.00012
N4 0.03010 0.00016 0.00149
N5 -0.01757 0.02263 0.00014
N6 0.00290 -0.00384 -0.00007
N7 -0.00260 0.00410 0.00020
N8 0.01754 -0.02275 -0.00026
N9 0.00053 -0.00052 0.00021
N10 0.08619 -0.00012 0.00685
N11 -0.02925 -0.02929 -0.00032
N12 0.00651 0.00864 0.00005
Se1 -0.00163 0.00006 -0.00007
Se2 0.00020 0.00053 0.00036
Se3 0.00615 -0.00005 0.00054
Yb1 0.06101 0.00015 0.00307
Yb2 -0.00200 0.00045 -0.00010
Yb3 -0.19059 -0.00004 -0.01227
Yb4 -0.00012 -0.00054 0.00001
Pb1 0.00515 -0.00011 0.00011
Pb2 0.00362 -0.00014 -0.00058
Pb3 -0.00006 -0.00013 0.00037

Yb3 moved by -0.01498 0.00000 -0.00070
N1 -0.00640 -0.00845 -0.00005
N2 0.02909 0.02909 0.00044
N3 -0.00061 0.00020 -0.00022
N4 -0.03047 0.00015 -0.00131
N5 -0.01757 0.02263 0.00014
N6 0.00289 -0.00383 -0.00007
N7 -0.00260 0.00409 0.00019
N8 0.01753 -0.02274 -0.00026
N9 -0.00091 -0.00052 0.00013
N10 -0.08778 -0.00007 -0.00122
N11 -0.02927 -0.02929 -0.00030
N12 0.00651 0.00863 0.00005
Se1 0.00148 0.00004 0.00007
Se2 0.00001 0.00053 0.00035
Se3 -0.00648 -0.00005 -0.00002
Yb1 -0.06074 0.00020 -0.00259
Yb2 0.00184 0.00045 0.00010
Yb3 0.19197 -0.00013 0.00549
Yb4 0.00017 -0.00054 0.00004
Pb1 -0.00510 -0.00010 -0.00037
Pb2 -0.00348 -0.00015 -0.00093
Pb3 -0.00005 -0.00013 0.00037

Yb3 moved by -0.00001 0.01500 0.00022
N1 -0.00640 -0.00846 -0.00005
N2 0.02909 0.02907 0.00044
N3 0.00010 0.00024 -0.00017
N4 -0.00010 0.00995 -0.00119
N5 -0.01757 0.02263 0.00014
N6 0.00290 -0.00384 -0.00007
N7 -0.00260 0.00410 0.00020
N8 0.01754 -0.02275 -0.00026
N9 -0.00007 -0.00026 0.00002
N10 -0.00045 0.02975 0.00007
N11 -0.02925 -0.02929 -0.00030
N12 0.00651 0.00864 0.00005
Se1 -0.00006 -0.00250 -0.00043
Se2 0.00008 0.00058 0.00035
Se3 -0.00012 -0.00341 0.00032
Yb1 0.00006 0.09573 0.00190
Yb2 0.00005 0.00066 0.00012
Yb3 0.00032 -0.13609 -0.00054
Yb4 -0.00003 -0.00050 0.00003
Pb1 0.00001 0.00590 0.00008
Pb2 0.00005 0.00007 -0.00105
Pb3 -0.00003 -0.00021 0.00037

Yb3 moved by 0.00001 -0.01500 -0.00022
N1 -0.00641 -0.00846 -0.00005
N2 0.02910 0.02908 0.00045
N3 0.00010 0.00016 -0.00013
N4 -0.00020 -0.01019 0.00094
N5 -0.01757 0.02263 0.00014
N6 0.00291 -0.00385 -0.00007
N7 -0.00261 0.00411 0.00020
N8 0.01754 -0.02275 -0.00026
N9 -0.00009 -0.00080 0.00047
N10 -0.00050 -0.02976 -0.00002
N11 -0.02926 -0.02928 -0.00031
N12 0.00651 0.00864 0.00005
Se1 -0.00009 0.00267 0.00025
Se2 0.00008 0.00047 0.00037
Se3 -0.00013 0.00324 0.00049
Yb1 0.00013 -0.09535 -0.00021
Yb2 0.00006 0.00023 -0.00009
Yb3 0.00047 0.13631 -0.00107
Yb4 -0.00003 -0.00057 -0.00003
Pb1 0.00003 -0.00609 -0.00043
Pb2 0.00004 -0.00040 -0.00100
Pb3 -0.00003 -0.00005 0.00032

Yb3 moved by 0.00042 -0.00030 0.01499
N1 -0.00640 -0.00846 -0.00005
N2 0.02932 0.02934 0.00046
N3 0.00034 0.00024 -0.00384
N4 -0.00048 0.00014 0.05600
N5 -0.01758 0.02264 0.00014
N6 0.00256 -0.00351 -0.00012
N7 -0.00226 0.00376 0.00017
N8 0.01755 -0.02277 -0.00026
N9 -0.00013 -0.00051 0.00247
N10 0.00229 -0.00374 0.09065
N11 -0.02948 -0.02954 -0.00038
N12 0.00651 0.00864 0.00005
Se1 -0.00028 -0.00114 0.00175
Se2 0.00013 0.00058 -0.00076
Se3 -0.00199 -0.00063 0.05075
Yb1 0.00525 -0.00012 -0.01093
Yb2 -0.00034 0.00048 0.00526
Yb3 -0.00523 0.00562 -0.19885
Yb4 -0.00017 -0.00059 0.00276
Pb1 0.00082 -0.00022 -0.00924
Pb2 -0.00027 -0.00002 0.01130
Pb3 -0.00014 -0.00020 0.00267

Yb3 moved by -0.00042 0.00030 -0.01499
N1 -0.00641 -0.00846 -0.00005
N2 0.02887 0.02882 0.00044
N3 -0.00015 0.00017 0.00349
N4 0.00021 0.00031 -0.05669
N5 -0.01756 0.02262 0.00014
N6 0.00323 -0.00417 -0.00002
N7 -0.00294 0.00443 0.00022
N8 0.01753 -0.02273 -0.00026
N9 -0.00002 -0.00054 -0.00219
N10 -0.00250 0.00364 -0.08886
N11 -0.02902 -0.02903 -0.00024
N12 0.00651 0.00864 0.00005
Se1 0.00012 0.00123 -0.00180
Se2 0.00002 0.00047 0.00145
Se3 0.00192 0.00052 -0.05339
Yb1 -0.00480 0.00053 0.01007
Yb2 0.00045 0.00042 -0.00531
Yb3 0.00485 -0.00607 0.20126
Yb4 0.00011 -0.00050 -0.00273
Pb1 -0.00082 0.00004 0.00929
Pb2 0.00034 -0.00027 -0.01293
Pb3 0.00007 -0.00007 -0.00193

Yb4 moved by 0.01498 0.00000 0.00070
N1 -0.00641 -0.00846 -0.00005
N2 0.02910 0.02908 0.00045
N3 0.02496 0.00020 0.00119
N4 -0.00013 0.00019 -0.00023
N5 -0.01757 0.02263 0.00014
N6 0.00277 -0.00383 -0.00009
N7 -0.00273 0.00410 0.00021
N8 0.01754 -0.02275 -0.00026
N9 0.04852 -0.00056 0.00472
N10 -0.00038 0.00000 -0.00001
N11 -0.02925 -0.02929 -0.00031
N12 0.00651 0.00864 0.00005
Se1 -0.00008 0.00005 0.00000
Se2 0.00233 0.00058 0.00003
Se3 -0.00166 -0.00009 0.00025
Yb1 0.00005 0.00020 0.00001
Yb2 0.06289 0.00046 0.00304
Yb3 0.00023 -0.00023 -0.00007
Yb4 -0.13536 -0.00054 -0.00878
Pb1 0.00205 -0.00009 0.00014
Pb2 0.00003 -0.00015 -0.00084
Pb3 -0.00340 -0.00017 0.00041

Yb4 moved by -0.01498 0.00000 -0.00070
N1 -0.00641 -0.00846 -0.00005
N2 0.02910 0.02908 0.00045
N3 -0.02467 0.00016 -0.00111
N4 -0.00017 0.00019 -0.00024
N5 -0.01757 0.02263 0.00014
N6 0.00302 -0.00386 -0.00005
N7 -0.00247 0.00410 0.00019
N8 0.01754 -0.02275 -0.00026
N9 -0.04907 -0.00052 0.00022
N10 -0.00059 -0.00001 -0.00002
N11 -0.02925 -0.02929 -0.00031
N12 0.00651 0.00864 0.00005
Se1 -0.00008 0.00005 -0.00002
Se2 -0.00207 0.00050 -0.00020
Se3 0.00140 -0.00008 0.00039
Yb1 0.00023 0.00023 0.00004
Yb2 -0.06287 0.00053 -0.00279
Yb3 0.00050 -0.00024 -0.00004
Yb4 0.13561 -0.00055 0.00378
Pb1 -0.00201 -0.00009 -0.00005
Pb2 0.00004 -0.00015 -0.00085
Pb3 0.00331 -0.00012 0.00073

Yb4 moved by -0.00001 0.01500 0.00022
N1 -0.00640 -0.00846 -0.00005
N2 0.02909 0.02908 0.00045
N3 0.00005 0.02755 0.00133
N4 -0.00015 -0.00017 -0.00017
N5 -0.01757 0.02263 0.00014
N6 0.00294 -0.00386 -0.00006
N7 -0.00262 0.00413 0.00019
N8 0.01754 -0.02275 -0.00026
N9 -0.00010 0.02864 0.00137
N10 -0.00047 -0.00006 0.00000
N11 -0.02925 -0.02929 -0.00031
N12 0.00651 0.00864 0.00005
Se1 -0.00008 0.00006 0.00000
Se2 0.00004 0.00319 0.00081
Se3 -0.00012 -0.00145 0.00015
Yb1 0.00014 0.00020 0.00000
Yb2 -0.00004 0.10351 0.00231
Yb3 0.00036 -0.00020 -0.00006
Yb4 0.00009 -0.18091 -0.00461
Pb1 0.00001 0.00028 0.00007
Pb2 0.00004 -0.00014 -0.00086
Pb3 0.00003 0.01938 -0.00048

Yb4 moved by 0.00001 -0.01500 -0.00022
N1 -0.00641 -0.00846 -0.00005
N2 0.02909 0.02908 0.00045
N3 0.00016 -0.02648 -0.00177
N4 -0.00015 0.00056 -0.00019
N5 -0.01757 0.02263 0.00014
N6 0.00288 -0.00384 -0.00009
N7 -0.00261 0.00409 0.00020
N8 0.01754 -0.02275 -0.00026
N9 -0.00006 -0.02967 -0.00093
N10 -0.00048 0.00005 0.00002
N11 -0.02925 -0.02929 -0.00031
N12 0.00651 0.00864 0.00005
Se1 -0.00008 0.00005 -0.00001
Se2 0.00010 -0.00210 0.00017
Se3 -0.00012 0.00129 0.00025
Yb1 0.00014 0.00025 0.00001
Yb2 0.00007 -0.10260 -0.00060
Yb3 0.00036 -0.00027 -0.00006
Yb4 -0.00011 0.17908 0.00389
Pb1 0.00003 -0.00047 -0.00043
Pb2 0.00004 -0.00016 -0.00086
Pb3 -0.00006 -0.01963 0.00040

Yb4 moved by 0.00042 -0.00030 0.01499
N1 -0.00640 -0.00846 -0.00006
N2 0.02942 0.02947 0.00043
N3 -0.00100 -0.00204 0.06330
N4 -0.00006 0.00034 -0.00199
N5 -0.01759 0.02265 0.00015
N6 0.00307 -0.00399 -0.00004
N7 -0.00279 0.00424 0.00024
N8 0.01755 -0.02277 -0.00026
N9 0.00011 -0.00040 0.08284
N10 -0.00036 0.00003 -0.00228
N11 -0.02958 -0.02967 -0.00042
N12 0.00651 0.00864 0.00003
Se1 -0.00002 0.00008 -0.00123
Se2 -0.00189 0.00047 0.04437
Se3 -0.00025 0.00039 0.00053
Yb1 0.00007 0.00019 0.00120
Yb2 0.00599 0.00028 -0.02515
Yb3 0.00022 -0.00025 0.00269
Yb4 -0.00177 0.00152 -0.18816
Pb1 -0.00032 -0.00035 0.01038
Pb2 -0.00006 -0.00019 0.00117
Pb3 -0.00083 -0.00018 0.01226

Yb4 moved by -0.00042 0.00030 -0.01499
N1 -0.00641 -0.00846 -0.00003
N2 0.02876 0.02869 0.00046
N3 0.00121 0.00239 -0.06391
N4 -0.00023 0.00005 0.00161
N5 -0.01755 0.02261 0.00014
N6 0.00272 -0.00367 -0.00010
N7 -0.00240 0.00394 0.00016
N8 0.01752 -0.02272 -0.00026
N9 0.00044 -0.00061 -0.08063
N10 -0.00059 -0.00004 0.00227
N11 -0.02892 -0.02890 -0.00021
N12 0.00652 0.00863 0.00006
Se1 -0.00015 0.00003 0.00119
Se2 0.00194 0.00053 -0.04525
Se3 0.00000 -0.00054 0.00001
Yb1 0.00020 0.00027 -0.00119
Yb2 -0.00571 0.00061 0.02431
Yb3 0.00050 -0.00023 -0.00279
Yb4 0.00091 -0.00259 0.18928
Pb1 0.00034 0.00016 -0.01036
Pb2 0.00013 -0.00011 -0.00286
Pb3 0.00079 -0.00005 -0.01187

Pb1 moved by 0.01498 0.00000 0.00070
N1 -0.00641 -0.00846 -0.00005
N2 0.02910 0.02908 0.00044
N3 -0.00001 0.00021 -0.00010
N4 -0.00181 0.00019 -0.00031
N5 -0.01757 0.02263 0.00014
N6 0.00290 -0.00384 -0.00007
N7 -0.00260 0.00410 0.00019
N8 0.01754 -0.02275 -0.00026
N9 0.00720 -0.00053 0.00039
N10 -0.00100 0.00000 -0.00002
N11 -0.02925 -0.02929 -0.00031
N12 0.00651 0.00864 0.00005
Se1 0.00005 0.00005 -0.00001
Se2 -0.00019 0.00053 0.00032
Se3 0.01298 -0.00010 0.00081
Yb1 -0.00189 0.00022 -0.00009
Yb2 -0.00239 0.00044 -0.00016
Yb3 0.00550 -0.00023 0.00024
Yb4 0.00199 -0.00053 0.00006
Pb1 -0.02071 -0.00007 -0.00078
Pb2 0.00002 -0.00015 -0.00085
Pb3 0.00006 -0.00013 0.00036

Pb1 moved by -0.01498 0.00000 -0.00070
N1 -0.00641 -0.00846 -0.00005
N2 0.02910 0.02908 0.00045
N3 0.00020 0.00020 -0.00009
N4 0.00152 0.00019 -0.00015
N5 -0.01757 0.02263 0.00014
N6 0.00290 -0.00384 -0.00007
N7 -0.00260 0.00410 0.00020
N8 0.01754 -0.02275 -0.00026
N9 -0.00735 -0.00052 -0.00027
N10 0.00005 -0.00001 0.00003
N11 -0.02925 -0.02929 -0.00031
N12 0.00651 0.00864 0.00005
Se1 -0.00021 0.00006 -0.00003
Se2 0.00035 0.00053 0.00035
Se3 -0.01322 -0.00009 -0.00042
Yb1 0.00216 0.00022 0.00009
Yb2 0.00250 0.00044 0.00008
Yb3 -0.00479 -0.00024 -0.00025
Yb4 -0.00205 -0.00054 -0.00013
Pb1 0.02072 -0.00008 0.00115
Pb2 0.00005 -0.00015 -0.00085
Pb3 -0.00013 -0.00013 0.00035

Pb1 moved by -0.00001 0.01500 0.00022
N1 -0.00641 -0.00846 -0.00005
N2 0.02910 0.02908 0.00045
N3 0.00010 0.00018 -0.00017
N4 -0.00016 0.00478 -0.00003
N5 -0.01757 0.02263 0.00014
N6 0.00290 -0.00383 -0.00006
N7 -0.00260 0.00411 0.00019
N8 0.01754 -0.02275 -0.00026
N9 -0.00009 0.00819 0.00051
N10 -0.00047 0.00012 -0.00001
N11 -0.02925 -0.02929 -0.00031
N12 0.00651 0.00864 0.00005
Se1 -0.00008 -0.00007 -0.00006
Se2 0.00007 -0.00005 0.00040
Se3 -0.00014 0.02408 0.00081
Yb1 0.00014 -0.00013 0.00000
Yb2 0.00010 0.01558 -0.00102
Yb3 0.00035 0.00575 0.00007
Yb4 -0.00003 -0.00016 -0.00006
Pb1 0.00000 -0.05820 -0.00014
Pb2 0.00003 -0.00027 -0.00084
Pb3 -0.00004 0.00005 0.00041

Pb1 moved by 0.00001 -0.01500 -0.00022
N1 -0.00641 -0.00846 -0.00005
N2 0.02909 0.02907 0.00045
N3 0.00009 0.00022 0.00003
N4 -0.00015 -0.00439 -0.00025
N5 -0.01757 0.02263 0.00014
N6 0.00291 -0.00386 -0.00008
N7 -0.00261 0.00410 0.00020
N8 0.01754 -0.02275 -0.00026
N9 -0.00006 -0.00925 -0.00035
N10 -0.00047 -0.00012 -0.00007
N11 -0.02925 -0.02928 -0.00031
N12 0.00651 0.00864 0.00005
Se1 -0.00009 0.00017 0.00008
Se2 0.00008 0.00110 0.00029
Se3 -0.00009 -0.02432 -0.00068
Yb1 0.00014 0.00058 -0.00012
Yb2 0.00005 -0.01468 0.00013
Yb3 0.00034 -0.00624 0.00036
Yb4 -0.00004 -0.00092 0.00014
Pb1 -0.00001 0.05809 0.00090
Pb2 0.00004 -0.00002 -0.00087
Pb3 -0.00003 -0.00031 0.00027

Pb1 moved by 0.00042 -0.00030 0.01499
N1 -0.00640 -0.00845 -0.00005
N2 0.02951 0.02956 0.00043
N3 0.00006 0.00037 0.00062
N4 -0.00039 0.00020 0.00217
N5 -0.01759 0.02265 0.00015
N6 0.00252 -0.00346 -0.00014
N7 -0.00222 0.00372 0.00015
N8 0.01755 -0.02277 -0.00026
N9 -0.00073 -0.00075 0.02589
N10 -0.00043 -0.00004 -0.00185
N11 -0.02967 -0.02977 -0.00045
N12 0.00651 0.00863 0.00005
Se1 0.00003 0.00018 -0.00192
Se2 0.00017 0.00054 -0.00198
Se3 -0.00043 -0.00051 0.02707
Yb1 -0.00057 -0.00011 0.01181
Yb2 -0.00043 -0.00085 0.00650
Yb3 0.00119 0.00003 -0.00939
Yb4 -0.00036 -0.00045 0.01030
Pb1 0.00191 0.00159 -0.07343
Pb2 -0.00006 -0.00026 0.00119
Pb3 -0.00016 -0.00006 0.00316

Pb1 moved by -0.00042 0.00030 -0.01499
N1 -0.00641 -0.00847 -0.00004
N2 0.02868 0.02859 0.00047
N3 0.00014 0.00004 -0.00094
N4 0.00005 0.00021 -0.00211
N5 -0.01755 0.02261 0.00014
N6 0.00327 -0.00422 -0.00001
N7 -0.00298 0.00448 0.00024
N8 0.01752 -0.02272 -0.00026
N9 0.00071 -0.00027 -0.02864
N10 -0.00053 0.00004 0.00190
N11 -0.02883 -0.02880 -0.00017
N12 0.00652 0.00864 0.00005
Se1 -0.00019 -0.00007 0.00190
Se2 -0.00001 0.00051 0.00270
Se3 0.00011 0.00034 -0.02642
Yb1 0.00083 0.00054 -0.01157
Yb2 0.00055 0.00178 -0.00655
Yb3 -0.00045 -0.00050 0.00913
Yb4 0.00030 -0.00064 -0.01045
Pb1 -0.00194 -0.00184 0.07602
Pb2 0.00013 -0.00004 -0.00290
Pb3 0.00009 -0.00020 -0.00247

Pb2 moved by 0.01498 0.00000 0.00070
N1 -0.00641 -0.00846 -0.00005
N2 0.02969 0.02917 0.00042
N3 0.00012 0.00021 -0.00015
N4 -0.00089 0.00020 -0.00020
N5 -0.01757 0.02263 0.00014
N6 0.00290 -0.00384 -0.00007
N7 -0.00260 0.00410 0.00020
N8 0.01754 -0.02275 -0.00026
N9 -0.00006 -0.00053 0.00015
N10 0.00728 -0.00003 0.00039
N11 -0.02866 -0.02928 -0.00021
N12 0.00651 0.00864 0.00005
Se1 0.01529 0.00028 0.00062
Se2 0.00008 0.00053 0.00035
Se3 -0.00008 -0.00008 0.00029
Yb1 -0.00403 0.00025 -0.00014
Yb2 0.00003 0.00044 0.00000
Yb3 0.00373 -0.00023 0.00005
Yb4 -0.00004 -0.00054 0.00002
Pb1 0.00000 -0.00009 -0.00003
Pb2 -0.02279 -0.00047 -0.00191
Pb3 -0.00004 -0.00013 0.00036

Pb2 moved by -0.01498 0.00000 -0.00070
N1 -0.00641 -0.00846 -0.00005
N2 0.02849 0.02897 0.00050
N3 0.00007 0.00020 -0.00015
N4 0.00059 0.00019 -0.00013
N5 -0.01757 0.02263 0.00014
N6 0.00290 -0.00384 -0.00007
N7 -0.00260 0.00410 0.00020
N8 0.01754 -0.02275 -0.00026
N9 -0.00009 -0.00052 0.00015
N10 -0.00823 0.00005 -0.00042
N11 -0.02984 -0.02927 -0.00038
N12 0.00651 0.00864 0.00005
Se1 -0.01544 0.00039 -0.00079
Se2 0.00008 0.00053 0.00034
Se3 -0.00016 -0.00008 0.00029
Yb1 0.00430 0.00022 0.00025
Yb2 0.00008 0.00045 0.00000
Yb3 -0.00301 -0.00026 -0.00026
Yb4 -0.00003 -0.00054 0.00001
Pb1 0.00003 -0.00009 -0.00002
Pb2 0.02286 -0.00042 0.00025
Pb3 -0.00003 -0.00013 0.00036

Pb2 moved by -0.00001 0.01500 0.00022
N1 -0.00641 -0.00846 -0.00005
N2 0.02938 0.02891 0.00060
N3 0.00010 0.00020 -0.00015
N4 -0.00024 0.00016 0.00090
N5 -0.01756 0.02263 0.00014
N6 0.00290 -0.00384 -0.00007
N7 -0.00260 0.00410 0.00020
N8 0.01752 -0.02274 -0.00024
N9 -0.00008 -0.00057 0.00025
N10 -0.00036 0.01147 -0.00260
N11 -0.02949 -0.02963 -0.00069
N12 0.00651 0.00864 0.00005
Se1 -0.00015 -0.00081 0.00084
Se2 0.00008 0.00053 0.00036
Se3 -0.00012 -0.00004 0.00017
Yb1 0.00033 0.02331 -0.00259
Yb2 0.00005 0.00046 0.00001
Yb3 0.00034 -0.00002 0.00028
Yb4 -0.00003 -0.00053 0.00000
Pb1 0.00002 -0.00022 -0.00012
Pb2 -0.00016 -0.03342 0.00241
Pb3 -0.00003 -0.00013 0.00035

Pb2 moved by 0.00001 -0.01500 -0.00022
N1 -0.00640 -0.00846 -0.00005
N2 0.02883 0.02925 0.00028
N3 0.00010 0.00021 -0.00014
N4 -0.00007 0.00024 -0.00109
N5 -0.01757 0.02263 0.00015
N6 0.00290 -0.00384 -0.00007
N7 -0.00260 0.00410 0.00020
N8 0.01755 -0.02276 -0.00028
N9 -0.00007 -0.00048 0.00007
N10 -0.00058 -0.01141 0.00231
N11 -0.02905 -0.02894 0.00007
N12 0.00651 0.00864 0.00005
Se1 -0.00002 0.00261 -0.00083
Se2 0.00008 0.00053 0.00034
Se3 -0.00013 -0.00012 0.00040
Yb1 0.00000 -0.02281 0.00124
Yb2 0.00005 0.00043 -0.00002
Yb3 0.00037 -0.00048 -0.00032
Yb4 -0.00003 -0.00054 0.00002
Pb1 0.00001 0.00003 0.00005
Pb2 0.00017 0.03131 -0.00274
Pb3 -0.00004 -0.00013 0.00036

Pb2 moved by 0.00042 -0.00030 0.01499
N1 -0.00639 -0.00844 -0.00005
N2 0.02545 0.02617 0.00219
N3 0.00023 0.00025 -0.00305
N4 -0.00034 -0.00026 0.00221
N5 -0.01756 0.02259 0.00007
N6 0.00254 -0.00348 -0.00014
N7 -0.00224 0.00374 0.00015
N8 0.01753 -0.02271 -0.00032
N9 0.00005 -0.00047 -0.00252
N10 -0.00192 -0.00248 0.04364
N11 -0.02569 -0.02656 0.00200
N12 0.00650 0.00862 0.00004
Se1 0.00028 -0.00030 0.01656
Se2 0.00014 0.00055 -0.00099
Se3 -0.00001 -0.00004 -0.00198
Yb1 -0.00067 -0.00064 0.01151
Yb2 -0.00005 0.00040 0.00228
Yb3 0.00005 -0.00044 0.01191
Yb4 -0.00013 -0.00057 0.00203
Pb1 -0.00008 -0.00011 0.00202
Pb2 0.00246 0.00433 -0.09011
Pb3 -0.00014 -0.00017 0.00261

Pb2 moved by -0.00042 0.00030 -0.01499
N1 -0.00642 -0.00848 -0.00004
N2 0.03262 0.03187 -0.00123
N3 -0.00005 0.00016 0.00277
N4 0.00004 0.00066 -0.00263
N5 -0.01758 0.02267 0.00022
N6 0.00326 -0.00420 0.00000
N7 -0.00296 0.00446 0.00024
N8 0.01754 -0.02279 -0.00020
N9 -0.00019 -0.00058 0.00284
N10 0.00119 0.00256 -0.04800
N11 -0.03270 -0.03191 -0.00252
N12 0.00652 0.00865 0.00006
Se1 -0.00048 0.00034 -0.01670
Se2 0.00002 0.00050 0.00169
Se3 -0.00023 -0.00012 0.00260
Yb1 0.00098 0.00116 -0.01155
Yb2 0.00017 0.00050 -0.00228
Yb3 0.00066 -0.00005 -0.01230
Yb4 0.00006 -0.00051 -0.00202
Pb1 0.00011 -0.00008 -0.00207
Pb2 -0.00260 -0.00472 0.09303
Pb3 0.00007 -0.00009 -0.00191

Pb3 moved by 0.01498 0.00000 0.00070
N1 -0.00640 -0.00846 -0.00005
N2 0.02909 0.02908 0.00045
N3 0.00768 0.00020 0.00017
N4 -0.00014 0.00019 -0.00021
N5 -0.01757 0.02263 0.00014
N6 0.00279 -0.00376 -0.00017
N7 -0.00271 0.00418 0.00031
N8 0.01754 -0.02275 -0.00026
N9 -0.00046 -0.00053 0.00009
N10 -0.00045 -0.00001 0.00000
N11 -0.02925 -0.02929 -0.00031
N12 0.00651 0.00864 0.00005
Se1 -0.00008 0.00005 -0.00002
Se2 0.01455 0.00044 0.00113
Se3 -0.00049 -0.00008 0.00029
Yb1 0.00013 0.00024 0.00002
Yb2 0.00312 0.00044 0.00020
Yb3 0.00034 -0.00025 -0.00005
Yb4 -0.00339 -0.00052 -0.00019
Pb1 0.00011 -0.00010 -0.00002
Pb2 0.00003 -0.00015 -0.00086
Pb3 -0.02093 -0.00021 -0.00071

Pb3 moved by -0.01498 0.00000 -0.00070
N1 -0.00641 -0.00846 -0.00004
N2 0.02909 0.02908 0.00045
N3 -0.00748 0.00022 -0.00052
N4 -0.00016 0.00019 -0.00021
N5 -0.01757 0.02263 0.00014
N6 0.00300 -0.00392 0.00003
N7 -0.00248 0.00401 0.00009
N8 0.01754 -0.02275 -0.00026
N9 0.00032 -0.00052 0.00013
N10 -0.00050 0.00000 0.00000
N11 -0.02925 -0.02929 -0.00031
N12 0.00651 0.00864 0.00004
Se1 -0.00008 0.00005 -0.00001
Se2 -0.01440 0.00083 -0.00020
Se3 0.00025 -0.00008 0.00032
Yb1 0.00014 0.00022 0.00001
Yb2 -0.00302 0.00044 -0.00010
Yb3 0.00038 -0.00023 -0.00006
Yb4 0.00333 -0.00055 0.00013
Pb1 -0.00008 -0.00009 -0.00003
Pb2 0.00004 -0.00015 -0.00085
Pb3 0.02087 -0.00029 0.00125

Pb3 moved by -0.00001 0.01500 0.00022
N1 -0.00641 -0.00847 -0.00004
N2 0.02909 0.02908 0.00045
N3 0.00000 0.00995 0.00135
N4 -0.00015 0.00007 -0.00022
N5 -0.01757 0.02263 0.00014
N6 0.00285 -0.00320 -0.00021
N7 -0.00253 0.00462 0.00032
N8 0.01754 -0.02275 -0.00026
N9 -0.00004 -0.00062 -0.00045
N10 -0.00047 -0.00001 0.00001
N11 -0.02925 -0.02929 -0.00031
N12 0.00651 0.00863 0.00004
Se1 -0.00008 0.00005 -0.00001
Se2 0.00008 0.00166 0.00028
Se3 -0.00013 -0.00058 0.00049
Yb1 0.00014 0.00023 0.00001
Yb2 0.00008 0.00145 -0.00031
Yb3 0.00036 -0.00032 -0.00010
Yb4 -0.00010 0.01896 0.00116
Pb1 0.00001 0.00009 0.00010
Pb2 0.00004 -0.00015 -0.00086
Pb3 0.00007 -0.03204 -0.00156

Pb3 moved by 0.00001 -0.01500 -0.00022
N1 -0.00640 -0.00846 -0.00006
N2 0.02909 0.02908 0.00045
N3 0.00019 -0.00951 -0.00140
N4 -0.00015 0.00032 -0.00019
N5 -0.01757 0.02263 0.00014
N6 0.00291 -0.00444 0.00005
N7 -0.00262 0.00354 0.00004
N8 0.01754 -0.02275 -0.00026
N9 -0.00010 -0.00044 0.00053
N10 -0.00047 0.00000 0.00000
N11 -0.02925 -0.02929 -0.00031
N12 0.00652 0.00864 0.00006
Se1 -0.00008 0.00005 -0.00001
Se2 0.00008 0.00001 0.00040
Se3 -0.00012 0.00042 0.00015
Yb1 0.00014 0.00021 0.00001
Yb2 0.00003 -0.00057 0.00022
Yb3 0.00036 -0.00016 -0.00003
Yb4 -0.00002 -0.02003 0.00016
Pb1 0.00002 -0.00027 -0.00013
Pb2 0.00003 -0.00015 -0.00085
Pb3 -0.00009 0.03113 0.00105

Pb3 moved by 0.00042 -0.00030 0.01499
N1 -0.00649 -0.00856 -0.00011
N2 0.02946 0.02951 0.00043
N3 -0.00221 -0.00009 0.06160
N4 -0.00003 0.00022 -0.00257
N5 -0.01759 0.02266 0.00014
N6 0.00413 -0.00601 0.00123
N7 -0.00395 0.00625 0.00138
N8 0.01756 -0.02278 -0.00027
N9 -0.00017 -0.00031 0.00155
N10 -0.00035 0.00002 -0.00259
N11 -0.02962 -0.02972 -0.00043
N12 0.00661 0.00874 -0.00002
Se1 -0.00001 0.00008 -0.00129
Se2 0.00033 0.00058 0.01904
Se3 -0.00004 -0.00005 -0.00204
Yb1 0.00005 0.00018 0.00177
Yb2 -0.00025 0.00055 0.01147
Yb3 0.00025 -0.00024 0.00224
Yb4 -0.00087 -0.00155 0.01212
Pb1 -0.00011 -0.00007 0.00280
Pb2 -0.00007 -0.00019 0.00141
Pb3 0.00341 0.00076 -0.10784

Pb3 moved by -0.00042 0.00030 -0.01499
N1 -0.00632 -0.00836 0.00002
N2 0.02872 0.02864 0.00046
N3 0.00215 0.00043 -0.05666
N4 -0.00026 0.00017 0.00217
N5 -0.01754 0.02260 0.00015
N6 0.00160 -0.00158 -0.00142
N7 -0.00117 0.00187 -0.00104
N8 0.01751 -0.02271 -0.00025
N9 0.00002 -0.00073 -0.00123
N10 -0.00060 -0.00003 0.00258
N11 -0.02888 -0.02886 -0.00019
N12 0.00642 0.00853 0.00011
Se1 -0.00015 0.00003 0.00126
Se2 -0.00011 0.00045 -0.01829
Se3 -0.00020 -0.00011 0.00262
Yb1 0.00022 0.00026 -0.00175
Yb2 0.00035 0.00034 -0.01125
Yb3 0.00047 -0.00023 -0.00236
Yb4 0.00076 0.00045 -0.01198
Pb1 0.00014 -0.00012 -0.00283
Pb2 0.00014 -0.00011 -0.00310
Pb3 -0.00324 -0.00092 0.10300
```

### The stretched cell

Its vectors, as rows in Å, are:

```
 3.8658  -0.0011   0.1785
-0.0013   4.7043   0.0602
 0.6863  -0.5560  25.9987
```

It returned this stress in GPa, positive in tension:

```
 0.1153   0.0031  -0.0024
 0.0031   0.1234  -0.0008
-0.0024  -0.0008   0.1054
```

So its pressure is -0.1175 GPa from the relaxed cell's 0.0029, at a volume +1.20% from it. The largest force left on an atom is 41.3 meV/Å. Its displaced cells returned these forces in eV/Å, with the shifts in Å:

```
at rest
N1 -0.00463 -0.00878 -0.00004
N2 0.02624 0.03154 -0.00052
N3 0.00006 0.00034 0.00001
N4 -0.00008 0.00012 -0.00018
N5 -0.01437 0.02374 0.00036
N6 0.00175 -0.00392 -0.00014
N7 -0.00146 0.00418 0.00018
N8 0.01437 -0.02384 -0.00040
N9 0.00011 -0.00058 0.00001
N10 -0.00057 -0.00006 -0.00034
N11 -0.02642 -0.03172 0.00070
N12 0.00474 0.00896 0.00001
Se1 -0.00009 -0.00010 0.00000
Se2 -0.00005 0.00040 0.00036
Se3 -0.00008 -0.00007 0.00003
Yb1 0.00007 0.00035 -0.00007
Yb2 0.00009 0.00042 -0.00005
Yb3 0.00045 -0.00024 0.00033
Yb4 -0.00012 -0.00045 0.00008
Pb1 -0.00004 -0.00006 0.00009
Pb2 0.00003 -0.00011 -0.00063
Pb3 0.00000 -0.00016 0.00025

N1 moved by 0.01498 0.00000 0.00069
N1 -0.63550 -0.98865 -0.01723
N2 0.02624 0.03153 -0.00049
N3 0.00009 0.00033 0.00003
N4 -0.00008 0.00013 -0.00017
N5 -0.01323 0.02346 0.00048
N6 0.00142 -0.00346 0.00029
N7 -0.00032 0.00375 0.00038
N8 0.01411 -0.02359 -0.00091
N9 0.00009 -0.00057 0.00000
N10 -0.00058 -0.00007 -0.00036
N11 -0.02643 -0.03172 0.00073
N12 0.63389 0.98883 0.01700
Se1 -0.00008 -0.00010 -0.00001
Se2 -0.00004 0.00041 0.00032
Se3 -0.00008 -0.00006 0.00004
Yb1 0.00007 0.00038 -0.00008
Yb2 0.00007 0.00043 -0.00005
Yb3 0.00045 -0.00028 0.00035
Yb4 -0.00011 -0.00046 0.00007
Pb1 -0.00003 -0.00006 0.00010
Pb2 0.00003 -0.00011 -0.00063
Pb3 0.00000 -0.00016 0.00018

N1 moved by -0.01498 0.00000 -0.00069
N1 0.62663 1.02388 0.01653
N2 0.02623 0.03155 -0.00054
N3 0.00006 0.00034 0.00000
N4 -0.00008 0.00012 -0.00018
N5 -0.01551 0.02400 0.00021
N6 0.00208 -0.00435 -0.00055
N7 -0.00262 0.00459 0.00001
N8 0.01463 -0.02406 0.00010
N9 0.00011 -0.00058 0.00002
N10 -0.00057 -0.00006 -0.00034
N11 -0.02641 -0.03173 0.00066
N12 -0.62484 -1.02373 -0.01634
Se1 -0.00009 -0.00010 0.00000
Se2 -0.00005 0.00040 0.00039
Se3 -0.00008 -0.00007 0.00003
Yb1 0.00007 0.00035 -0.00008
Yb2 0.00009 0.00042 -0.00005
Yb3 0.00045 -0.00024 0.00033
Yb4 -0.00012 -0.00045 0.00007
Pb1 -0.00003 -0.00006 0.00009
Pb2 0.00003 -0.00011 -0.00064
Pb3 0.00000 -0.00015 0.00031

N1 moved by 0.00000 0.01500 0.00019
N1 -0.95767 -1.56312 -0.02553
N2 0.02623 0.03153 -0.00048
N3 0.00009 0.00033 0.00003
N4 -0.00008 0.00013 -0.00018
N5 -0.01396 0.02332 -0.00040
N6 0.00151 -0.00263 -0.00013
N7 -0.00125 0.00362 0.00097
N8 0.01401 -0.02266 -0.00041
N9 0.00009 -0.00057 0.00000
N10 -0.00058 -0.00007 -0.00036
N11 -0.02642 -0.03172 0.00075
N12 0.95776 1.56183 0.02549
Se1 -0.00008 -0.00010 -0.00001
Se2 -0.00004 0.00040 0.00031
Se3 -0.00008 -0.00006 0.00004
Yb1 0.00007 0.00038 -0.00008
Yb2 0.00008 0.00043 -0.00005
Yb3 0.00045 -0.00027 0.00035
Yb4 -0.00011 -0.00046 0.00007
Pb1 -0.00003 -0.00006 0.00010
Pb2 0.00003 -0.00011 -0.00062
Pb3 0.00000 -0.00016 0.00016

N1 moved by 0.00000 -0.01500 -0.00019
N1 1.05863 1.67017 0.02769
N2 0.02624 0.03155 -0.00056
N3 0.00006 0.00034 0.00001
N4 -0.00008 0.00012 -0.00018
N5 -0.01476 0.02414 0.00111
N6 0.00196 -0.00518 -0.00015
N7 -0.00165 0.00472 -0.00059
N8 0.01470 -0.02499 -0.00039
N9 0.00011 -0.00058 0.00002
N10 -0.00057 -0.00006 -0.00034
N11 -0.02642 -0.03173 0.00065
N12 -1.05849 -1.66851 -0.02771
Se1 -0.00009 -0.00010 0.00000
Se2 -0.00005 0.00040 0.00040
Se3 -0.00008 -0.00007 0.00004
Yb1 0.00007 0.00035 -0.00008
Yb2 0.00009 0.00042 -0.00005
Yb3 0.00045 -0.00024 0.00033
Yb4 -0.00012 -0.00045 0.00007
Pb1 -0.00003 -0.00006 0.00008
Pb2 0.00003 -0.00011 -0.00065
Pb3 0.00000 -0.00015 0.00033

N1 moved by 0.00040 -0.00032 0.01499
N1 -0.02464 -0.04035 -0.00475
N2 0.02627 0.03157 -0.00056
N3 0.00009 0.00033 0.00002
N4 -0.00008 0.00013 -0.00017
N5 -0.01428 0.02298 0.00171
N6 0.00221 -0.00396 0.00007
N7 -0.00135 0.00495 0.00170
N8 0.01386 -0.02381 -0.00024
N9 0.00009 -0.00057 0.00001
N10 -0.00058 -0.00007 -0.00036
N11 -0.02646 -0.03177 0.00066
N12 0.02461 0.04054 0.00164
Se1 -0.00008 -0.00010 -0.00002
Se2 -0.00004 0.00040 0.00033
Se3 -0.00008 -0.00006 0.00004
Yb1 0.00007 0.00038 -0.00008
Yb2 0.00008 0.00043 -0.00005
Yb3 0.00045 -0.00028 0.00035
Yb4 -0.00011 -0.00046 0.00006
Pb1 -0.00003 -0.00006 0.00010
Pb2 0.00003 -0.00011 -0.00064
Pb3 0.00000 -0.00015 0.00019

N1 moved by -0.00040 0.00032 -0.01499
N1 -0.00090 -0.00329 0.00362
N2 0.02620 0.03152 -0.00047
N3 0.00009 0.00033 0.00002
N4 -0.00008 0.00013 -0.00017
N5 -0.01446 0.02452 -0.00105
N6 0.00130 -0.00386 -0.00032
N7 -0.00156 0.00343 -0.00128
N8 0.01489 -0.02385 -0.00059
N9 0.00009 -0.00057 0.00000
N10 -0.00058 -0.00007 -0.00036
N11 -0.02638 -0.03168 0.00074
N12 0.00112 0.00338 -0.00059
Se1 -0.00009 -0.00010 -0.00001
Se2 -0.00004 0.00040 0.00037
Se3 -0.00008 -0.00006 0.00004
Yb1 0.00007 0.00038 -0.00008
Yb2 0.00008 0.00043 -0.00004
Yb3 0.00045 -0.00028 0.00035
Yb4 -0.00011 -0.00046 0.00008
Pb1 -0.00003 -0.00006 0.00010
Pb2 0.00003 -0.00011 -0.00063
Pb3 0.00000 -0.00017 0.00029

N2 moved by 0.01498 0.00000 0.00069
N1 -0.00462 -0.00879 0.00000
N2 -0.96785 -1.10711 0.03227
N3 0.00010 0.00034 -0.00029
N4 -0.00007 0.00012 -0.00047
N5 -0.01464 0.02428 -0.00017
N6 0.00172 -0.00389 -0.00014
N7 -0.00143 0.00415 0.00018
N8 0.01560 -0.02437 -0.00039
N9 0.00011 -0.00056 -0.00033
N10 -0.00058 -0.00004 0.00015
N11 0.96580 1.10639 -0.02854
N12 0.00474 0.00896 0.00006
Se1 0.00025 0.00004 -0.00089
Se2 -0.00004 0.00041 0.00020
Se3 -0.00008 -0.00006 -0.00012
Yb1 0.00006 0.00038 0.00003
Yb2 0.00007 0.00043 0.00020
Yb3 0.00045 -0.00028 0.00049
Yb4 -0.00012 -0.00047 0.00029
Pb1 -0.00005 -0.00006 0.00038
Pb2 0.00061 0.00026 -0.00336
Pb3 -0.00001 -0.00016 0.00050

N2 moved by -0.01498 0.00000 -0.00069
N1 -0.00463 -0.00878 -0.00007
N2 0.98508 1.08501 -0.02936
N3 0.00005 0.00033 0.00036
N4 -0.00010 0.00013 0.00013
N5 -0.01411 0.02317 0.00090
N6 0.00178 -0.00395 -0.00013
N7 -0.00150 0.00421 0.00018
N8 0.01315 -0.02328 -0.00039
N9 0.00009 -0.00058 0.00038
N10 -0.00057 -0.00010 -0.00086
N11 -0.98335 -1.08462 0.02586
N12 0.00475 0.00896 -0.00003
Se1 -0.00044 -0.00026 0.00087
Se2 -0.00006 0.00040 0.00053
Se3 -0.00009 -0.00007 0.00021
Yb1 0.00008 0.00035 -0.00018
Yb2 0.00010 0.00042 -0.00032
Yb3 0.00045 -0.00023 0.00018
Yb4 -0.00011 -0.00045 -0.00017
Pb1 -0.00002 -0.00006 -0.00022
Pb2 -0.00055 -0.00047 0.00222
Pb3 0.00001 -0.00015 -0.00003

N2 moved by 0.00000 0.01500 0.00019
N1 -0.00464 -0.00879 -0.00001
N2 -1.12366 -1.24607 0.03522
N3 0.00010 0.00034 -0.00039
N4 -0.00004 0.00011 -0.00044
N5 -0.01441 0.02479 0.00041
N6 0.00171 -0.00388 -0.00014
N7 -0.00142 0.00414 0.00018
N8 0.01449 -0.02398 -0.00124
N9 0.00011 -0.00056 -0.00042
N10 -0.00056 -0.00003 -0.00031
N11 1.12302 1.24453 -0.03200
N12 0.00475 0.00897 0.00006
Se1 0.00008 0.00031 -0.00013
Se2 -0.00004 0.00041 0.00016
Se3 -0.00007 -0.00006 -0.00018
Yb1 0.00003 0.00046 -0.00002
Yb2 0.00006 0.00043 0.00028
Yb3 0.00043 -0.00028 0.00053
Yb4 -0.00013 -0.00047 0.00036
Pb1 -0.00005 -0.00006 0.00046
Pb2 0.00024 -0.00015 -0.00290
Pb3 -0.00002 -0.00016 0.00057

N2 moved by 0.00000 -0.01500 -0.00019
N1 -0.00462 -0.00877 -0.00006
N2 1.07412 1.23922 -0.03286
N3 0.00004 0.00033 0.00045
N4 -0.00013 0.00014 0.00012
N5 -0.01431 0.02266 0.00033
N6 0.00179 -0.00396 -0.00013
N7 -0.00151 0.00422 0.00018
N8 0.01421 -0.02367 0.00045
N9 0.00009 -0.00058 0.00047
N10 -0.00059 -0.00010 -0.00042
N11 -1.07380 -1.23798 0.02979
N12 0.00474 0.00895 -0.00003
Se1 -0.00027 -0.00050 0.00017
Se2 -0.00006 0.00040 0.00057
Se3 -0.00009 -0.00007 0.00027
Yb1 0.00012 0.00026 -0.00016
Yb2 0.00011 0.00042 -0.00040
Yb3 0.00047 -0.00023 0.00014
Yb4 -0.00011 -0.00045 -0.00024
Pb1 -0.00002 -0.00006 -0.00031
Pb2 -0.00020 -0.00008 0.00182
Pb3 0.00002 -0.00015 -0.00010

N2 moved by 0.00040 -0.00032 0.01499
N1 -0.00460 -0.00874 -0.00008
N2 0.06484 0.07450 -0.00664
N3 0.00006 0.00034 0.00002
N4 -0.00016 0.00011 -0.00010
N5 -0.01493 0.02379 0.00069
N6 0.00175 -0.00392 -0.00014
N7 -0.00146 0.00418 0.00018
N8 0.01424 -0.02464 0.00093
N9 0.00011 -0.00058 0.00002
N10 -0.00062 -0.00005 -0.00046
N11 -0.06386 -0.07434 0.00337
N12 0.00471 0.00890 -0.00004
Se1 -0.00044 0.00020 0.00052
Se2 -0.00005 0.00040 0.00037
Se3 -0.00008 -0.00007 0.00003
Yb1 0.00018 0.00036 0.00007
Yb2 0.00009 0.00042 -0.00006
Yb3 0.00046 -0.00024 0.00034
Yb4 -0.00012 -0.00045 0.00007
Pb1 -0.00004 -0.00006 0.00007
Pb2 -0.00009 0.00000 0.00065
Pb3 0.00000 -0.00016 0.00024

N2 moved by -0.00040 0.00032 -0.01499
N1 -0.00465 -0.00882 0.00001
N2 0.00759 0.01127 0.00389
N3 0.00009 0.00033 0.00001
N4 0.00000 0.00014 -0.00025
N5 -0.01383 0.02368 0.00006
N6 0.00175 -0.00392 -0.00013
N7 -0.00147 0.00418 0.00018
N8 0.01449 -0.02306 -0.00169
N9 0.00009 -0.00057 0.00000
N10 -0.00053 -0.00008 -0.00025
N11 -0.00895 -0.01175 -0.00027
N12 0.00477 0.00901 0.00006
Se1 0.00029 -0.00041 -0.00056
Se2 -0.00004 0.00040 0.00035
Se3 -0.00008 -0.00006 0.00004
Yb1 -0.00004 0.00036 -0.00023
Yb2 0.00008 0.00043 -0.00004
Yb3 0.00045 -0.00027 0.00034
Yb4 -0.00011 -0.00046 0.00007
Pb1 -0.00003 -0.00006 0.00011
Pb2 0.00016 -0.00023 -0.00193
Pb3 0.00000 -0.00016 0.00025

N3 moved by 0.01498 0.00000 0.00069
N1 -0.00463 -0.00878 -0.00004
N2 0.02623 0.03154 -0.00052
N3 -0.12109 0.00037 -0.00826
N4 -0.00046 0.00012 -0.00018
N5 -0.01437 0.02374 0.00036
N6 0.00180 -0.00392 -0.00013
N7 -0.00142 0.00418 0.00018
N8 0.01437 -0.02384 -0.00040
N9 0.01485 -0.00058 0.00058
N10 -0.00114 -0.00007 -0.00037
N11 -0.02642 -0.03172 0.00070
N12 0.00474 0.00896 0.00001
Se1 -0.00011 -0.00010 -0.00002
Se2 0.01078 0.00046 0.00079
Se3 0.01018 -0.00006 0.00056
Yb1 0.00019 0.00040 -0.00008
Yb2 0.05266 0.00038 0.00483
Yb3 0.00146 -0.00028 0.00039
Yb4 0.02491 -0.00047 0.00158
Pb1 -0.00013 -0.00005 0.00010
Pb2 0.00007 -0.00011 -0.00065
Pb3 0.00755 -0.00018 0.00062

N3 moved by -0.01498 0.00000 -0.00069
N1 -0.00463 -0.00878 -0.00003
N2 0.02623 0.03154 -0.00052
N3 0.12179 0.00032 0.00293
N4 0.00028 0.00012 -0.00014
N5 -0.01437 0.02374 0.00036
N6 0.00170 -0.00392 -0.00014
N7 -0.00151 0.00418 0.00018
N8 0.01437 -0.02384 -0.00040
N9 -0.01485 -0.00056 -0.00079
N10 -0.00014 -0.00007 -0.00033
N11 -0.02642 -0.03172 0.00070
N12 0.00474 0.00896 0.00001
Se1 -0.00007 -0.00010 -0.00002
Se2 -0.01080 0.00037 -0.00022
Se3 -0.01039 -0.00006 -0.00039
Yb1 -0.00002 0.00040 -0.00009
Yb2 -0.05289 0.00045 -0.00002
Yb3 -0.00045 -0.00028 0.00031
Yb4 -0.02507 -0.00048 -0.00072
Pb1 0.00007 -0.00005 0.00010
Pb2 0.00003 -0.00011 -0.00065
Pb3 -0.00758 -0.00013 -0.00008

N3 moved by 0.00000 0.01500 0.00019
N1 -0.00463 -0.00878 -0.00003
N2 0.02624 0.03154 -0.00052
N3 0.00012 -0.11129 -0.00177
N4 -0.00008 0.00011 -0.00022
N5 -0.01437 0.02374 0.00036
N6 0.00175 -0.00387 -0.00020
N7 -0.00148 0.00423 0.00026
N8 0.01437 -0.02384 -0.00040
N9 0.00008 0.02531 -0.00019
N10 -0.00058 -0.00009 -0.00035
N11 -0.02642 -0.03172 0.00070
N12 0.00474 0.00896 0.00001
Se1 -0.00008 -0.00010 -0.00002
Se2 0.00004 0.02205 -0.00024
Se3 -0.00010 0.00066 0.00046
Yb1 0.00007 0.00039 -0.00006
Yb2 -0.00002 0.02829 0.00189
Yb3 0.00046 -0.00024 0.00033
Yb4 -0.00005 0.02514 -0.00066
Pb1 -0.00004 -0.00008 0.00020
Pb2 0.00003 -0.00011 -0.00064
Pb3 -0.00005 0.00968 0.00113

N3 moved by 0.00000 -0.01500 -0.00019
N1 -0.00463 -0.00878 -0.00004
N2 0.02623 0.03154 -0.00052
N3 0.00005 0.11253 0.00177
N4 -0.00009 0.00014 -0.00007
N5 -0.01437 0.02374 0.00036
N6 0.00176 -0.00397 -0.00006
N7 -0.00146 0.00414 0.00010
N8 0.01437 -0.02384 -0.00040
N9 0.00006 -0.02643 0.00095
N10 -0.00058 -0.00005 -0.00035
N11 -0.02642 -0.03172 0.00070
N12 0.00474 0.00896 0.00001
Se1 -0.00009 -0.00010 0.00000
Se2 -0.00011 -0.02121 0.00060
Se3 -0.00006 -0.00079 -0.00057
Yb1 0.00007 0.00037 -0.00012
Yb2 0.00019 -0.02745 -0.00240
Yb3 0.00045 -0.00031 0.00037
Yb4 -0.00018 -0.02667 0.00096
Pb1 -0.00002 -0.00004 -0.00016
Pb2 0.00003 -0.00010 -0.00064
Pb3 0.00003 -0.00997 -0.00044

N3 moved by 0.00040 -0.00032 0.01499
N1 -0.00461 -0.00877 -0.00003
N2 0.02591 0.03112 -0.00051
N3 -0.00065 0.00325 -0.18440
N4 -0.00021 0.00002 0.00194
N5 -0.01436 0.02372 0.00036
N6 0.00230 -0.00395 -0.00009
N7 -0.00201 0.00423 0.00015
N8 0.01436 -0.02381 -0.00041
N9 0.00232 -0.00136 -0.02429
N10 -0.00076 -0.00008 0.00278
N11 -0.02609 -0.03131 0.00084
N12 0.00473 0.00894 0.00001
Se1 -0.00017 -0.00010 0.00143
Se2 0.00120 -0.00147 -0.00987
Se3 0.00006 -0.00025 0.01357
Yb1 0.00016 0.00042 -0.00175
Yb2 0.00035 -0.00014 0.08528
Yb3 0.00069 -0.00024 -0.00316
Yb4 -0.00123 -0.00031 0.06369
Pb1 -0.00009 -0.00017 0.00111
Pb2 0.00016 -0.00008 -0.00335
Pb3 -0.00204 0.00030 0.05676

N3 moved by -0.00040 0.00032 -0.01499
N1 -0.00464 -0.00879 -0.00003
N2 0.02656 0.03196 -0.00053
N3 -0.00012 -0.00275 0.18797
N4 0.00005 0.00023 -0.00232
N5 -0.01439 0.02376 0.00036
N6 0.00116 -0.00387 -0.00019
N7 -0.00089 0.00410 0.00020
N8 0.01438 -0.02386 -0.00040
N9 -0.00208 0.00020 0.02418
N10 -0.00039 -0.00004 -0.00349
N11 -0.02675 -0.03214 0.00055
N12 0.00475 0.00897 0.00001
Se1 0.00000 -0.00010 -0.00146
Se2 -0.00133 0.00229 0.01089
Se3 -0.00021 0.00011 -0.01340
Yb1 -0.00002 0.00031 0.00162
Yb2 0.00044 0.00104 -0.08391
Yb3 0.00021 -0.00027 0.00387
Yb4 0.00103 -0.00054 -0.06389
Pb1 0.00001 0.00005 -0.00085
Pb2 -0.00010 -0.00013 0.00212
Pb3 0.00231 -0.00054 -0.06128

N4 moved by 0.01498 0.00000 0.00069
N1 -0.00462 -0.00878 -0.00004
N2 0.02624 0.03158 -0.00059
N3 -0.00031 0.00033 0.00003
N4 -0.11649 0.00020 -0.00824
N5 -0.01437 0.02374 0.00036
N6 0.00175 -0.00392 -0.00013
N7 -0.00146 0.00418 0.00018
N8 0.01437 -0.02384 -0.00040
N9 -0.00156 -0.00057 -0.00012
N10 0.02144 -0.00003 0.00070
N11 -0.02646 -0.03175 0.00080
N12 0.00474 0.00896 0.00001
Se1 0.01226 -0.00010 0.00055
Se2 -0.00004 0.00040 0.00036
Se3 0.00192 -0.00005 0.00020
Yb1 0.05366 0.00025 0.00473
Yb2 0.00049 0.00043 -0.00007
Yb3 0.03100 -0.00026 0.00209
Yb4 -0.00008 -0.00046 0.00005
Pb1 -0.00174 -0.00006 0.00004
Pb2 -0.00071 -0.00013 -0.00070
Pb3 0.00001 -0.00016 0.00024

N4 moved by -0.01498 0.00000 -0.00069
N1 -0.00463 -0.00878 -0.00004
N2 0.02623 0.03151 -0.00045
N3 0.00046 0.00034 0.00007
N4 0.11659 0.00017 0.00239
N5 -0.01437 0.02374 0.00036
N6 0.00175 -0.00392 -0.00014
N7 -0.00146 0.00418 0.00018
N8 0.01437 -0.02384 -0.00040
N9 0.00177 -0.00057 0.00003
N10 -0.02259 -0.00013 -0.00138
N11 -0.02637 -0.03170 0.00060
N12 0.00474 0.00896 0.00001
Se1 -0.01243 -0.00013 -0.00059
Se2 -0.00005 0.00040 0.00036
Se3 -0.00209 -0.00007 0.00003
Yb1 -0.05374 0.00037 -0.00003
Yb2 -0.00032 0.00043 -0.00012
Yb3 -0.03013 -0.00023 -0.00072
Yb4 -0.00015 -0.00046 0.00004
Pb1 0.00167 -0.00006 0.00019
Pb2 0.00078 -0.00007 -0.00058
Pb3 -0.00001 -0.00016 0.00023

N4 moved by 0.00000 0.01500 0.00019
N1 -0.00463 -0.00878 -0.00003
N2 0.02622 0.03153 -0.00053
N3 0.00008 0.00032 -0.00008
N4 -0.00014 -0.08672 0.00001
N5 -0.01437 0.02374 0.00036
N6 0.00175 -0.00393 -0.00014
N7 -0.00147 0.00418 0.00018
N8 0.01437 -0.02384 -0.00040
N9 0.00009 0.00068 0.00024
N10 -0.00063 0.03243 0.00119
N11 -0.02641 -0.03172 0.00069
N12 0.00474 0.00896 0.00001
Se1 -0.00007 0.00029 -0.00061
Se2 -0.00005 0.00051 0.00040
Se3 -0.00005 0.00476 -0.00056
Yb1 0.00016 0.03523 -0.00158
Yb2 0.00007 0.00007 0.00028
Yb3 0.00042 0.00901 0.00127
Yb4 -0.00012 -0.00082 0.00017
Pb1 -0.00003 0.00451 0.00014
Pb2 0.00006 -0.00014 -0.00120
Pb3 0.00000 -0.00028 0.00023

N4 moved by 0.00000 -0.01500 -0.00019
N1 -0.00463 -0.00878 -0.00004
N2 0.02624 0.03156 -0.00051
N3 0.00008 0.00035 0.00008
N4 -0.00005 0.08634 0.00002
N5 -0.01437 0.02374 0.00036
N6 0.00175 -0.00392 -0.00014
N7 -0.00146 0.00418 0.00018
N8 0.01437 -0.02384 -0.00040
N9 0.00009 -0.00183 -0.00002
N10 -0.00057 -0.03259 -0.00085
N11 -0.02643 -0.03172 0.00071
N12 0.00474 0.00896 0.00001
Se1 -0.00009 -0.00042 0.00038
Se2 -0.00004 0.00030 0.00035
Se3 -0.00009 -0.00488 0.00024
Yb1 0.00002 -0.03445 0.00070
Yb2 0.00009 0.00079 -0.00027
Yb3 0.00048 -0.00893 -0.00057
Yb4 -0.00010 -0.00010 -0.00005
Pb1 -0.00003 -0.00464 -0.00005
Pb2 0.00002 -0.00012 -0.00033
Pb3 0.00000 -0.00003 0.00025

N4 moved by 0.00040 -0.00032 0.01499
N1 -0.00463 -0.00878 -0.00003
N2 0.02593 0.03126 -0.00044
N3 -0.00005 0.00023 0.00213
N4 -0.00252 0.00379 -0.13781
N5 -0.01436 0.02373 0.00035
N6 0.00204 -0.00423 -0.00007
N7 -0.00176 0.00449 0.00023
N8 0.01436 -0.02382 -0.00041
N9 -0.00024 -0.00066 0.00473
N10 0.00211 0.00127 -0.02332
N11 -0.02611 -0.03145 0.00084
N12 0.00474 0.00896 0.00001
Se1 0.00016 -0.00143 0.01355
Se2 -0.00012 0.00037 0.00196
Se3 0.00010 -0.00014 -0.00063
Yb1 0.00046 -0.00211 0.08245
Yb2 0.00013 0.00050 -0.00047
Yb3 0.00008 -0.00230 0.05651
Yb4 -0.00004 -0.00042 -0.00158
Pb1 -0.00025 -0.00008 0.00201
Pb2 -0.00014 0.00093 0.00198
Pb3 0.00010 -0.00014 -0.00196

N4 moved by -0.00040 0.00032 -0.01499
N1 -0.00462 -0.00877 -0.00004
N2 0.02654 0.03183 -0.00060
N3 0.00020 0.00044 -0.00212
N4 0.00160 -0.00341 0.13662
N5 -0.01438 0.02375 0.00037
N6 0.00145 -0.00361 -0.00020
N7 -0.00116 0.00387 0.00013
N8 0.01438 -0.02386 -0.00040
N9 0.00045 -0.00048 -0.00485
N10 -0.00321 -0.00140 0.02244
N11 -0.02673 -0.03200 0.00056
N12 0.00474 0.00896 0.00001
Se1 -0.00033 0.00122 -0.01343
Se2 0.00003 0.00043 -0.00127
Se3 -0.00026 0.00001 0.00077
Yb1 0.00033 0.00279 -0.08116
Yb2 0.00003 0.00035 0.00043
Yb3 0.00085 0.00171 -0.05613
Yb4 -0.00019 -0.00050 0.00176
Pb1 0.00020 -0.00003 -0.00218
Pb2 0.00020 -0.00114 -0.00318
Pb3 -0.00010 -0.00017 0.00248

N5 moved by 0.01498 0.00000 0.00069
N1 -0.00349 -0.00841 0.00011
N2 0.02596 0.03149 -0.00105
N3 0.00009 0.00033 0.00004
N4 -0.00009 0.00013 -0.00016
N5 -0.70153 1.02557 0.01215
N6 0.00176 -0.00393 -0.00016
N7 -0.00147 0.00419 0.00014
N8 0.69989 -1.02572 -0.01244
N9 0.00009 -0.00057 0.00002
N10 -0.00058 -0.00007 -0.00034
N11 -0.02529 -0.03158 0.00095
N12 0.00437 0.00855 0.00044
Se1 -0.00009 -0.00010 0.00000
Se2 -0.00004 0.00040 0.00036
Se3 -0.00008 -0.00006 0.00005
Yb1 0.00007 0.00038 -0.00008
Yb2 0.00008 0.00043 -0.00006
Yb3 0.00045 -0.00028 0.00034
Yb4 -0.00011 -0.00046 0.00005
Pb1 -0.00003 -0.00006 0.00008
Pb2 0.00003 -0.00010 -0.00063
Pb3 0.00000 -0.00016 0.00022

N5 moved by -0.01498 0.00000 -0.00069
N1 -0.00577 -0.00913 -0.00015
N2 0.02650 0.03157 0.00001
N3 0.00006 0.00034 0.00000
N4 -0.00008 0.00012 -0.00019
N5 0.67802 -1.03700 -0.01374
N6 0.00173 -0.00392 -0.00011
N7 -0.00146 0.00417 0.00021
N8 -0.67641 1.03698 0.01397
N9 0.00011 -0.00058 -0.00001
N10 -0.00057 -0.00006 -0.00036
N11 -0.02754 -0.03185 0.00041
N12 0.00512 0.00934 -0.00041
Se1 -0.00008 -0.00009 -0.00001
Se2 -0.00005 0.00040 0.00036
Se3 -0.00008 -0.00007 0.00002
Yb1 0.00007 0.00035 -0.00008
Yb2 0.00009 0.00042 -0.00003
Yb3 0.00045 -0.00024 0.00034
Yb4 -0.00012 -0.00045 0.00009
Pb1 -0.00004 -0.00006 0.00010
Pb2 0.00003 -0.00012 -0.00063
Pb3 0.00000 -0.00016 0.00027

N5 moved by 0.00000 0.01500 0.00019
N1 -0.00485 -0.00918 -0.00078
N2 0.02677 0.03260 -0.00044
N3 0.00009 0.00033 0.00000
N4 -0.00008 0.00013 -0.00018
N5 1.07544 -1.59021 -0.02062
N6 0.00175 -0.00392 -0.00010
N7 -0.00147 0.00418 0.00023
N8 -1.07542 1.58855 0.02042
N9 0.00009 -0.00057 -0.00001
N10 -0.00058 -0.00007 -0.00037
N11 -0.02702 -0.03198 0.00152
N12 0.00501 0.01010 -0.00001
Se1 -0.00008 -0.00010 -0.00004
Se2 -0.00004 0.00040 0.00035
Se3 -0.00008 -0.00006 0.00003
Yb1 0.00007 0.00038 -0.00008
Yb2 0.00008 0.00043 -0.00003
Yb3 0.00045 -0.00027 0.00036
Yb4 -0.00011 -0.00046 0.00008
Pb1 -0.00003 -0.00006 0.00011
Pb2 0.00004 -0.00011 -0.00066
Pb3 0.00000 -0.00016 0.00026

N5 moved by 0.00000 -0.01500 -0.00019
N1 -0.00438 -0.00836 0.00073
N2 0.02567 0.03047 -0.00058
N3 0.00008 0.00033 0.00003
N4 -0.00008 0.00013 -0.00016
N5 -0.99377 1.52268 0.01985
N6 0.00175 -0.00392 -0.00018
N7 -0.00146 0.00418 0.00013
N8 0.99375 -1.52124 -0.01973
N9 0.00009 -0.00057 0.00003
N10 -0.00058 -0.00007 -0.00034
N11 -0.02579 -0.03146 -0.00014
N12 0.00444 0.00779 0.00002
Se1 -0.00009 -0.00010 0.00002
Se2 -0.00005 0.00040 0.00036
Se3 -0.00008 -0.00006 0.00005
Yb1 0.00007 0.00038 -0.00008
Yb2 0.00008 0.00043 -0.00006
Yb3 0.00045 -0.00027 0.00034
Yb4 -0.00011 -0.00046 0.00006
Pb1 -0.00003 -0.00006 0.00008
Pb2 0.00003 -0.00010 -0.00060
Pb3 0.00000 -0.00016 0.00022

N5 moved by 0.00040 -0.00032 0.01499
N1 -0.00451 -0.00955 0.00137
N2 0.02567 0.03155 -0.00021
N3 0.00009 0.00033 0.00002
N4 -0.00008 0.00013 -0.00017
N5 -0.05003 0.07679 -0.00377
N6 0.00173 -0.00388 -0.00017
N7 -0.00143 0.00413 0.00013
N8 0.04981 -0.07690 0.00065
N9 0.00009 -0.00057 0.00000
N10 -0.00058 -0.00007 -0.00035
N11 -0.02619 -0.03095 0.00199
N12 0.00515 0.00897 0.00026
Se1 -0.00008 -0.00010 -0.00005
Se2 -0.00004 0.00040 0.00035
Se3 -0.00008 -0.00006 0.00004
Yb1 0.00007 0.00038 -0.00008
Yb2 0.00008 0.00043 -0.00004
Yb3 0.00045 -0.00028 0.00035
Yb4 -0.00011 -0.00046 0.00007
Pb1 -0.00003 -0.00006 0.00010
Pb2 0.00004 -0.00011 -0.00069
Pb3 0.00000 -0.00016 0.00024

N5 moved by -0.00040 0.00032 -0.01499
N1 -0.00472 -0.00804 -0.00139
N2 0.02681 0.03153 -0.00085
N3 0.00006 0.00034 0.00002
N4 -0.00008 0.00012 -0.00018
N5 0.00431 -0.00379 0.00347
N6 0.00177 -0.00396 -0.00010
N7 -0.00150 0.00423 0.00022
N8 -0.00414 0.00379 -0.00047
N9 0.00011 -0.00058 0.00001
N10 -0.00057 -0.00006 -0.00035
N11 -0.02665 -0.03253 -0.00065
N12 0.00434 0.00893 -0.00020
Se1 -0.00009 -0.00010 0.00004
Se2 -0.00005 0.00040 0.00037
Se3 -0.00008 -0.00007 0.00003
Yb1 0.00007 0.00035 -0.00008
Yb2 0.00009 0.00042 -0.00005
Yb3 0.00045 -0.00024 0.00033
Yb4 -0.00012 -0.00045 0.00007
Pb1 -0.00003 -0.00006 0.00009
Pb2 0.00003 -0.00011 -0.00057
Pb3 0.00000 -0.00016 0.00025

N6 moved by 0.01498 0.00000 0.00069
N1 -0.00496 -0.00900 0.00043
N2 0.02621 0.03150 -0.00052
N3 0.00012 0.00032 0.00059
N4 -0.00010 0.00012 0.00012
N5 -0.01436 0.02374 0.00034
N6 -0.50740 0.95123 -0.00866
N7 0.50632 -0.95105 0.00722
N8 0.01436 -0.02383 -0.00044
N9 0.00014 -0.00058 0.00007
N10 -0.00059 -0.00007 -0.00005
N11 -0.02639 -0.03169 0.00071
N12 0.00595 0.00917 -0.00004
Se1 -0.00009 -0.00010 0.00014
Se2 0.00061 0.00055 -0.00016
Se3 -0.00009 -0.00007 0.00030
Yb1 0.00008 0.00039 -0.00029
Yb2 0.00006 0.00042 -0.00022
Yb3 0.00047 -0.00028 0.00009
Yb4 -0.00022 -0.00044 0.00026
Pb1 -0.00002 -0.00006 -0.00019
Pb2 0.00005 -0.00010 -0.00091
Pb3 -0.00013 -0.00022 0.00121

N6 moved by -0.01498 0.00000 -0.00069
N1 -0.00429 -0.00853 -0.00050
N2 0.02627 0.03159 -0.00052
N3 0.00006 0.00035 -0.00055
N4 -0.00007 0.00013 -0.00048
N5 -0.01439 0.02374 0.00038
N6 0.51828 -0.91913 0.00953
N7 -0.51661 0.91945 -0.00785
N8 0.01438 -0.02384 -0.00037
N9 0.00004 -0.00055 -0.00008
N10 -0.00056 -0.00007 -0.00068
N11 -0.02645 -0.03177 0.00069
N12 0.00353 0.00872 0.00002
Se1 -0.00008 -0.00010 -0.00018
Se2 -0.00071 0.00027 0.00084
Se3 -0.00008 -0.00006 -0.00023
Yb1 0.00006 0.00038 0.00014
Yb2 0.00009 0.00044 0.00014
Yb3 0.00044 -0.00028 0.00062
Yb4 0.00000 -0.00049 -0.00012
Pb1 -0.00005 -0.00006 0.00040
Pb2 0.00002 -0.00011 -0.00034
Pb3 0.00013 -0.00010 -0.00083

N6 moved by 0.00000 0.01500 0.00019
N1 -0.00416 -0.00749 -0.00006
N2 0.02627 0.03158 -0.00051
N3 0.00008 0.00038 -0.00002
N4 -0.00007 0.00013 -0.00050
N5 -0.01438 0.02374 0.00040
N6 0.88473 -1.65123 0.01503
N7 -0.88466 1.65020 -0.01227
N8 0.01437 -0.02384 -0.00035
N9 0.00010 -0.00055 -0.00011
N10 -0.00056 -0.00006 -0.00069
N11 -0.02645 -0.03176 0.00069
N12 0.00435 0.00845 -0.00075
Se1 -0.00008 -0.00010 -0.00019
Se2 -0.00007 0.00038 0.00043
Se3 -0.00007 -0.00006 -0.00026
Yb1 0.00006 0.00037 0.00016
Yb2 0.00006 0.00041 0.00017
Yb3 0.00044 -0.00027 0.00064
Yb4 -0.00009 -0.00047 -0.00012
Pb1 -0.00005 -0.00005 0.00042
Pb2 0.00002 -0.00011 -0.00033
Pb3 0.00015 0.00037 -0.00174

N6 moved by 0.00000 -0.01500 -0.00019
N1 -0.00506 -0.01004 0.00000
N2 0.02621 0.03151 -0.00052
N3 0.00009 0.00028 0.00005
N4 -0.00010 0.00013 0.00012
N5 -0.01437 0.02374 0.00032
N6 -0.98875 1.78679 -0.01763
N7 0.98925 -1.78518 0.01511
N8 0.01437 -0.02384 -0.00046
N9 0.00009 -0.00058 0.00011
N10 -0.00059 -0.00007 -0.00005
N11 -0.02639 -0.03169 0.00071
N12 0.00511 0.00945 0.00075
Se1 -0.00009 -0.00010 0.00014
Se2 -0.00005 0.00041 0.00030
Se3 -0.00010 -0.00006 0.00031
Yb1 0.00008 0.00038 -0.00030
Yb2 0.00009 0.00045 -0.00024
Yb3 0.00047 -0.00027 0.00009
Yb4 -0.00013 -0.00046 0.00026
Pb1 -0.00002 -0.00007 -0.00019
Pb2 0.00005 -0.00010 -0.00091
Pb3 -0.00014 -0.00070 0.00206

N6 moved by 0.00040 -0.00032 0.01499
N1 -0.00424 -0.00880 0.00015
N2 0.02623 0.03154 -0.00052
N3 0.00009 0.00026 0.00008
N4 -0.00009 0.00013 -0.00009
N5 -0.01440 0.02378 0.00033
N6 -0.03339 0.06053 -0.00451
N7 0.03335 -0.05947 0.00026
N8 0.01441 -0.02389 -0.00045
N9 0.00008 -0.00055 0.00018
N10 -0.00058 -0.00007 -0.00028
N11 -0.02641 -0.03172 0.00070
N12 0.00472 0.00822 0.00147
Se1 -0.00009 -0.00010 0.00003
Se2 0.00008 0.00064 0.00177
Se3 -0.00009 -0.00007 0.00006
Yb1 0.00008 0.00038 -0.00013
Yb2 0.00010 0.00043 -0.00010
Yb3 0.00046 -0.00028 0.00030
Yb4 -0.00013 -0.00045 0.00011
Pb1 -0.00003 -0.00005 0.00003
Pb2 0.00004 -0.00011 -0.00071
Pb3 -0.00016 -0.00038 0.00138

N6 moved by -0.00040 0.00032 -0.01499
N1 -0.00502 -0.00875 -0.00025
N2 0.02624 0.03155 -0.00051
N3 0.00009 0.00041 -0.00004
N4 -0.00008 0.00013 -0.00025
N5 -0.01435 0.02370 0.00040
N6 0.05134 -0.09475 0.00681
N7 -0.05071 0.09415 -0.00251
N8 0.01433 -0.02379 -0.00035
N9 0.00010 -0.00059 -0.00016
N10 -0.00058 -0.00007 -0.00043
N11 -0.02643 -0.03173 0.00070
N12 0.00475 0.00973 -0.00150
Se1 -0.00008 -0.00010 -0.00006
Se2 -0.00016 0.00018 -0.00102
Se3 -0.00007 -0.00006 0.00002
Yb1 0.00007 0.00038 -0.00003
Yb2 0.00005 0.00044 0.00001
Yb3 0.00045 -0.00027 0.00041
Yb4 -0.00009 -0.00048 0.00003
Pb1 -0.00004 -0.00007 0.00017
Pb2 0.00003 -0.00011 -0.00056
Pb3 0.00016 0.00007 -0.00083

N7 moved by 0.01498 0.00000 0.00069
N1 -0.00347 -0.00853 0.00009
N2 0.02627 0.03158 -0.00052
N3 0.00016 0.00033 -0.00054
N4 -0.00007 0.00013 -0.00048
N5 -0.01438 0.02374 0.00039
N6 0.51685 -0.91921 0.00897
N7 -0.51807 0.91934 -0.00745
N8 0.01438 -0.02384 -0.00038
N9 0.00015 -0.00055 -0.00008
N10 -0.00056 -0.00007 -0.00068
N11 -0.02645 -0.03177 0.00069
N12 0.00449 0.00874 -0.00047
Se1 -0.00008 -0.00010 -0.00018
Se2 0.00056 0.00044 0.00090
Se3 -0.00007 -0.00006 -0.00023
Yb1 0.00006 0.00038 0.00014
Yb2 0.00005 0.00043 0.00014
Yb3 0.00044 -0.00028 0.00062
Yb4 -0.00021 -0.00047 -0.00013
Pb1 -0.00005 -0.00006 0.00040
Pb2 0.00002 -0.00011 -0.00034
Pb3 -0.00003 -0.00010 -0.00084

N7 moved by -0.01498 0.00000 -0.00069
N1 -0.00578 -0.00901 -0.00020
N2 0.02621 0.03150 -0.00052
N3 0.00002 0.00033 0.00058
N4 -0.00010 0.00013 0.00012
N5 -0.01436 0.02374 0.00033
N6 -0.50599 0.95132 -0.00821
N7 0.50772 -0.95092 0.00694
N8 0.01436 -0.02384 -0.00043
N9 0.00003 -0.00058 0.00007
N10 -0.00059 -0.00007 -0.00005
N11 -0.02639 -0.03169 0.00071
N12 0.00500 0.00914 0.00049
Se1 -0.00009 -0.00010 0.00014
Se2 -0.00064 0.00037 -0.00022
Se3 -0.00010 -0.00007 0.00030
Yb1 0.00008 0.00039 -0.00029
Yb2 0.00010 0.00044 -0.00022
Yb3 0.00046 -0.00028 0.00009
Yb4 -0.00002 -0.00046 0.00027
Pb1 -0.00002 -0.00006 -0.00018
Pb2 0.00005 -0.00010 -0.00091
Pb3 0.00003 -0.00022 0.00121

N7 moved by 0.00000 0.01500 0.00019
N1 -0.00507 -0.00932 0.00073
N2 0.02621 0.03151 -0.00052
N3 0.00009 0.00038 0.00008
N4 -0.00010 0.00012 0.00012
N5 -0.01437 0.02375 0.00031
N6 -0.98887 1.78546 -0.01685
N7 0.98916 -1.78645 0.01429
N8 0.01437 -0.02384 -0.00045
N9 0.00009 -0.00058 0.00010
N10 -0.00059 -0.00007 -0.00005
N11 -0.02639 -0.03169 0.00071
N12 0.00515 0.01022 0.00005
Se1 -0.00009 -0.00010 0.00014
Se2 0.00001 0.00049 0.00027
Se3 -0.00009 -0.00007 0.00031
Yb1 0.00008 0.00038 -0.00030
Yb2 0.00008 0.00041 -0.00024
Yb3 0.00047 -0.00027 0.00009
Yb4 -0.00012 -0.00045 0.00025
Pb1 -0.00002 -0.00005 -0.00019
Pb2 0.00005 -0.00010 -0.00091
Pb3 -0.00003 0.00026 0.00208

N7 moved by 0.00000 -0.01500 -0.00019
N1 -0.00416 -0.00822 -0.00082
N2 0.02627 0.03158 -0.00051
N3 0.00008 0.00029 -0.00005
N4 -0.00007 0.00013 -0.00050
N5 -0.01438 0.02374 0.00042
N6 0.88484 -1.64996 0.01431
N7 -0.88457 1.65144 -0.01152
N8 0.01437 -0.02384 -0.00036
N9 0.00010 -0.00056 -0.00010
N10 -0.00056 -0.00006 -0.00070
N11 -0.02645 -0.03176 0.00069
N12 0.00430 0.00766 -0.00002
Se1 -0.00007 -0.00010 -0.00019
Se2 -0.00008 0.00032 0.00046
Se3 -0.00007 -0.00006 -0.00026
Yb1 0.00006 0.00037 0.00016
Yb2 0.00008 0.00045 0.00017
Yb3 0.00044 -0.00027 0.00064
Yb4 -0.00011 -0.00048 -0.00011
Pb1 -0.00005 -0.00007 0.00042
Pb2 0.00002 -0.00011 -0.00033
Pb3 0.00002 -0.00054 -0.00176

N7 moved by 0.00040 -0.00032 0.01499
N1 -0.00447 -0.00801 0.00142
N2 0.02623 0.03154 -0.00052
N3 0.00009 0.00042 -0.00003
N4 -0.00009 0.00013 -0.00014
N5 -0.01441 0.02379 0.00032
N6 0.04993 -0.09199 0.00261
N7 -0.04916 0.09157 -0.00655
N8 0.01440 -0.02387 -0.00044
N9 0.00010 -0.00057 0.00017
N10 -0.00058 -0.00007 -0.00033
N11 -0.02642 -0.03172 0.00070
N12 0.00422 0.00891 0.00012
Se1 -0.00009 -0.00010 0.00000
Se2 -0.00022 0.00011 0.00186
Se3 -0.00007 -0.00006 0.00002
Yb1 0.00007 0.00038 -0.00010
Yb2 0.00006 0.00044 -0.00007
Yb3 0.00046 -0.00027 0.00034
Yb4 -0.00011 -0.00047 0.00010
Pb1 -0.00004 -0.00007 0.00007
Pb2 0.00004 -0.00011 -0.00066
Pb3 0.00006 0.00002 0.00114

N7 moved by -0.00040 0.00032 -0.01499
N1 -0.00478 -0.00957 -0.00156
N2 0.02624 0.03155 -0.00051
N3 0.00006 0.00026 0.00006
N4 -0.00008 0.00012 -0.00022
N5 -0.01434 0.02369 0.00040
N6 -0.03202 0.05786 -0.00030
N7 0.03181 -0.05686 0.00430
N8 0.01434 -0.02380 -0.00037
N9 0.00010 -0.00057 -0.00016
N10 -0.00057 -0.00006 -0.00037
N11 -0.02642 -0.03173 0.00070
N12 0.00527 0.00899 -0.00011
Se1 -0.00008 -0.00010 -0.00002
Se2 0.00011 0.00069 -0.00109
Se3 -0.00009 -0.00007 0.00005
Yb1 0.00007 0.00035 -0.00005
Yb2 0.00011 0.00041 -0.00002
Yb3 0.00045 -0.00024 0.00035
Yb4 -0.00012 -0.00044 0.00005
Pb1 -0.00003 -0.00006 0.00012
Pb2 0.00003 -0.00011 -0.00060
Pb3 -0.00007 -0.00034 -0.00060

N8 moved by 0.01498 0.00000 0.00069
N1 -0.00489 -0.00910 -0.00054
N2 0.02746 0.03164 -0.00063
N3 0.00009 0.00033 0.00000
N4 -0.00008 0.00013 -0.00018
N5 0.67641 -1.03699 -0.01404
N6 0.00174 -0.00392 -0.00010
N7 -0.00145 0.00418 0.00021
N8 -0.67812 1.03691 0.01404
N9 0.00009 -0.00057 -0.00001
N10 -0.00058 -0.00007 -0.00037
N11 -0.02686 -0.03184 0.00116
N12 0.00590 0.00930 0.00009
Se1 -0.00009 -0.00010 -0.00003
Se2 -0.00004 0.00040 0.00035
Se3 -0.00008 -0.00006 0.00003
Yb1 0.00007 0.00038 -0.00008
Yb2 0.00008 0.00043 -0.00003
Yb3 0.00045 -0.00028 0.00036
Yb4 -0.00011 -0.00046 0.00008
Pb1 -0.00003 -0.00006 0.00011
Pb2 0.00003 -0.00012 -0.00064
Pb3 0.00000 -0.00016 0.00026

N8 moved by -0.01498 0.00000 -0.00069
N1 -0.00437 -0.00843 0.00048
N2 0.02501 0.03143 -0.00044
N3 0.00009 0.00033 0.00003
N4 -0.00008 0.00013 -0.00016
N5 -0.69990 1.02555 0.01243
N6 0.00176 -0.00393 -0.00017
N7 -0.00147 0.00418 0.00015
N8 0.70154 -1.02566 -0.01251
N9 0.00009 -0.00057 0.00002
N10 -0.00058 -0.00007 -0.00034
N11 -0.02597 -0.03158 0.00023
N12 0.00358 0.00859 -0.00004
Se1 -0.00008 -0.00010 0.00000
Se2 -0.00004 0.00040 0.00035
Se3 -0.00008 -0.00006 0.00005
Yb1 0.00007 0.00038 -0.00008
Yb2 0.00008 0.00043 -0.00006
Yb3 0.00045 -0.00028 0.00034
Yb4 -0.00011 -0.00046 0.00006
Pb1 -0.00003 -0.00006 0.00009
Pb2 0.00003 -0.00010 -0.00063
Pb3 0.00000 -0.00016 0.00023

N8 moved by 0.00000 0.01500 0.00019
N1 -0.00438 -0.00760 0.00000
N2 0.02572 0.03139 -0.00129
N3 0.00008 0.00033 0.00004
N4 -0.00008 0.00013 -0.00015
N5 -0.99384 1.52115 0.01973
N6 0.00175 -0.00392 -0.00019
N7 -0.00146 0.00418 0.00014
N8 0.99376 -1.52284 -0.01969
N9 0.00009 -0.00057 0.00004
N10 -0.00058 -0.00007 -0.00033
N11 -0.02577 -0.03070 0.00060
N12 0.00443 0.00853 0.00079
Se1 -0.00009 -0.00010 0.00002
Se2 -0.00005 0.00040 0.00036
Se3 -0.00008 -0.00006 0.00005
Yb1 0.00007 0.00037 -0.00008
Yb2 0.00008 0.00043 -0.00007
Yb3 0.00045 -0.00027 0.00033
Yb4 -0.00011 -0.00046 0.00005
Pb1 -0.00003 -0.00006 0.00007
Pb2 0.00003 -0.00010 -0.00061
Pb3 0.00000 -0.00016 0.00022

N8 moved by 0.00000 -0.01500 -0.00019
N1 -0.00484 -0.00993 -0.00008
N2 0.02673 0.03169 0.00024
N3 0.00009 0.00033 -0.00001
N4 -0.00008 0.00013 -0.00019
N5 1.07550 -1.58865 -0.02050
N6 0.00174 -0.00392 -0.00008
N7 -0.00147 0.00418 0.00021
N8 -1.07545 1.59019 0.02038
N9 0.00009 -0.00057 -0.00002
N10 -0.00058 -0.00007 -0.00038
N11 -0.02704 -0.03273 0.00080
N12 0.00503 0.00936 -0.00075
Se1 -0.00008 -0.00010 -0.00005
Se2 -0.00004 0.00040 0.00035
Se3 -0.00008 -0.00006 0.00003
Yb1 0.00007 0.00038 -0.00008
Yb2 0.00008 0.00043 -0.00002
Yb3 0.00045 -0.00027 0.00036
Yb4 -0.00011 -0.00046 0.00009
Pb1 -0.00004 -0.00006 0.00012
Pb2 0.00004 -0.00012 -0.00066
Pb3 0.00000 -0.00016 0.00027

N8 moved by 0.00040 -0.00032 0.01499
N1 -0.00516 -0.00882 0.00015
N2 0.02621 0.03070 0.00076
N3 0.00009 0.00033 0.00001
N4 -0.00008 0.00013 -0.00018
N5 0.00417 -0.00392 0.00042
N6 0.00172 -0.00386 -0.00018
N7 -0.00144 0.00414 0.00014
N8 -0.00399 0.00389 -0.00350
N9 0.00009 -0.00057 0.00000
N10 -0.00058 -0.00007 -0.00035
N11 -0.02607 -0.03170 0.00100
N12 0.00476 0.00972 0.00145
Se1 -0.00008 -0.00010 -0.00005
Se2 -0.00004 0.00040 0.00035
Se3 -0.00008 -0.00006 0.00004
Yb1 0.00007 0.00038 -0.00008
Yb2 0.00008 0.00043 -0.00004
Yb3 0.00045 -0.00027 0.00035
Yb4 -0.00011 -0.00046 0.00007
Pb1 -0.00003 -0.00006 0.00010
Pb2 0.00004 -0.00009 -0.00068
Pb3 0.00000 -0.00016 0.00024

N8 moved by -0.00040 0.00032 -0.01499
N1 -0.00410 -0.00872 -0.00020
N2 0.02625 0.03242 -0.00185
N3 0.00006 0.00034 0.00002
N4 -0.00008 0.00012 -0.00018
N5 -0.04985 0.07684 -0.00069
N6 0.00178 -0.00398 -0.00009
N7 -0.00149 0.00422 0.00021
N8 0.04970 -0.07709 0.00367
N9 0.00011 -0.00058 0.00002
N10 -0.00057 -0.00006 -0.00035
N11 -0.02678 -0.03174 0.00036
N12 0.00472 0.00821 -0.00137
Se1 -0.00009 -0.00009 0.00004
Se2 -0.00005 0.00040 0.00037
Se3 -0.00008 -0.00007 0.00003
Yb1 0.00007 0.00035 -0.00008
Yb2 0.00009 0.00042 -0.00005
Yb3 0.00045 -0.00024 0.00033
Yb4 -0.00012 -0.00045 0.00007
Pb1 -0.00003 -0.00006 0.00008
Pb2 0.00003 -0.00012 -0.00058
Pb3 0.00000 -0.00016 0.00025

N9 moved by 0.01498 0.00000 0.00069
N1 -0.00463 -0.00878 -0.00003
N2 0.02624 0.03155 -0.00052
N3 0.01503 0.00030 0.00079
N4 -0.00175 0.00012 -0.00029
N5 -0.01437 0.02374 0.00036
N6 0.00180 -0.00392 -0.00014
N7 -0.00141 0.00418 0.00019
N8 0.01437 -0.02384 -0.00040
N9 -0.11685 -0.00053 -0.00286
N10 -0.00115 -0.00007 -0.00041
N11 -0.02642 -0.03173 0.00070
N12 0.00474 0.00896 0.00001
Se1 -0.00009 -0.00010 -0.00003
Se2 0.01185 0.00037 0.00088
Se3 0.00928 -0.00007 0.00056
Yb1 0.00044 0.00040 -0.00004
Yb2 0.02661 0.00044 0.00087
Yb3 0.00119 -0.00029 0.00038
Yb4 0.04823 -0.00045 -0.00008
Pb1 0.00726 -0.00006 0.00048
Pb2 0.00006 -0.00011 -0.00061
Pb3 -0.00040 -0.00015 0.00023

N9 moved by -0.01498 0.00000 -0.00069
N1 -0.00463 -0.00878 -0.00003
N2 0.02624 0.03155 -0.00052
N3 -0.01471 0.00036 -0.00059
N4 0.00157 0.00012 -0.00013
N5 -0.01437 0.02374 0.00036
N6 0.00170 -0.00392 -0.00013
N7 -0.00152 0.00418 0.00017
N8 0.01437 -0.02384 -0.00040
N9 0.11669 -0.00062 0.00792
N10 -0.00007 -0.00007 -0.00036
N11 -0.02642 -0.03173 0.00070
N12 0.00474 0.00896 0.00001
Se1 -0.00008 -0.00010 -0.00003
Se2 -0.01188 0.00041 -0.00021
Se3 -0.00948 -0.00007 -0.00032
Yb1 -0.00028 0.00039 -0.00007
Yb2 -0.02655 0.00045 -0.00160
Yb3 -0.00022 -0.00027 0.00032
Yb4 -0.04816 -0.00045 -0.00449
Pb1 -0.00731 -0.00005 -0.00021
Pb2 0.00002 -0.00011 -0.00062
Pb3 0.00037 -0.00016 0.00027

N9 moved by 0.00000 0.01500 0.00019
N1 -0.00463 -0.00878 -0.00003
N2 0.02624 0.03155 -0.00052
N3 0.00013 0.02620 -0.00096
N4 -0.00008 0.00137 -0.00024
N5 -0.01437 0.02374 0.00036
N6 0.00173 -0.00390 -0.00012
N7 -0.00144 0.00417 0.00018
N8 0.01437 -0.02384 -0.00040
N9 0.00015 -0.09714 -0.00171
N10 -0.00058 0.00008 -0.00039
N11 -0.02642 -0.03173 0.00070
N12 0.00474 0.00896 0.00001
Se1 -0.00009 -0.00001 0.00000
Se2 -0.00008 0.00061 0.00110
Se3 -0.00009 0.01352 0.00028
Yb1 0.00007 0.00044 -0.00001
Yb2 0.00013 0.01760 -0.00097
Yb3 0.00045 0.00001 0.00033
Yb4 -0.00020 0.02882 0.00208
Pb1 -0.00005 0.00871 0.00038
Pb2 0.00003 -0.00015 -0.00061
Pb3 -0.00002 -0.00026 0.00060

N9 moved by 0.00000 -0.01500 -0.00019
N1 -0.00463 -0.00878 -0.00003
N2 0.02624 0.03154 -0.00052
N3 0.00006 -0.02554 0.00011
N4 -0.00008 -0.00114 -0.00025
N5 -0.01437 0.02374 0.00036
N6 0.00176 -0.00393 -0.00015
N7 -0.00147 0.00418 0.00018
N8 0.01437 -0.02384 -0.00040
N9 0.00004 0.09541 0.00177
N10 -0.00057 -0.00021 -0.00030
N11 -0.02642 -0.03173 0.00070
N12 0.00474 0.00896 0.00001
Se1 -0.00008 -0.00018 -0.00002
Se2 -0.00003 0.00022 -0.00017
Se3 -0.00009 -0.01367 0.00021
Yb1 0.00007 0.00029 -0.00006
Yb2 0.00005 -0.01614 0.00068
Yb3 0.00046 -0.00052 0.00021
Yb4 -0.00005 -0.02974 -0.00153
Pb1 -0.00002 -0.00883 -0.00025
Pb2 0.00003 -0.00007 -0.00064
Pb3 0.00001 -0.00006 0.00013

N9 moved by 0.00040 -0.00032 0.01499
N1 -0.00463 -0.00879 -0.00003
N2 0.02588 0.03110 -0.00051
N3 0.00226 -0.00047 -0.02415
N4 -0.00043 0.00017 0.00473
N5 -0.01435 0.02372 0.00036
N6 0.00182 -0.00403 0.00003
N7 -0.00154 0.00428 0.00035
N8 0.01436 -0.02381 -0.00041
N9 -0.00056 0.00188 -0.16201
N10 -0.00070 -0.00004 0.00131
N11 -0.02606 -0.03128 0.00085
N12 0.00475 0.00896 0.00001
Se1 -0.00019 -0.00023 0.00191
Se2 0.00015 0.00057 0.01486
Se3 0.00102 -0.00060 -0.00874
Yb1 0.00017 0.00045 -0.00144
Yb2 -0.00086 0.00053 0.06182
Yb3 0.00039 -0.00054 0.00284
Yb4 -0.00067 -0.00104 0.08081
Pb1 -0.00085 -0.00020 0.02885
Pb2 0.00015 0.00002 -0.00314
Pb3 -0.00010 -0.00068 0.00175

N9 moved by -0.00040 0.00032 -0.01499
N1 -0.00462 -0.00877 -0.00004
N2 0.02658 0.03198 -0.00053
N3 -0.00214 0.00115 0.02432
N4 0.00025 0.00009 -0.00485
N5 -0.01439 0.02375 0.00037
N6 0.00167 -0.00381 -0.00030
N7 -0.00138 0.00408 0.00001
N8 0.01438 -0.02386 -0.00040
N9 0.00154 -0.00288 0.16048
N10 -0.00046 -0.00010 -0.00198
N11 -0.02677 -0.03216 0.00055
N12 0.00474 0.00895 0.00001
Se1 0.00002 0.00003 -0.00193
Se2 -0.00025 0.00024 -0.01424
Se3 -0.00115 0.00046 0.00854
Yb1 -0.00001 0.00031 0.00116
Yb2 0.00099 0.00027 -0.06154
Yb3 0.00052 -0.00001 -0.00214
Yb4 -0.00015 0.00007 -0.08221
Pb1 0.00062 0.00004 -0.02574
Pb2 -0.00008 -0.00023 0.00185
Pb3 0.00010 0.00037 -0.00134

N10 moved by 0.01498 0.00000 0.00069
N1 -0.00463 -0.00878 -0.00003
N2 0.02626 0.03156 -0.00057
N3 -0.00021 0.00033 -0.00002
N4 0.02203 0.00005 0.00098
N5 -0.01437 0.02374 0.00036
N6 0.00174 -0.00392 -0.00013
N7 -0.00146 0.00418 0.00018
N8 0.01437 -0.02384 -0.00040
N9 -0.00056 -0.00056 0.00000
N10 -0.14493 -0.00008 -0.00412
N11 -0.02643 -0.03174 0.00076
N12 0.00474 0.00896 0.00001
Se1 0.00858 -0.00013 0.00042
Se2 -0.00006 0.00041 0.00034
Se3 -0.00451 -0.00005 -0.00026
Yb1 0.02448 0.00038 0.00070
Yb2 0.00084 0.00044 0.00001
Yb3 0.08693 -0.00018 0.00172
Yb4 0.00006 -0.00047 0.00008
Pb1 -0.00052 -0.00006 0.00004
Pb2 0.00769 -0.00011 -0.00029
Pb3 0.00000 -0.00016 0.00026

N10 moved by -0.01498 0.00000 -0.00069
N1 -0.00463 -0.00878 -0.00004
N2 0.02621 0.03153 -0.00047
N3 0.00074 0.00033 0.00002
N4 -0.02225 0.00005 -0.00107
N5 -0.01437 0.02374 0.00036
N6 0.00175 -0.00392 -0.00014
N7 -0.00146 0.00418 0.00018
N8 0.01437 -0.02384 -0.00040
N9 0.00055 -0.00056 0.00003
N10 0.14317 -0.00022 0.00919
N11 -0.02641 -0.03172 0.00064
N12 0.00474 0.00896 0.00001
Se1 -0.00878 -0.00008 -0.00036
Se2 0.00003 0.00040 0.00035
Se3 0.00427 -0.00005 0.00015
Yb1 -0.02422 0.00043 -0.00157
Yb2 -0.00092 0.00043 -0.00006
Yb3 -0.08545 -0.00016 -0.00624
Yb4 -0.00018 -0.00047 0.00008
Pb1 0.00046 -0.00006 0.00009
Pb2 -0.00755 -0.00009 -0.00098
Pb3 -0.00004 -0.00016 0.00026

N10 moved by 0.00000 0.01500 0.00019
N1 -0.00463 -0.00878 -0.00003
N2 0.02628 0.03159 -0.00050
N3 0.00004 0.00032 0.00004
N4 -0.00007 0.03265 0.00122
N5 -0.01437 0.02374 0.00036
N6 0.00175 -0.00392 -0.00014
N7 -0.00146 0.00418 0.00018
N8 0.01437 -0.02384 -0.00040
N9 0.00012 -0.00043 0.00004
N10 -0.00050 -0.12142 -0.00227
N11 -0.02645 -0.03174 0.00067
N12 0.00474 0.00896 0.00001
Se1 -0.00018 0.01437 0.00249
Se2 -0.00006 0.00041 0.00037
Se3 -0.00009 0.00064 0.00019
Yb1 -0.00007 0.03246 0.00129
Yb2 0.00011 0.00051 -0.00009
Yb3 0.00055 0.02952 -0.00129
Yb4 -0.00013 -0.00049 0.00009
Pb1 -0.00003 0.00006 0.00008
Pb2 0.00009 0.01134 -0.00248
Pb3 0.00000 -0.00016 0.00024

N10 moved by 0.00000 -0.01500 -0.00019
N1 -0.00463 -0.00878 -0.00004
N2 0.02620 0.03150 -0.00052
N3 0.00008 0.00035 0.00000
N4 -0.00006 -0.03235 -0.00225
N5 -0.01437 0.02374 0.00036
N6 0.00175 -0.00392 -0.00014
N7 -0.00146 0.00418 0.00018
N8 0.01437 -0.02384 -0.00040
N9 0.00010 -0.00072 -0.00008
N10 -0.00061 0.12180 0.00107
N11 -0.02640 -0.03172 0.00073
N12 0.00474 0.00896 0.00001
Se1 0.00000 -0.01457 -0.00218
Se2 -0.00004 0.00040 0.00035
Se3 -0.00008 -0.00076 0.00000
Yb1 0.00019 -0.03226 -0.00114
Yb2 0.00008 0.00032 -0.00003
Yb3 0.00033 -0.03009 0.00252
Yb4 -0.00011 -0.00041 0.00007
Pb1 -0.00004 -0.00018 0.00022
Pb2 -0.00002 -0.01153 0.00103
Pb3 0.00000 -0.00015 0.00026

N10 moved by 0.00040 -0.00032 0.01499
N1 -0.00463 -0.00878 -0.00003
N2 0.02675 0.03160 -0.00064
N3 -0.00010 0.00030 0.00317
N4 0.00256 0.00074 -0.02294
N5 -0.01435 0.02373 0.00037
N6 0.00206 -0.00424 -0.00007
N7 -0.00178 0.00450 0.00022
N8 0.01435 -0.02382 -0.00040
N9 -0.00002 -0.00064 0.00168
N10 -0.00294 0.00292 -0.16814
N11 -0.02702 -0.03174 0.00091
N12 0.00474 0.00896 0.00001
Se1 0.00100 0.00443 -0.00899
Se2 -0.00011 0.00037 0.00179
Se3 -0.00053 -0.00017 0.00276
Yb1 -0.00111 -0.00244 0.06325
Yb2 0.00028 0.00046 -0.00289
Yb3 0.00228 -0.00203 0.08904
Yb4 -0.00001 -0.00044 -0.00207
Pb1 0.00001 -0.00001 -0.00163
Pb2 -0.00155 -0.00361 0.04682
Pb3 0.00011 -0.00012 -0.00219

N10 moved by -0.00040 0.00032 -0.01499
N1 -0.00462 -0.00877 -0.00004
N2 0.02572 0.03148 -0.00039
N3 0.00027 0.00037 -0.00310
N4 -0.00279 -0.00050 0.02285
N5 -0.01439 0.02375 0.00035
N6 0.00144 -0.00360 -0.00020
N7 -0.00115 0.00385 0.00014
N8 0.01439 -0.02386 -0.00041
N9 0.00020 -0.00050 -0.00160
N10 0.00273 -0.00318 0.16475
N11 -0.02582 -0.03169 0.00050
N12 0.00474 0.00895 0.00001
Se1 -0.00113 -0.00460 0.00870
Se2 0.00002 0.00044 -0.00107
Se3 0.00036 0.00004 -0.00262
Yb1 0.00124 0.00327 -0.06327
Yb2 -0.00012 0.00040 0.00277
Yb3 -0.00207 0.00154 -0.08991
Yb4 -0.00022 -0.00048 0.00217
Pb1 -0.00007 -0.00011 0.00178
Pb2 0.00140 0.00337 -0.04403
Pb3 -0.00011 -0.00020 0.00265

N11 moved by 0.01498 0.00000 0.00069
N1 -0.00463 -0.00878 -0.00008
N2 0.98328 1.08463 -0.02828
N3 0.00005 0.00033 0.00037
N4 -0.00014 0.00013 0.00015
N5 -0.01325 0.02315 0.00062
N6 0.00178 -0.00395 -0.00013
N7 -0.00150 0.00421 0.00018
N8 0.01393 -0.02320 0.00000
N9 0.00009 -0.00058 0.00039
N10 -0.00056 -0.00008 -0.00094
N11 -0.98441 -1.08428 0.02462
N12 0.00475 0.00896 -0.00002
Se1 -0.00015 -0.00032 0.00096
Se2 -0.00006 0.00040 0.00053
Se3 -0.00009 -0.00007 0.00022
Yb1 0.00012 0.00032 -0.00021
Yb2 0.00010 0.00042 -0.00033
Yb3 0.00047 -0.00023 0.00017
Yb4 -0.00011 -0.00045 -0.00018
Pb1 -0.00002 -0.00006 -0.00024
Pb2 0.00032 -0.00043 0.00228
Pb3 0.00001 -0.00015 -0.00004

N11 moved by -0.01498 0.00000 -0.00069
N1 -0.00462 -0.00878 0.00001
N2 -0.96610 -1.10678 0.03124
N3 0.00010 0.00034 -0.00030
N4 -0.00003 0.00012 -0.00049
N5 -0.01550 0.02431 0.00012
N6 0.00172 -0.00389 -0.00014
N7 -0.00143 0.00415 0.00018
N8 0.01481 -0.02445 -0.00079
N9 0.00011 -0.00056 -0.00034
N10 -0.00060 -0.00005 0.00023
N11 0.96688 1.10605 -0.02738
N12 0.00473 0.00896 0.00005
Se1 -0.00002 0.00013 -0.00099
Se2 -0.00004 0.00041 0.00020
Se3 -0.00007 -0.00006 -0.00013
Yb1 0.00002 0.00041 0.00006
Yb2 0.00006 0.00043 0.00021
Yb3 0.00043 -0.00028 0.00050
Yb4 -0.00012 -0.00047 0.00030
Pb1 -0.00005 -0.00006 0.00039
Pb2 -0.00027 0.00022 -0.00340
Pb3 -0.00001 -0.00016 0.00050

N11 moved by 0.00000 0.01500 0.00019
N1 -0.00462 -0.00877 -0.00008
N2 1.07359 1.23783 -0.03255
N3 0.00004 0.00033 0.00045
N4 -0.00012 0.00012 0.00012
N5 -0.01426 0.02347 0.00117
N6 0.00179 -0.00396 -0.00013
N7 -0.00150 0.00422 0.00018
N8 0.01423 -0.02281 -0.00036
N9 0.00009 -0.00058 0.00047
N10 -0.00058 -0.00007 -0.00039
N11 -1.07330 -1.23870 0.02933
N12 0.00474 0.00895 -0.00002
Se1 -0.00040 0.00014 0.00040
Se2 -0.00006 0.00040 0.00057
Se3 -0.00009 -0.00007 0.00027
Yb1 0.00010 0.00040 -0.00016
Yb2 0.00011 0.00042 -0.00040
Yb3 0.00046 -0.00024 0.00014
Yb4 -0.00011 -0.00045 -0.00024
Pb1 -0.00002 -0.00006 -0.00031
Pb2 -0.00011 -0.00047 0.00168
Pb3 0.00002 -0.00015 -0.00010

N11 moved by 0.00000 -0.01500 -0.00019
N1 -0.00463 -0.00879 0.00001
N2 -1.12315 -1.24474 0.03501
N3 0.00010 0.00034 -0.00038
N4 -0.00005 0.00013 -0.00043
N5 -0.01446 0.02399 -0.00042
N6 0.00171 -0.00388 -0.00014
N7 -0.00143 0.00414 0.00018
N8 0.01448 -0.02484 -0.00045
N9 0.00011 -0.00056 -0.00041
N10 -0.00057 -0.00006 -0.00035
N11 1.12249 1.24523 -0.03165
N12 0.00475 0.00896 0.00005
Se1 0.00023 -0.00032 -0.00035
Se2 -0.00004 0.00041 0.00016
Se3 -0.00007 -0.00006 -0.00018
Yb1 0.00004 0.00033 -0.00002
Yb2 0.00006 0.00042 0.00028
Yb3 0.00044 -0.00027 0.00053
Yb4 -0.00013 -0.00047 0.00036
Pb1 -0.00005 -0.00006 0.00046
Pb2 0.00017 0.00024 -0.00275
Pb3 -0.00002 -0.00016 0.00057

N11 moved by 0.00040 -0.00032 0.01499
N1 -0.00459 -0.00873 -0.00008
N2 0.01134 0.01446 0.00047
N3 0.00008 0.00033 0.00016
N4 0.00001 0.00012 -0.00003
N5 -0.01413 0.02456 0.00171
N6 0.00176 -0.00393 -0.00014
N7 -0.00148 0.00419 0.00018
N8 0.01482 -0.02394 -0.00007
N9 0.00008 -0.00057 0.00015
N10 -0.00052 -0.00010 -0.00018
N11 -0.01259 -0.01498 -0.00442
N12 0.00472 0.00892 -0.00002
Se1 0.00027 -0.00003 0.00033
Se2 -0.00005 0.00040 0.00042
Se3 -0.00009 -0.00006 0.00012
Yb1 -0.00010 0.00037 0.00017
Yb2 0.00008 0.00044 -0.00016
Yb3 0.00044 -0.00027 0.00028
Yb4 -0.00011 -0.00046 -0.00003
Pb1 -0.00003 -0.00006 -0.00003
Pb2 0.00006 -0.00051 0.00106
Pb3 0.00000 -0.00015 0.00013

N11 moved by -0.00040 0.00032 -0.01499
N1 -0.00466 -0.00883 0.00000
N2 0.06112 0.07128 -0.00316
N3 0.00009 0.00034 -0.00013
N4 -0.00018 0.00014 -0.00031
N5 -0.01459 0.02295 -0.00093
N6 0.00173 -0.00391 -0.00014
N7 -0.00145 0.00417 0.00018
N8 0.01393 -0.02372 -0.00071
N9 0.00010 -0.00057 -0.00014
N10 -0.00064 -0.00004 -0.00056
N11 -0.06028 -0.07115 0.00748
N12 0.00477 0.00900 0.00004
Se1 -0.00045 -0.00017 -0.00038
Se2 -0.00004 0.00041 0.00029
Se3 -0.00008 -0.00006 -0.00004
Yb1 0.00025 0.00039 -0.00035
Yb2 0.00007 0.00043 0.00007
Yb3 0.00046 -0.00028 0.00042
Yb4 -0.00012 -0.00047 0.00017
Pb1 -0.00004 -0.00006 0.00023
Pb2 0.00002 0.00029 -0.00238
Pb3 -0.00001 -0.00016 0.00036

N12 moved by 0.01498 0.00000 0.00069
N1 0.62495 1.02387 0.01630
N2 0.02623 0.03155 -0.00055
N3 0.00006 0.00034 0.00000
N4 -0.00008 0.00012 -0.00018
N5 -0.01475 0.02400 0.00079
N6 0.00296 -0.00432 -0.00011
N7 -0.00172 0.00460 -0.00032
N8 0.01553 -0.02409 -0.00037
N9 0.00011 -0.00057 0.00001
N10 -0.00057 -0.00006 -0.00034
N11 -0.02641 -0.03173 0.00067
N12 -0.62659 -1.02371 -0.01633
Se1 -0.00009 -0.00010 0.00000
Se2 -0.00005 0.00040 0.00039
Se3 -0.00008 -0.00007 0.00003
Yb1 0.00007 0.00035 -0.00007
Yb2 0.00009 0.00042 -0.00005
Yb3 0.00045 -0.00024 0.00033
Yb4 -0.00012 -0.00045 0.00007
Pb1 -0.00003 -0.00006 0.00009
Pb2 0.00003 -0.00011 -0.00064
Pb3 0.00000 -0.00016 0.00032

N12 moved by -0.01498 0.00000 -0.00069
N1 -0.63378 -0.98862 -0.01701
N2 0.02624 0.03154 -0.00048
N3 0.00009 0.00033 0.00003
N4 -0.00008 0.00013 -0.00017
N5 -0.01400 0.02345 -0.00007
N6 0.00054 -0.00350 -0.00013
N7 -0.00121 0.00373 0.00069
N8 0.01321 -0.02357 -0.00047
N9 0.00009 -0.00057 0.00000
N10 -0.00058 -0.00007 -0.00036
N11 -0.02643 -0.03172 0.00072
N12 0.63562 0.98883 0.01699
Se1 -0.00009 -0.00010 -0.00001
Se2 -0.00004 0.00041 0.00032
Se3 -0.00008 -0.00006 0.00004
Yb1 0.00007 0.00038 -0.00008
Yb2 0.00008 0.00043 -0.00005
Yb3 0.00045 -0.00028 0.00035
Yb4 -0.00011 -0.00046 0.00007
Pb1 -0.00003 -0.00006 0.00010
Pb2 0.00003 -0.00011 -0.00063
Pb3 0.00000 -0.00015 0.00018

N12 moved by 0.00000 0.01500 0.00019
N1 1.05865 1.66869 0.02767
N2 0.02624 0.03155 -0.00057
N3 0.00006 0.00034 0.00000
N4 -0.00008 0.00012 -0.00018
N5 -0.01475 0.02488 0.00043
N6 0.00199 -0.00440 -0.00088
N7 -0.00165 0.00544 0.00017
N8 0.01468 -0.02424 0.00034
N9 0.00011 -0.00057 0.00001
N10 -0.00057 -0.00006 -0.00034
N11 -0.02642 -0.03173 0.00066
N12 -1.05852 -1.67002 -0.02775
Se1 -0.00008 -0.00010 -0.00001
Se2 -0.00005 0.00040 0.00040
Se3 -0.00008 -0.00007 0.00003
Yb1 0.00007 0.00035 -0.00008
Yb2 0.00009 0.00042 -0.00005
Yb3 0.00045 -0.00024 0.00033
Yb4 -0.00012 -0.00045 0.00008
Pb1 -0.00003 -0.00006 0.00009
Pb2 0.00003 -0.00011 -0.00064
Pb3 0.00000 -0.00016 0.00033

N12 moved by 0.00000 -0.01500 -0.00019
N1 -0.95769 -1.56165 -0.02550
N2 0.02623 0.03153 -0.00046
N3 0.00008 0.00034 0.00003
N4 -0.00008 0.00013 -0.00017
N5 -0.01397 0.02257 0.00031
N6 0.00147 -0.00341 0.00063
N7 -0.00124 0.00289 0.00018
N8 0.01404 -0.02341 -0.00117
N9 0.00009 -0.00057 0.00000
N10 -0.00058 -0.00007 -0.00036
N11 -0.02642 -0.03172 0.00074
N12 0.95779 1.56336 0.02553
Se1 -0.00009 -0.00010 -0.00001
Se2 -0.00004 0.00041 0.00032
Se3 -0.00008 -0.00006 0.00004
Yb1 0.00007 0.00038 -0.00008
Yb2 0.00008 0.00043 -0.00005
Yb3 0.00045 -0.00027 0.00035
Yb4 -0.00011 -0.00046 0.00007
Pb1 -0.00003 -0.00006 0.00010
Pb2 0.00003 -0.00011 -0.00062
Pb3 0.00000 -0.00015 0.00016

N12 moved by 0.00040 -0.00032 0.01499
N1 -0.00100 -0.00319 0.00057
N2 0.02628 0.03159 -0.00057
N3 0.00006 0.00034 0.00001
N4 -0.00008 0.00012 -0.00018
N5 -0.01397 0.02370 0.00057
N6 0.00167 -0.00470 0.00138
N7 -0.00195 0.00419 0.00030
N8 0.01439 -0.02309 0.00098
N9 0.00011 -0.00058 0.00001
N10 -0.00057 -0.00006 -0.00034
N11 -0.02645 -0.03176 0.00067
N12 0.00124 0.00344 -0.00365
Se1 -0.00009 -0.00010 0.00000
Se2 -0.00005 0.00040 0.00035
Se3 -0.00008 -0.00007 0.00003
Yb1 0.00007 0.00035 -0.00008
Yb2 0.00009 0.00042 -0.00005
Yb3 0.00045 -0.00024 0.00033
Yb4 -0.00012 -0.00045 0.00007
Pb1 -0.00003 -0.00006 0.00009
Pb2 0.00003 -0.00011 -0.00064
Pb3 0.00001 -0.00016 0.00020

N12 moved by -0.00040 0.00032 -0.01499
N1 -0.02451 -0.04037 -0.00167
N2 0.02619 0.03150 -0.00047
N3 0.00009 0.00034 0.00002
N4 -0.00008 0.00013 -0.00017
N5 -0.01479 0.02377 0.00012
N6 0.00181 -0.00316 -0.00159
N7 -0.00098 0.00416 0.00008
N8 0.01434 -0.02461 -0.00184
N9 0.00009 -0.00057 0.00000
N10 -0.00058 -0.00007 -0.00036
N11 -0.02639 -0.03169 0.00073
N12 0.02454 0.04056 0.00472
Se1 -0.00009 -0.00010 -0.00001
Se2 -0.00004 0.00040 0.00037
Se3 -0.00008 -0.00006 0.00004
Yb1 0.00007 0.00038 -0.00008
Yb2 0.00008 0.00043 -0.00004
Yb3 0.00045 -0.00028 0.00035
Yb4 -0.00011 -0.00046 0.00008
Pb1 -0.00003 -0.00006 0.00010
Pb2 0.00003 -0.00011 -0.00063
Pb3 -0.00001 -0.00015 0.00029

Se1 moved by 0.01498 0.00000 0.00069
N1 -0.00463 -0.00878 -0.00003
N2 0.02657 0.03172 -0.00087
N3 0.00024 0.00033 0.00001
N4 0.01220 0.00007 0.00046
N5 -0.01438 0.02374 0.00036
N6 0.00175 -0.00392 -0.00014
N7 -0.00146 0.00418 0.00018
N8 0.01437 -0.02384 -0.00040
N9 -0.00005 -0.00057 -0.00002
N10 0.00794 -0.00002 -0.00008
N11 -0.02647 -0.03203 0.00107
N12 0.00474 0.00896 0.00001
Se1 -0.03395 0.00033 -0.00107
Se2 -0.00002 0.00041 0.00034
Se3 -0.00011 -0.00007 0.00004
Yb1 -0.00107 0.00042 -0.00070
Yb2 0.00000 0.00043 -0.00004
Yb3 -0.00094 -0.00026 0.00028
Yb4 -0.00005 -0.00047 0.00008
Pb1 0.00016 -0.00006 0.00012
Pb2 0.01521 -0.00044 0.00019
Pb3 -0.00002 -0.00016 0.00025

Se1 moved by -0.01498 0.00000 -0.00069
N1 -0.00463 -0.00878 -0.00004
N2 0.02592 0.03138 -0.00017
N3 0.00029 0.00033 0.00005
N4 -0.01241 0.00011 -0.00062
N5 -0.01437 0.02374 0.00036
N6 0.00175 -0.00393 -0.00014
N7 -0.00147 0.00419 0.00018
N8 0.01437 -0.02384 -0.00040
N9 0.00005 -0.00057 0.00002
N10 -0.00944 -0.00005 -0.00091
N11 -0.02639 -0.03143 0.00032
N12 0.00474 0.00896 0.00001
Se1 0.03368 -0.00001 0.00221
Se2 -0.00002 0.00040 0.00036
Se3 -0.00014 -0.00006 0.00005
Yb1 0.00137 0.00042 -0.00071
Yb2 -0.00008 0.00043 -0.00006
Yb3 0.00217 -0.00027 0.00040
Yb4 -0.00007 -0.00047 0.00005
Pb1 -0.00023 -0.00006 0.00007
Pb2 -0.01507 -0.00038 -0.00125
Pb3 -0.00002 -0.00016 0.00023

Se1 moved by 0.00000 0.01500 0.00019
N1 -0.00463 -0.00878 -0.00003
N2 0.02637 0.03195 -0.00020
N3 0.00008 0.00034 0.00003
N4 -0.00002 0.00051 -0.00120
N5 -0.01438 0.02374 0.00036
N6 0.00175 -0.00392 -0.00014
N7 -0.00146 0.00418 0.00018
N8 0.01437 -0.02384 -0.00041
N9 0.00010 -0.00048 -0.00008
N10 -0.00080 0.01444 0.00394
N11 -0.02665 -0.03149 0.00079
N12 0.00474 0.00896 0.00001
Se1 0.00015 -0.01356 -0.00204
Se2 -0.00005 0.00040 0.00035
Se3 -0.00009 -0.00033 0.00018
Yb1 0.00005 0.00358 -0.00045
Yb2 0.00008 0.00042 -0.00006
Yb3 0.00052 -0.00283 -0.00084
Yb4 -0.00011 -0.00045 0.00007
Pb1 -0.00004 -0.00018 0.00019
Pb2 0.00001 -0.00251 -0.00086
Pb3 0.00000 -0.00016 0.00025

Se1 moved by 0.00000 -0.01500 -0.00019
N1 -0.00463 -0.00878 -0.00003
N2 0.02612 0.03115 -0.00083
N3 0.00008 0.00033 0.00000
N4 -0.00016 -0.00022 0.00110
N5 -0.01437 0.02374 0.00036
N6 0.00175 -0.00392 -0.00013
N7 -0.00147 0.00418 0.00018
N8 0.01437 -0.02384 -0.00040
N9 0.00009 -0.00066 0.00012
N10 -0.00032 -0.01444 -0.00550
N11 -0.02621 -0.03196 0.00062
N12 0.00474 0.00896 0.00001
Se1 -0.00035 0.01486 0.00250
Se2 -0.00005 0.00041 0.00036
Se3 -0.00008 0.00020 -0.00013
Yb1 0.00010 -0.00279 0.00035
Yb2 0.00008 0.00044 -0.00002
Yb3 0.00038 0.00227 0.00165
Yb4 -0.00011 -0.00047 0.00006
Pb1 -0.00003 0.00006 -0.00002
Pb2 0.00006 0.00061 -0.00046
Pb3 0.00000 -0.00016 0.00024

Se1 moved by 0.00040 -0.00032 0.01499
N1 -0.00462 -0.00878 -0.00004
N2 0.02533 0.03139 0.00003
N3 0.00002 0.00031 0.00147
N4 0.00018 -0.00053 0.01321
N5 -0.01435 0.02371 0.00032
N6 0.00191 -0.00409 -0.00010
N7 -0.00163 0.00435 0.00020
N8 0.01436 -0.02380 -0.00044
N9 0.00000 -0.00058 0.00193
N10 0.00045 0.00207 -0.00935
N11 -0.02546 -0.03137 0.00106
N12 0.00474 0.00895 0.00001
Se1 0.00028 -0.00135 -0.06192
Se2 -0.00008 0.00039 0.00109
Se3 -0.00010 -0.00011 0.00033
Yb1 -0.00181 -0.00040 0.03889
Yb2 0.00013 0.00046 -0.00120
Yb3 0.00026 -0.00060 0.00218
Yb4 -0.00006 -0.00044 -0.00108
Pb1 0.00006 -0.00010 -0.00172
Pb2 0.00035 0.00065 0.01612
Pb3 0.00005 -0.00014 -0.00096

Se1 moved by -0.00040 0.00032 -0.01499
N1 -0.00463 -0.00879 -0.00003
N2 0.02712 0.03170 -0.00103
N3 0.00016 0.00036 -0.00143
N4 -0.00037 0.00081 -0.01382
N5 -0.01439 0.02377 0.00040
N6 0.00159 -0.00376 -0.00017
N7 -0.00130 0.00402 0.00015
N8 0.01438 -0.02387 -0.00037
N9 0.00018 -0.00056 -0.00191
N10 -0.00163 -0.00219 0.00844
N11 -0.02736 -0.03207 0.00037
N12 0.00475 0.00896 0.00002
Se1 -0.00037 0.00097 0.06370
Se2 -0.00001 0.00042 -0.00038
Se3 -0.00007 -0.00002 -0.00024
Yb1 0.00190 0.00125 -0.04052
Yb2 0.00002 0.00041 0.00111
Yb3 0.00066 0.00005 -0.00152
Yb4 -0.00016 -0.00049 0.00120
Pb1 -0.00013 -0.00002 0.00191
Pb2 -0.00026 -0.00082 -0.01730
Pb3 -0.00006 -0.00017 0.00144

Se2 moved by 0.01498 0.00000 0.00069
N1 -0.00463 -0.00878 -0.00003
N2 0.02624 0.03154 -0.00052
N3 0.01093 0.00039 0.00065
N4 -0.00008 0.00013 -0.00017
N5 -0.01437 0.02374 0.00036
N6 0.00238 -0.00393 0.00002
N7 -0.00084 0.00423 0.00005
N8 0.01437 -0.02384 -0.00040
N9 0.01200 -0.00056 0.00049
N10 -0.00063 -0.00008 -0.00037
N11 -0.02642 -0.03172 0.00070
N12 0.00474 0.00896 0.00001
Se1 -0.00009 -0.00010 -0.00003
Se2 -0.03885 0.00043 -0.00206
Se3 0.00033 -0.00006 0.00007
Yb1 0.00008 0.00041 -0.00008
Yb2 -0.00129 0.00046 -0.00004
Yb3 0.00055 -0.00031 0.00037
Yb4 0.00170 -0.00049 0.00082
Pb1 -0.00030 -0.00006 0.00010
Pb2 0.00004 -0.00011 -0.00064
Pb3 0.01414 -0.00028 0.00074

Se2 moved by -0.01498 0.00000 -0.00069
N1 -0.00462 -0.00878 -0.00004
N2 0.02624 0.03154 -0.00052
N3 -0.01073 0.00029 -0.00035
N4 -0.00009 0.00013 -0.00017
N5 -0.01437 0.02374 0.00036
N6 0.00112 -0.00392 -0.00032
N7 -0.00209 0.00415 0.00028
N8 0.01437 -0.02384 -0.00040
N9 -0.01191 -0.00057 -0.00062
N10 -0.00054 -0.00007 -0.00036
N11 -0.02642 -0.03172 0.00070
N12 0.00474 0.00896 0.00001
Se1 -0.00008 -0.00010 -0.00002
Se2 0.03886 0.00058 0.00154
Se3 -0.00049 -0.00006 0.00002
Yb1 0.00007 0.00039 -0.00008
Yb2 0.00141 0.00041 0.00007
Yb3 0.00037 -0.00028 0.00035
Yb4 -0.00194 -0.00045 0.00065
Pb1 0.00024 -0.00006 0.00011
Pb2 0.00003 -0.00011 -0.00063
Pb3 -0.01414 -0.00025 -0.00056

Se2 moved by 0.00000 0.01500 0.00019
N1 -0.00462 -0.00878 -0.00004
N2 0.02624 0.03154 -0.00052
N3 0.00019 0.02200 -0.00107
N4 -0.00008 0.00023 -0.00019
N5 -0.01437 0.02374 0.00036
N6 0.00187 -0.00393 0.00011
N7 -0.00141 0.00426 -0.00009
N8 0.01437 -0.02384 -0.00040
N9 0.00006 -0.00037 0.00024
N10 -0.00058 -0.00006 -0.00037
N11 -0.02642 -0.03173 0.00070
N12 0.00474 0.00895 0.00001
Se1 -0.00008 -0.00011 -0.00002
Se2 -0.00010 -0.02106 -0.00044
Se3 -0.00009 0.00063 -0.00001
Yb1 0.00007 0.00036 -0.00006
Yb2 0.00004 -0.00304 0.00074
Yb3 0.00045 -0.00021 0.00038
Yb4 -0.00010 0.00229 0.00068
Pb1 -0.00003 -0.00063 0.00008
Pb2 0.00003 -0.00011 -0.00063
Pb3 -0.00018 -0.00018 0.00056

Se2 moved by 0.00000 -0.01500 -0.00019
N1 -0.00463 -0.00878 -0.00003
N2 0.02624 0.03154 -0.00052
N3 -0.00006 -0.02128 0.00204
N4 -0.00009 0.00002 -0.00017
N5 -0.01437 0.02374 0.00036
N6 0.00162 -0.00389 -0.00038
N7 -0.00151 0.00408 0.00045
N8 0.01437 -0.02384 -0.00040
N9 0.00013 -0.00076 -0.00047
N10 -0.00058 -0.00008 -0.00034
N11 -0.02642 -0.03172 0.00070
N12 0.00474 0.00896 0.00001
Se1 -0.00009 -0.00009 -0.00001
Se2 0.00003 0.02238 0.00069
Se3 -0.00008 -0.00076 0.00013
Yb1 0.00007 0.00039 -0.00008
Yb2 0.00011 0.00389 -0.00097
Yb3 0.00046 -0.00033 0.00031
Yb4 -0.00012 -0.00320 -0.00058
Pb1 -0.00004 0.00051 0.00015
Pb2 0.00003 -0.00011 -0.00064
Pb3 0.00018 -0.00071 -0.00018

Se2 moved by 0.00040 -0.00032 0.01499
N1 -0.00466 -0.00882 -0.00005
N2 0.02608 0.03134 -0.00052
N3 0.00137 -0.00041 -0.01027
N4 -0.00016 0.00013 0.00144
N5 -0.01437 0.02374 0.00036
N6 0.00119 -0.00387 0.00124
N7 -0.00096 0.00406 0.00161
N8 0.01437 -0.02383 -0.00041
N9 0.00030 -0.00013 0.01472
N10 -0.00065 -0.00009 0.00107
N11 -0.02626 -0.03153 0.00077
N12 0.00477 0.00899 0.00000
Se1 -0.00013 -0.00012 0.00072
Se2 0.00032 0.00117 -0.07060
Se3 -0.00005 -0.00007 0.00004
Yb1 0.00013 0.00040 -0.00117
Yb2 -0.00010 0.00057 0.00164
Yb3 0.00051 -0.00027 -0.00068
Yb4 -0.00197 -0.00078 0.04510
Pb1 0.00005 0.00004 -0.00214
Pb2 0.00009 -0.00008 -0.00190
Pb3 0.00014 -0.00048 0.01908

Se2 moved by -0.00040 0.00032 -0.01499
N1 -0.00460 -0.00874 -0.00002
N2 0.02639 0.03174 -0.00052
N3 -0.00116 0.00108 0.01042
N4 -0.00001 0.00012 -0.00179
N5 -0.01438 0.02374 0.00037
N6 0.00231 -0.00396 -0.00158
N7 -0.00197 0.00429 -0.00133
N8 0.01437 -0.02384 -0.00040
N9 -0.00010 -0.00100 -0.01440
N10 -0.00051 -0.00005 -0.00178
N11 -0.02658 -0.03192 0.00063
N12 0.00471 0.00892 0.00003
Se1 -0.00004 -0.00008 -0.00075
Se2 -0.00050 -0.00042 0.06946
Se3 -0.00011 -0.00006 0.00002
Yb1 0.00002 0.00037 0.00102
Yb2 0.00025 0.00030 -0.00170
Yb3 0.00040 -0.00028 0.00139
Yb4 0.00183 -0.00013 -0.04342
Pb1 -0.00012 -0.00016 0.00236
Pb2 -0.00002 -0.00013 0.00063
Pb3 -0.00017 0.00019 -0.01861

Se3 moved by 0.01498 0.00000 0.00069
N1 -0.00463 -0.00878 -0.00003
N2 0.02623 0.03154 -0.00052
N3 0.01050 0.00034 0.00055
N4 0.00192 0.00012 -0.00009
N5 -0.01437 0.02374 0.00036
N6 0.00175 -0.00392 -0.00014
N7 -0.00146 0.00418 0.00019
N8 0.01437 -0.02384 -0.00040
N9 0.00951 -0.00058 0.00036
N10 -0.00501 -0.00006 -0.00053
N11 -0.02642 -0.03172 0.00070
N12 0.00474 0.00896 0.00001
Se1 -0.00015 -0.00010 -0.00001
Se2 0.00036 0.00040 0.00038
Se3 -0.04025 -0.00007 -0.00110
Yb1 0.00049 0.00035 -0.00004
Yb2 0.00476 0.00042 -0.00049
Yb3 0.00687 -0.00024 0.00050
Yb4 -0.00164 -0.00045 -0.00003
Pb1 0.01271 -0.00004 0.00077
Pb2 0.00008 -0.00011 -0.00062
Pb3 -0.00037 -0.00016 0.00024

Se3 moved by -0.01498 0.00000 -0.00069
N1 -0.00463 -0.00878 -0.00003
N2 0.02624 0.03154 -0.00052
N3 -0.01031 0.00033 -0.00041
N4 -0.00209 0.00012 -0.00026
N5 -0.01437 0.02374 0.00036
N6 0.00174 -0.00392 -0.00013
N7 -0.00147 0.00418 0.00017
N8 0.01437 -0.02384 -0.00040
N9 -0.00931 -0.00057 -0.00051
N10 0.00386 -0.00007 -0.00014
N11 -0.02642 -0.03173 0.00070
N12 0.00474 0.00896 0.00001
Se1 -0.00003 -0.00010 -0.00002
Se2 -0.00045 0.00041 0.00033
Se3 0.04001 -0.00009 0.00261
Yb1 -0.00034 0.00039 -0.00009
Yb2 -0.00456 0.00045 -0.00092
Yb3 -0.00595 -0.00029 -0.00005
Yb4 0.00142 -0.00046 0.00010
Pb1 -0.01279 -0.00003 -0.00038
Pb2 -0.00001 -0.00011 -0.00063
Pb3 0.00036 -0.00016 0.00026

Se3 moved by 0.00000 0.01500 0.00019
N1 -0.00463 -0.00878 -0.00003
N2 0.02624 0.03154 -0.00052
N3 0.00008 0.00107 0.00009
N4 -0.00008 0.00494 -0.00009
N5 -0.01437 0.02374 0.00036
N6 0.00175 -0.00393 -0.00014
N7 -0.00146 0.00418 0.00018
N8 0.01437 -0.02384 -0.00040
N9 0.00013 0.01303 -0.00061
N10 -0.00057 0.00063 -0.00042
N11 -0.02642 -0.03172 0.00070
N12 0.00474 0.00896 0.00001
Se1 -0.00009 -0.00037 -0.00005
Se2 -0.00004 0.00110 0.00035
Se3 -0.00005 -0.03736 -0.00103
Yb1 0.00007 0.00061 -0.00002
Yb2 0.00005 -0.00124 0.00044
Yb3 0.00045 -0.00351 0.00048
Yb4 -0.00014 -0.00184 0.00051
Pb1 -0.00006 0.02350 0.00063
Pb2 0.00003 -0.00007 -0.00062
Pb3 0.00000 -0.00065 0.00022

Se3 moved by 0.00000 -0.01500 -0.00019
N1 -0.00463 -0.00878 -0.00003
N2 0.02624 0.03154 -0.00052
N3 0.00008 -0.00040 0.00008
N4 -0.00009 -0.00469 -0.00014
N5 -0.01437 0.02374 0.00036
N6 0.00175 -0.00392 -0.00013
N7 -0.00147 0.00419 0.00018
N8 0.01437 -0.02384 -0.00040
N9 0.00008 -0.01417 0.00010
N10 -0.00058 -0.00076 -0.00032
N11 -0.02642 -0.03172 0.00070
N12 0.00474 0.00896 0.00001
Se1 -0.00009 0.00016 0.00005
Se2 -0.00005 -0.00029 0.00034
Se3 -0.00012 0.03718 0.00117
Yb1 0.00008 0.00014 -0.00014
Yb2 0.00010 0.00210 -0.00054
Yb3 0.00046 0.00296 0.00023
Yb4 -0.00009 0.00092 -0.00037
Pb1 -0.00002 -0.02355 -0.00018
Pb2 0.00003 -0.00014 -0.00064
Pb3 0.00000 0.00034 0.00024

Se3 moved by 0.00040 -0.00032 0.01499
N1 -0.00463 -0.00878 -0.00004
N2 0.02606 0.03131 -0.00052
N3 0.00021 0.00066 0.01337
N4 0.00009 -0.00037 -0.00088
N5 -0.01436 0.02373 0.00036
N6 0.00201 -0.00420 -0.00013
N7 -0.00172 0.00446 0.00017
N8 0.01436 -0.02382 -0.00040
N9 0.00116 -0.00072 -0.00869
N10 -0.00104 -0.00002 0.00237
N11 -0.02625 -0.03150 0.00078
N12 0.00474 0.00896 0.00001
Se1 -0.00011 0.00006 0.00027
Se2 -0.00002 0.00032 0.00037
Se3 0.00268 0.00121 -0.12058
Yb1 0.00010 0.00040 0.00000
Yb2 -0.00141 0.00008 0.03791
Yb3 -0.00154 -0.00095 0.05315
Yb4 -0.00024 -0.00048 0.00038
Pb1 -0.00033 -0.00022 0.02698
Pb2 0.00014 -0.00021 -0.00284
Pb3 0.00008 0.00005 -0.00201

Se3 moved by -0.00040 0.00032 -0.01499
N1 -0.00462 -0.00878 -0.00003
N2 0.02640 0.03177 -0.00051
N3 -0.00006 0.00000 -0.01362
N4 -0.00026 0.00062 0.00055
N5 -0.01438 0.02375 0.00036
N6 0.00149 -0.00364 -0.00014
N7 -0.00120 0.00390 0.00019
N8 0.01438 -0.02385 -0.00040
N9 -0.00100 -0.00042 0.00857
N10 -0.00014 -0.00012 -0.00303
N11 -0.02659 -0.03195 0.00062
N12 0.00474 0.00896 0.00001
Se1 -0.00006 -0.00026 -0.00031
Se2 -0.00007 0.00049 0.00035
Se3 -0.00258 -0.00126 0.11944
Yb1 0.00005 0.00035 -0.00014
Yb2 0.00148 0.00078 -0.03953
Yb3 0.00228 0.00036 -0.04933
Yb4 0.00002 -0.00044 -0.00027
Pb1 0.00030 0.00009 -0.02675
Pb2 -0.00007 -0.00001 0.00155
Pb3 -0.00008 -0.00037 0.00247

Yb1 moved by 0.01498 0.00000 0.00069
N1 -0.00463 -0.00878 -0.00003
N2 0.02623 0.03151 -0.00039
N3 0.00038 0.00033 0.00005
N4 0.05374 0.00013 -0.00013
N5 -0.01437 0.02374 0.00036
N6 0.00175 -0.00392 -0.00014
N7 -0.00147 0.00418 0.00018
N8 0.01437 -0.02384 -0.00040
N9 0.00040 -0.00057 0.00003
N10 0.02360 -0.00014 0.00054
N11 -0.02638 -0.03169 0.00053
N12 0.00474 0.00896 0.00001
Se1 -0.00132 -0.00016 0.00031
Se2 -0.00001 0.00040 0.00036
Se3 0.00021 -0.00006 0.00008
Yb1 -0.13204 0.00037 -0.00358
Yb2 -0.00017 0.00043 -0.00009
Yb3 0.06128 -0.00021 0.00305
Yb4 -0.00015 -0.00047 0.00003
Pb1 -0.00211 -0.00005 0.00003
Pb2 -0.00402 -0.00003 -0.00100
Pb3 -0.00003 -0.00016 0.00023

Yb1 moved by -0.01498 0.00000 -0.00069
N1 -0.00462 -0.00878 -0.00003
N2 0.02625 0.03158 -0.00065
N3 0.00015 0.00033 0.00004
N4 -0.05373 0.00012 -0.00498
N5 -0.01437 0.02374 0.00036
N6 0.00175 -0.00392 -0.00014
N7 -0.00146 0.00418 0.00018
N8 0.01437 -0.02384 -0.00040
N9 -0.00041 -0.00057 -0.00001
N10 -0.02510 0.00006 -0.00167
N11 -0.02647 -0.03176 0.00086
N12 0.00474 0.00895 0.00001
Se1 0.00109 -0.00006 0.00038
Se2 -0.00002 0.00041 0.00036
Se3 -0.00045 -0.00006 0.00006
Yb1 0.13199 0.00011 0.00847
Yb2 0.00010 0.00044 -0.00007
Yb3 -0.06005 -0.00015 -0.00258
Yb4 0.00004 -0.00047 0.00005
Pb1 0.00204 -0.00006 0.00023
Pb2 0.00418 -0.00015 -0.00067
Pb3 -0.00001 -0.00016 0.00023

Yb1 moved by 0.00000 0.01500 0.00019
N1 -0.00463 -0.00878 -0.00004
N2 0.02624 0.03163 -0.00049
N3 0.00009 0.00034 0.00004
N4 -0.00009 0.03498 -0.00079
N5 -0.01437 0.02374 0.00036
N6 0.00175 -0.00392 -0.00014
N7 -0.00146 0.00418 0.00018
N8 0.01437 -0.02384 -0.00040
N9 0.00009 -0.00050 0.00003
N10 -0.00051 0.03264 -0.00190
N11 -0.02646 -0.03168 0.00070
N12 0.00474 0.00896 0.00001
Se1 -0.00007 0.00310 -0.00036
Se2 -0.00004 0.00040 0.00035
Se3 -0.00009 0.00016 0.00012
Yb1 0.00001 -0.18847 0.00201
Yb2 0.00008 0.00044 -0.00009
Yb3 0.00045 0.09492 0.00079
Yb4 -0.00011 -0.00049 0.00005
Pb1 -0.00003 -0.00041 0.00003
Pb2 0.00006 0.02271 -0.00067
Pb3 0.00000 -0.00015 0.00024

Yb1 moved by 0.00000 -0.01500 -0.00019
N1 -0.00463 -0.00878 -0.00003
N2 0.02624 0.03146 -0.00054
N3 0.00009 0.00032 -0.00001
N4 -0.00008 -0.03469 0.00053
N5 -0.01437 0.02374 0.00036
N6 0.00175 -0.00392 -0.00014
N7 -0.00146 0.00418 0.00018
N8 0.01437 -0.02384 -0.00040
N9 0.00009 -0.00064 -0.00008
N10 -0.00063 -0.03220 0.00080
N11 -0.02639 -0.03177 0.00070
N12 0.00474 0.00896 0.00001
Se1 -0.00010 -0.00329 0.00013
Se2 -0.00004 0.00041 0.00034
Se3 -0.00008 -0.00030 0.00005
Yb1 0.00009 0.18855 -0.00109
Yb2 0.00007 0.00043 -0.00001
Yb3 0.00054 -0.09541 -0.00173
Yb4 -0.00011 -0.00044 0.00009
Pb1 -0.00004 0.00029 0.00034
Pb2 -0.00003 -0.02292 0.00026
Pb3 0.00000 -0.00017 0.00026

Yb1 moved by 0.00040 -0.00032 0.01499
N1 -0.00462 -0.00878 -0.00004
N2 0.02633 0.03160 -0.00037
N3 0.00017 0.00039 -0.00167
N4 -0.00042 -0.00277 0.08082
N5 -0.01437 0.02374 0.00036
N6 0.00153 -0.00369 -0.00018
N7 -0.00125 0.00395 0.00015
N8 0.01437 -0.02384 -0.00040
N9 0.00017 -0.00053 -0.00131
N10 -0.00174 -0.00039 0.06314
N11 -0.02656 -0.03179 0.00096
N12 0.00474 0.00896 0.00001
Se1 -0.00187 -0.00115 0.04045
Se2 0.00001 0.00043 -0.00074
Se3 -0.00005 -0.00001 0.00008
Yb1 0.00001 0.00855 -0.19737
Yb2 0.00003 0.00042 0.00061
Yb3 0.00527 -0.00128 -0.00998
Yb4 -0.00017 -0.00049 0.00117
Pb1 -0.00070 -0.00014 0.01149
Pb2 -0.00080 -0.00302 0.01096
Pb3 -0.00008 -0.00017 0.00189

Yb1 moved by -0.00040 0.00032 -0.01499
N1 -0.00463 -0.00878 -0.00003
N2 0.02613 0.03147 -0.00066
N3 -0.00001 0.00028 0.00169
N4 -0.00046 0.00309 -0.08277
N5 -0.01437 0.02374 0.00036
N6 0.00196 -0.00415 -0.00009
N7 -0.00168 0.00441 0.00021
N8 0.01437 -0.02383 -0.00040
N9 0.00002 -0.00061 0.00130
N10 0.00058 0.00019 -0.06349
N11 -0.02627 -0.03164 0.00044
N12 0.00474 0.00896 0.00001
Se1 0.00179 0.00080 -0.03895
Se2 -0.00010 0.00038 0.00146
Se3 -0.00011 -0.00012 -0.00004
Yb1 0.00095 -0.00764 0.19606
Yb2 0.00012 0.00044 -0.00064
Yb3 -0.00453 0.00078 0.01139
Yb4 -0.00006 -0.00043 -0.00103
Pb1 0.00065 0.00002 -0.01142
Pb2 0.00084 0.00277 -0.01193
Pb3 0.00008 -0.00014 -0.00142

Yb2 moved by 0.01498 0.00000 0.00069
N1 -0.00463 -0.00878 -0.00004
N2 0.02623 0.03154 -0.00052
N3 0.05334 0.00031 0.00005
N4 0.00032 0.00012 -0.00015
N5 -0.01437 0.02374 0.00036
N6 0.00173 -0.00393 -0.00012
N7 -0.00148 0.00417 0.00016
N8 0.01437 -0.02384 -0.00040
N9 0.02661 -0.00054 0.00101
N10 0.00031 -0.00007 -0.00031
N11 -0.02642 -0.03172 0.00070
N12 0.00474 0.00896 0.00001
Se1 -0.00007 -0.00010 -0.00001
Se2 -0.00136 0.00041 0.00027
Se3 0.00458 -0.00008 0.00074
Yb1 -0.00004 0.00039 -0.00009
Yb2 -0.14551 0.00052 -0.00414
Yb3 -0.00150 -0.00028 0.00024
Yb4 0.06253 -0.00055 0.00282
Pb1 -0.00247 -0.00005 -0.00020
Pb2 0.00002 -0.00011 -0.00064
Pb3 0.00306 -0.00015 0.00029

Yb2 moved by -0.01498 0.00000 -0.00069
N1 -0.00463 -0.00878 -0.00003
N2 0.02623 0.03154 -0.00052
N3 -0.05262 0.00037 -0.00483
N4 -0.00049 0.00012 -0.00019
N5 -0.01437 0.02374 0.00036
N6 0.00177 -0.00392 -0.00016
N7 -0.00145 0.00419 0.00020
N8 0.01437 -0.02384 -0.00040
N9 -0.02654 -0.00052 -0.00144
N10 -0.00153 -0.00007 -0.00039
N11 -0.02642 -0.03172 0.00070
N12 0.00474 0.00896 0.00001
Se1 -0.00011 -0.00010 -0.00001
Se2 0.00131 0.00040 0.00039
Se3 -0.00484 -0.00009 0.00029
Yb1 0.00020 0.00038 -0.00008
Yb2 0.14522 0.00037 0.00928
Yb3 0.00245 -0.00027 0.00043
Yb4 -0.06267 -0.00048 -0.00295
Pb1 0.00242 -0.00004 0.00002
Pb2 0.00007 -0.00011 -0.00064
Pb3 -0.00310 -0.00017 0.00001

Yb2 moved by 0.00000 0.01500 0.00019
N1 -0.00463 -0.00878 -0.00004
N2 0.02624 0.03154 -0.00052
N3 0.00003 0.02822 0.00103
N4 -0.00008 -0.00024 -0.00016
N5 -0.01437 0.02374 0.00036
N6 0.00173 -0.00394 -0.00014
N7 -0.00147 0.00415 0.00018
N8 0.01437 -0.02384 -0.00040
N9 0.00004 0.01596 0.00138
N10 -0.00058 0.00004 -0.00037
N11 -0.02642 -0.03172 0.00070
N12 0.00474 0.00896 0.00001
Se1 -0.00008 -0.00011 -0.00001
Se2 -0.00004 -0.00304 0.00055
Se3 -0.00008 -0.00173 0.00002
Yb1 0.00007 0.00038 -0.00005
Yb2 0.00020 -0.15736 -0.00306
Yb3 0.00045 -0.00004 0.00044
Yb4 -0.00012 0.10202 0.00056
Pb1 0.00000 0.01503 -0.00052
Pb2 0.00003 -0.00009 -0.00064
Pb3 -0.00002 0.00083 0.00070

Yb2 moved by 0.00000 -0.01500 -0.00019
N1 -0.00463 -0.00878 -0.00003
N2 0.02624 0.03155 -0.00052
N3 0.00014 -0.02755 -0.00114
N4 -0.00008 0.00048 -0.00028
N5 -0.01437 0.02374 0.00036
N6 0.00175 -0.00389 -0.00013
N7 -0.00145 0.00420 0.00018
N8 0.01437 -0.02384 -0.00040
N9 0.00014 -0.01775 -0.00118
N10 -0.00058 -0.00017 -0.00036
N11 -0.02642 -0.03173 0.00070
N12 0.00474 0.00896 0.00001
Se1 -0.00008 -0.00009 -0.00003
Se2 -0.00006 0.00387 0.00038
Se3 -0.00007 0.00158 -0.00020
Yb1 0.00007 0.00036 -0.00004
Yb2 -0.00008 0.15895 0.00385
Yb3 0.00046 -0.00049 0.00022
Yb4 -0.00003 -0.10298 -0.00221
Pb1 -0.00010 -0.01515 0.00137
Pb2 0.00003 -0.00012 -0.00061
Pb3 0.00001 -0.00116 0.00012

Yb2 moved by 0.00040 -0.00032 0.01499
N1 -0.00463 -0.00878 -0.00004
N2 0.02649 0.03188 -0.00053
N3 -0.00031 0.00077 0.08370
N4 -0.00003 0.00042 -0.00060
N5 -0.01439 0.02375 0.00036
N6 0.00157 -0.00371 -0.00018
N7 -0.00128 0.00397 0.00015
N8 0.01438 -0.02386 -0.00040
N9 -0.00084 -0.00250 0.06177
N10 -0.00038 -0.00006 -0.00317
N11 -0.02668 -0.03205 0.00058
N12 0.00474 0.00896 0.00001
Se1 -0.00002 -0.00011 -0.00117
Se2 -0.00022 0.00130 0.00206
Se3 -0.00148 -0.00003 0.03956
Yb1 0.00004 0.00034 0.00053
Yb2 -0.00166 0.00272 -0.18313
Yb3 0.00008 -0.00024 0.00547
Yb4 0.00550 -0.00103 -0.02435
Pb1 -0.00052 -0.00107 0.00655
Pb2 -0.00007 -0.00012 0.00150
Pb3 -0.00030 -0.00058 0.01138

Yb2 moved by -0.00040 0.00032 -0.01499
N1 -0.00463 -0.00878 -0.00003
N2 0.02597 0.03120 -0.00051
N3 -0.00020 -0.00015 -0.08550
N4 -0.00014 -0.00016 0.00029
N5 -0.01436 0.02373 0.00036
N6 0.00192 -0.00412 -0.00009
N7 -0.00163 0.00437 0.00021
N8 0.01436 -0.02382 -0.00040
N9 0.00100 0.00140 -0.06150
N10 -0.00078 -0.00008 0.00250
N11 -0.02615 -0.03139 0.00082
N12 0.00474 0.00895 0.00002
Se1 -0.00015 -0.00010 0.00114
Se2 0.00013 -0.00052 -0.00130
Se3 0.00141 -0.00009 -0.03790
Yb1 0.00011 0.00044 -0.00073
Yb2 0.00260 -0.00181 0.18207
Yb3 0.00084 -0.00031 -0.00481
Yb4 -0.00588 0.00012 0.02531
Pb1 0.00043 0.00091 -0.00607
Pb2 0.00014 -0.00009 -0.00278
Pb3 0.00029 0.00027 -0.01104

Yb3 moved by 0.01498 0.00000 0.00069
N1 -0.00463 -0.00879 -0.00004
N2 0.02625 0.03154 -0.00051
N3 0.00120 0.00033 0.00004
N4 0.03033 0.00008 0.00151
N5 -0.01438 0.02375 0.00036
N6 0.00175 -0.00393 -0.00014
N7 -0.00147 0.00419 0.00018
N8 0.01437 -0.02384 -0.00040
N9 0.00071 -0.00056 0.00006
N10 0.08528 -0.00017 0.00642
N11 -0.02641 -0.03173 0.00069
N12 0.00475 0.00896 0.00001
Se1 -0.00164 -0.00010 -0.00008
Se2 0.00008 0.00040 0.00036
Se3 0.00625 -0.00004 0.00028
Yb1 0.06078 0.00033 0.00297
Yb2 -0.00196 0.00044 -0.00013
Yb3 -0.18963 -0.00008 -0.01173
Yb4 -0.00021 -0.00047 0.00007
Pb1 0.00502 -0.00007 0.00023
Pb2 0.00360 -0.00010 -0.00036
Pb3 -0.00003 -0.00016 0.00025

Yb3 moved by -0.01498 0.00000 -0.00069
N1 -0.00463 -0.00879 -0.00003
N2 0.02623 0.03156 -0.00052
N3 -0.00065 0.00033 -0.00006
N4 -0.03056 0.00008 -0.00130
N5 -0.01437 0.02374 0.00036
N6 0.00175 -0.00392 -0.00013
N7 -0.00146 0.00418 0.00018
N8 0.01437 -0.02384 -0.00040
N9 -0.00074 -0.00056 -0.00001
N10 -0.08707 -0.00013 -0.00154
N11 -0.02644 -0.03173 0.00071
N12 0.00475 0.00896 0.00001
Se1 0.00144 -0.00011 0.00006
Se2 -0.00011 0.00041 0.00034
Se3 -0.00650 -0.00004 -0.00029
Yb1 -0.06056 0.00038 -0.00262
Yb2 0.00189 0.00044 0.00006
Yb3 0.19115 -0.00018 0.00584
Yb4 0.00008 -0.00047 0.00009
Pb1 -0.00508 -0.00007 -0.00024
Pb2 -0.00346 -0.00011 -0.00070
Pb3 -0.00001 -0.00016 0.00026

Yb3 moved by 0.00000 0.01500 0.00019
N1 -0.00463 -0.00878 -0.00003
N2 0.02623 0.03154 -0.00052
N3 0.00007 0.00037 0.00000
N4 -0.00003 0.00883 -0.00119
N5 -0.01437 0.02374 0.00036
N6 0.00174 -0.00392 -0.00014
N7 -0.00146 0.00417 0.00018
N8 0.01437 -0.02384 -0.00040
N9 0.00011 -0.00030 -0.00013
N10 -0.00055 0.02971 -0.00033
N11 -0.02641 -0.03172 0.00071
N12 0.00474 0.00896 0.00001
Se1 -0.00007 -0.00264 -0.00044
Se2 -0.00005 0.00046 0.00036
Se3 -0.00008 -0.00329 0.00006
Yb1 0.00001 0.09552 0.00163
Yb2 0.00008 0.00065 0.00008
Yb3 0.00041 -0.13479 0.00014
Yb4 -0.00012 -0.00042 0.00009
Pb1 -0.00004 0.00584 0.00020
Pb2 0.00005 0.00011 -0.00084
Pb3 0.00000 -0.00024 0.00026

Yb3 moved by 0.00000 -0.01500 -0.00019
N1 -0.00463 -0.00878 -0.00004
N2 0.02624 0.03155 -0.00051
N3 0.00008 0.00030 0.00003
N4 -0.00014 -0.00919 0.00100
N5 -0.01437 0.02374 0.00036
N6 0.00175 -0.00392 -0.00013
N7 -0.00147 0.00419 0.00018
N8 0.01437 -0.02384 -0.00040
N9 0.00008 -0.00085 0.00032
N10 -0.00061 -0.02986 -0.00032
N11 -0.02643 -0.03173 0.00070
N12 0.00474 0.00896 0.00001
Se1 -0.00010 0.00250 0.00026
Se2 -0.00005 0.00035 0.00038
Se3 -0.00009 0.00316 0.00022
Yb1 0.00006 -0.09484 -0.00013
Yb2 0.00008 0.00021 -0.00013
Yb3 0.00057 0.13492 -0.00094
Yb4 -0.00011 -0.00049 0.00002
Pb1 -0.00002 -0.00596 -0.00029
Pb2 0.00004 -0.00036 -0.00078
Pb3 0.00000 -0.00008 0.00021

Yb3 moved by 0.00040 -0.00032 0.01499
N1 -0.00462 -0.00878 -0.00004
N2 0.02638 0.03173 -0.00051
N3 0.00033 0.00036 -0.00354
N4 -0.00046 0.00014 0.05603
N5 -0.01438 0.02375 0.00036
N6 0.00148 -0.00364 -0.00018
N7 -0.00119 0.00390 0.00015
N8 0.01438 -0.02385 -0.00040
N9 0.00003 -0.00055 0.00250
N10 0.00196 -0.00379 0.08995
N11 -0.02657 -0.03191 0.00063
N12 0.00474 0.00896 0.00001
Se1 -0.00028 -0.00132 0.00179
Se2 0.00001 0.00046 -0.00068
Se3 -0.00190 -0.00051 0.04969
Yb1 0.00505 -0.00026 -0.01118
Yb2 -0.00031 0.00048 0.00510
Yb3 -0.00477 0.00571 -0.19691
Yb4 -0.00024 -0.00050 0.00268
Pb1 0.00076 -0.00022 -0.00921
Pb2 -0.00026 0.00005 0.01135
Pb3 -0.00010 -0.00022 0.00244

Yb3 moved by -0.00040 0.00032 -0.01499
N1 -0.00463 -0.00879 -0.00003
N2 0.02609 0.03135 -0.00053
N3 -0.00016 0.00031 0.00351
N4 0.00031 0.00014 -0.05667
N5 -0.01436 0.02373 0.00036
N6 0.00201 -0.00419 -0.00009
N7 -0.00173 0.00445 0.00021
N8 0.01436 -0.02382 -0.00040
N9 0.00016 -0.00059 -0.00250
N10 -0.00241 0.00357 -0.08892
N11 -0.02627 -0.03154 0.00077
N12 0.00474 0.00896 0.00001
Se1 0.00011 0.00110 -0.00188
Se2 -0.00010 0.00035 0.00138
Se3 0.00192 0.00042 -0.05281
Yb1 -0.00474 0.00102 0.01018
Yb2 0.00046 0.00038 -0.00520
Yb3 0.00462 -0.00621 0.20016
Yb4 0.00002 -0.00042 -0.00255
Pb1 -0.00085 0.00010 0.00950
Pb2 0.00034 -0.00027 -0.01255
Pb3 0.00010 -0.00010 -0.00192

Yb4 moved by 0.01498 0.00000 0.00069
N1 -0.00463 -0.00878 -0.00003
N2 0.02624 0.03154 -0.00052
N3 0.02511 0.00032 0.00135
N4 -0.00006 0.00012 -0.00020
N5 -0.01437 0.02374 0.00036
N6 0.00164 -0.00391 -0.00015
N7 -0.00157 0.00418 0.00018
N8 0.01437 -0.02384 -0.00040
N9 0.04814 -0.00059 0.00454
N10 -0.00049 -0.00007 -0.00037
N11 -0.02642 -0.03173 0.00070
N12 0.00474 0.00896 0.00001
Se1 -0.00008 -0.00010 -0.00003
Se2 0.00184 0.00046 0.00001
Se3 -0.00162 -0.00007 0.00000
Yb1 -0.00002 0.00040 -0.00006
Yb2 0.06263 0.00046 0.00299
Yb3 0.00033 -0.00029 0.00036
Yb4 -0.13444 -0.00048 -0.00865
Pb1 0.00198 -0.00006 0.00028
Pb2 0.00003 -0.00011 -0.00062
Pb3 -0.00337 -0.00019 0.00029

Yb4 moved by -0.01498 0.00000 -0.00069
N1 -0.00463 -0.00878 -0.00003
N2 0.02624 0.03154 -0.00052
N3 -0.02483 0.00029 -0.00095
N4 -0.00011 0.00012 -0.00020
N5 -0.01437 0.02374 0.00036
N6 0.00185 -0.00393 -0.00012
N7 -0.00136 0.00418 0.00018
N8 0.01437 -0.02384 -0.00040
N9 -0.04837 -0.00057 0.00009
N10 -0.00069 -0.00007 -0.00037
N11 -0.02642 -0.03172 0.00070
N12 0.00474 0.00896 0.00001
Se1 -0.00009 -0.00010 -0.00001
Se2 -0.00182 0.00038 -0.00017
Se3 0.00144 -0.00006 0.00013
Yb1 0.00016 0.00037 -0.00005
Yb2 -0.06257 0.00051 -0.00281
Yb3 0.00059 -0.00026 0.00036
Yb4 0.13454 -0.00049 0.00378
Pb1 -0.00204 -0.00005 0.00008
Pb2 0.00004 -0.00011 -0.00063
Pb3 0.00334 -0.00015 0.00061

Yb4 moved by 0.00000 0.01500 0.00019
N1 -0.00463 -0.00878 -0.00004
N2 0.02623 0.03154 -0.00052
N3 0.00003 0.02656 0.00144
N4 -0.00008 -0.00023 -0.00014
N5 -0.01437 0.02374 0.00036
N6 0.00178 -0.00394 -0.00012
N7 -0.00148 0.00421 0.00017
N8 0.01437 -0.02384 -0.00040
N9 0.00007 0.02873 0.00118
N10 -0.00058 -0.00012 -0.00036
N11 -0.02642 -0.03172 0.00070
N12 0.00474 0.00896 0.00001
Se1 -0.00009 -0.00009 0.00000
Se2 -0.00008 0.00319 0.00079
Se3 -0.00008 -0.00143 -0.00010
Yb1 0.00007 0.00035 -0.00009
Yb2 -0.00001 0.10294 0.00213
Yb3 0.00045 -0.00023 0.00034
Yb4 0.00000 -0.17936 -0.00429
Pb1 -0.00004 0.00032 0.00020
Pb2 0.00003 -0.00010 -0.00064
Pb3 0.00006 0.01930 -0.00059

Yb4 moved by 0.00000 -0.01500 -0.00019
N1 -0.00463 -0.00878 -0.00003
N2 0.02623 0.03154 -0.00052
N3 0.00014 -0.02523 -0.00154
N4 -0.00008 0.00049 -0.00016
N5 -0.01437 0.02374 0.00036
N6 0.00173 -0.00392 -0.00015
N7 -0.00146 0.00417 0.00019
N8 0.01437 -0.02384 -0.00040
N9 0.00011 -0.02985 -0.00104
N10 -0.00058 -0.00002 -0.00034
N11 -0.02642 -0.03172 0.00070
N12 0.00474 0.00896 0.00001
Se1 -0.00009 -0.00011 -0.00001
Se2 -0.00002 -0.00233 0.00018
Se3 -0.00008 0.00130 -0.00001
Yb1 0.00007 0.00040 -0.00008
Yb2 0.00008 -0.10205 -0.00049
Yb3 0.00045 -0.00030 0.00036
Yb4 -0.00019 0.17766 0.00367
Pb1 -0.00002 -0.00044 -0.00030
Pb2 0.00003 -0.00011 -0.00064
Pb3 -0.00002 -0.01960 0.00029

Yb4 moved by 0.00040 -0.00032 0.01499
N1 -0.00462 -0.00878 -0.00004
N2 0.02647 0.03185 -0.00052
N3 -0.00104 -0.00187 0.06359
N4 0.00000 0.00027 -0.00182
N5 -0.01439 0.02375 0.00036
N6 0.00193 -0.00410 -0.00010
N7 -0.00166 0.00435 0.00022
N8 0.01438 -0.02386 -0.00040
N9 0.00016 -0.00040 0.08248
N10 -0.00047 -0.00004 -0.00249
N11 -0.02666 -0.03202 0.00060
N12 0.00474 0.00896 0.00000
Se1 -0.00002 -0.00008 -0.00116
Se2 -0.00200 0.00038 0.04383
Se3 -0.00021 0.00041 0.00034
Yb1 0.00001 0.00035 0.00102
Yb2 0.00585 -0.00007 -0.02529
Yb3 0.00032 -0.00028 0.00298
Yb4 -0.00159 0.00179 -0.18716
Pb1 -0.00036 -0.00030 0.01035
Pb2 -0.00005 -0.00014 0.00126
Pb3 -0.00078 -0.00018 0.01199

Yb4 moved by -0.00040 0.00032 -0.01499
N1 -0.00463 -0.00878 -0.00002
N2 0.02600 0.03124 -0.00051
N3 0.00122 0.00249 -0.06389
N4 -0.00016 -0.00002 0.00150
N5 -0.01436 0.02373 0.00036
N6 0.00155 -0.00372 -0.00016
N7 -0.00125 0.00399 0.00014
N8 0.01436 -0.02382 -0.00040
N9 0.00069 -0.00068 -0.08058
N10 -0.00068 -0.00009 0.00177
N11 -0.02618 -0.03142 0.00080
N12 0.00474 0.00896 0.00002
Se1 -0.00015 -0.00012 0.00113
Se2 0.00181 0.00037 -0.04470
Se3 0.00005 -0.00052 -0.00033
Yb1 0.00013 0.00040 -0.00119
Yb2 -0.00553 0.00091 0.02438
Yb3 0.00058 -0.00025 -0.00228
Yb4 0.00060 -0.00269 0.18841
Pb1 0.00029 0.00018 -0.01008
Pb2 0.00012 -0.00007 -0.00252
Pb3 0.00081 -0.00009 -0.01182

Pb1 moved by 0.01498 0.00000 0.00069
N1 -0.00463 -0.00878 -0.00004
N2 0.02624 0.03155 -0.00052
N3 -0.00002 0.00034 0.00006
N4 -0.00179 0.00013 -0.00028
N5 -0.01437 0.02374 0.00036
N6 0.00175 -0.00392 -0.00013
N7 -0.00146 0.00418 0.00018
N8 0.01437 -0.02384 -0.00040
N9 0.00744 -0.00057 0.00025
N10 -0.00109 -0.00007 -0.00038
N11 -0.02642 -0.03173 0.00070
N12 0.00474 0.00896 0.00001
Se1 0.00004 -0.00010 -0.00001
Se2 -0.00032 0.00041 0.00033
Se3 0.01268 -0.00009 0.00054
Yb1 -0.00193 0.00038 -0.00018
Yb2 -0.00236 0.00043 -0.00020
Yb3 0.00552 -0.00027 0.00064
Yb4 0.00189 -0.00046 0.00010
Pb1 -0.02037 -0.00003 -0.00063
Pb2 0.00002 -0.00011 -0.00063
Pb3 0.00009 -0.00016 0.00025

Pb1 moved by -0.01498 0.00000 -0.00069
N1 -0.00463 -0.00878 -0.00004
N2 0.02624 0.03154 -0.00052
N3 0.00018 0.00033 0.00007
N4 0.00162 0.00013 -0.00012
N5 -0.01437 0.02374 0.00036
N6 0.00175 -0.00392 -0.00014
N7 -0.00146 0.00418 0.00018
N8 0.01437 -0.02384 -0.00040
N9 -0.00724 -0.00057 -0.00041
N10 -0.00006 -0.00007 -0.00033
N11 -0.02642 -0.03173 0.00070
N12 0.00474 0.00896 0.00001
Se1 -0.00021 -0.00010 -0.00002
Se2 0.00023 0.00040 0.00036
Se3 -0.01283 -0.00007 -0.00065
Yb1 0.00207 0.00037 0.00001
Yb2 0.00253 0.00042 0.00003
Yb3 -0.00462 -0.00026 0.00016
Yb4 -0.00211 -0.00046 -0.00008
Pb1 0.02029 -0.00005 0.00124
Pb2 0.00005 -0.00011 -0.00063
Pb3 -0.00010 -0.00016 0.00024

Pb1 moved by 0.00000 0.01500 0.00019
N1 -0.00463 -0.00878 -0.00003
N2 0.02624 0.03154 -0.00052
N3 0.00008 0.00032 -0.00001
N4 -0.00009 0.00470 -0.00001
N5 -0.01437 0.02374 0.00036
N6 0.00174 -0.00391 -0.00013
N7 -0.00146 0.00418 0.00017
N8 0.01437 -0.02384 -0.00040
N9 0.00008 0.00820 0.00035
N10 -0.00058 0.00006 -0.00036
N11 -0.02642 -0.03173 0.00070
N12 0.00474 0.00896 0.00001
Se1 -0.00008 -0.00022 -0.00006
Se2 -0.00005 -0.00017 0.00041
Se3 -0.00010 0.02343 0.00050
Yb1 0.00007 0.00002 -0.00009
Yb2 0.00013 0.01552 -0.00108
Yb3 0.00045 0.00564 0.00046
Yb4 -0.00011 -0.00008 0.00000
Pb1 -0.00005 -0.05740 0.00008
Pb2 0.00003 -0.00023 -0.00062
Pb3 -0.00001 0.00002 0.00030

Pb1 moved by 0.00000 -0.01500 -0.00019
N1 -0.00463 -0.00878 -0.00003
N2 0.02623 0.03154 -0.00052
N3 0.00008 0.00035 0.00019
N4 -0.00008 -0.00444 -0.00020
N5 -0.01437 0.02374 0.00036
N6 0.00175 -0.00393 -0.00014
N7 -0.00147 0.00418 0.00018
N8 0.01437 -0.02384 -0.00040
N9 0.00011 -0.00935 -0.00048
N10 -0.00057 -0.00019 -0.00043
N11 -0.02642 -0.03172 0.00070
N12 0.00474 0.00896 0.00001
Se1 -0.00009 0.00002 0.00008
Se2 -0.00004 0.00097 0.00029
Se3 -0.00005 -0.02363 -0.00088
Yb1 0.00008 0.00073 -0.00020
Yb2 0.00007 -0.01465 0.00011
Yb3 0.00043 -0.00619 0.00078
Yb4 -0.00012 -0.00084 0.00019
Pb1 -0.00006 0.05735 0.00093
Pb2 0.00003 0.00002 -0.00064
Pb3 0.00000 -0.00033 0.00016

Pb1 moved by 0.00040 -0.00032 0.01499
N1 -0.00462 -0.00877 -0.00004
N2 0.02653 0.03192 -0.00053
N3 0.00003 0.00050 0.00098
N4 -0.00032 0.00011 0.00214
N5 -0.01439 0.02375 0.00036
N6 0.00146 -0.00361 -0.00020
N7 -0.00117 0.00387 0.00013
N8 0.01438 -0.02386 -0.00040
N9 -0.00057 -0.00078 0.02579
N10 -0.00054 -0.00012 -0.00204
N11 -0.02672 -0.03210 0.00057
N12 0.00474 0.00896 0.00001
Se1 0.00002 0.00003 -0.00183
Se2 0.00004 0.00041 -0.00188
Se3 -0.00044 -0.00051 0.02693
Yb1 -0.00062 0.00008 0.01149
Yb2 -0.00038 -0.00089 0.00623
Yb3 0.00127 -0.00003 -0.00907
Yb4 -0.00044 -0.00035 0.01019
Pb1 0.00190 0.00166 -0.07296
Pb2 -0.00005 -0.00022 0.00125
Pb3 -0.00012 -0.00008 0.00290

Pb1 moved by -0.00040 0.00032 -0.01499
N1 -0.00463 -0.00878 -0.00003
N2 0.02594 0.03116 -0.00051
N3 0.00010 0.00017 -0.00098
N4 0.00012 0.00017 -0.00204
N5 -0.01436 0.02373 0.00036
N6 0.00204 -0.00422 -0.00008
N7 -0.00176 0.00448 0.00022
N8 0.01436 -0.02381 -0.00041
N9 0.00092 -0.00033 -0.02881
N10 -0.00061 -0.00001 0.00139
N11 -0.02612 -0.03135 0.00083
N12 0.00474 0.00896 0.00001
Se1 -0.00019 -0.00023 0.00182
Se2 -0.00014 0.00040 0.00262
Se3 0.00021 0.00038 -0.02679
Yb1 0.00074 0.00063 -0.01143
Yb2 0.00059 0.00179 -0.00637
Yb3 -0.00035 -0.00048 0.00961
Yb4 0.00020 -0.00058 -0.01024
Pb1 -0.00203 -0.00185 0.07579
Pb2 0.00012 0.00000 -0.00252
Pb3 0.00012 -0.00024 -0.00242

Pb2 moved by 0.01498 0.00000 0.00069
N1 -0.00463 -0.00878 -0.00003
N2 0.02669 0.03164 -0.00058
N3 0.00011 0.00033 0.00001
N4 -0.00083 0.00013 -0.00016
N5 -0.01437 0.02374 0.00036
N6 0.00175 -0.00392 -0.00014
N7 -0.00146 0.00418 0.00018
N8 0.01437 -0.02384 -0.00040
N9 0.00011 -0.00057 0.00000
N10 0.00722 -0.00008 0.00005
N11 -0.02600 -0.03175 0.00080
N12 0.00474 0.00896 0.00001
Se1 0.01505 0.00016 0.00059
Se2 -0.00004 0.00040 0.00035
Se3 -0.00004 -0.00006 0.00004
Yb1 -0.00403 0.00041 -0.00023
Yb2 0.00005 0.00043 -0.00004
Yb3 0.00382 -0.00028 0.00046
Yb4 -0.00012 -0.00047 0.00007
Pb1 -0.00005 -0.00006 0.00010
Pb2 -0.02232 -0.00045 -0.00165
Pb3 0.00000 -0.00016 0.00025

Pb2 moved by -0.01498 0.00000 -0.00069
N1 -0.00463 -0.00878 -0.00003
N2 0.02578 0.03143 -0.00043
N3 0.00007 0.00033 0.00001
N4 0.00066 0.00013 -0.00009
N5 -0.01437 0.02374 0.00036
N6 0.00175 -0.00392 -0.00014
N7 -0.00146 0.00418 0.00018
N8 0.01437 -0.02384 -0.00040
N9 0.00007 -0.00057 0.00000
N10 -0.00838 -0.00002 -0.00079
N11 -0.02684 -0.03168 0.00062
N12 0.00474 0.00896 0.00001
Se1 -0.01522 0.00023 -0.00076
Se2 -0.00005 0.00040 0.00035
Se3 -0.00013 -0.00006 0.00003
Yb1 0.00418 0.00037 0.00014
Yb2 0.00010 0.00043 -0.00004
Yb3 -0.00290 -0.00028 0.00014
Yb4 -0.00010 -0.00046 0.00007
Pb1 -0.00002 -0.00006 0.00010
Pb2 0.02239 -0.00040 0.00046
Pb3 0.00000 -0.00016 0.00025

Pb2 moved by 0.00000 0.01500 0.00019
N1 -0.00463 -0.00878 -0.00004
N2 0.02657 0.03148 -0.00040
N3 0.00006 0.00033 0.00000
N4 -0.00016 0.00009 0.00099
N5 -0.01437 0.02374 0.00036
N6 0.00175 -0.00392 -0.00014
N7 -0.00146 0.00418 0.00018
N8 0.01436 -0.02383 -0.00039
N9 0.00010 -0.00062 0.00011
N10 -0.00044 0.01143 -0.00316
N11 -0.02671 -0.03205 0.00032
N12 0.00474 0.00896 0.00001
Se1 -0.00015 -0.00076 0.00091
Se2 -0.00005 0.00040 0.00037
Se3 -0.00007 -0.00003 -0.00011
Yb1 0.00026 0.02322 -0.00301
Yb2 0.00009 0.00043 -0.00003
Yb3 0.00043 -0.00002 0.00069
Yb4 -0.00012 -0.00044 0.00007
Pb1 -0.00003 -0.00019 -0.00001
Pb2 -0.00018 -0.03350 0.00306
Pb3 0.00000 -0.00016 0.00024

Pb2 moved by 0.00000 -0.01500 -0.00019
N1 -0.00463 -0.00878 -0.00003
N2 0.02593 0.03162 -0.00065
N3 0.00008 0.00034 0.00003
N4 -0.00001 0.00016 -0.00113
N5 -0.01438 0.02374 0.00037
N6 0.00175 -0.00392 -0.00014
N7 -0.00146 0.00418 0.00018
N8 0.01438 -0.02385 -0.00042
N9 0.00010 -0.00053 -0.00008
N10 -0.00069 -0.01148 0.00217
N11 -0.02616 -0.03141 0.00108
N12 0.00474 0.00896 0.00001
Se1 -0.00002 0.00238 -0.00091
Se2 -0.00004 0.00040 0.00034
Se3 -0.00009 -0.00010 0.00016
Yb1 -0.00006 -0.02243 0.00150
Yb2 0.00008 0.00042 -0.00006
Yb3 0.00047 -0.00051 0.00007
Yb4 -0.00011 -0.00047 0.00008
Pb1 -0.00004 0.00006 0.00018
Pb2 0.00019 0.03134 -0.00295
Pb3 0.00000 -0.00016 0.00025

Pb2 moved by 0.00040 -0.00032 0.01499
N1 -0.00462 -0.00876 -0.00004
N2 0.02335 0.02913 0.00081
N3 0.00019 0.00038 -0.00272
N4 -0.00028 -0.00034 0.00236
N5 -0.01436 0.02371 0.00030
N6 0.00147 -0.00362 -0.00020
N7 -0.00118 0.00388 0.00013
N8 0.01436 -0.02381 -0.00045
N9 0.00023 -0.00052 -0.00248
N10 -0.00200 -0.00260 0.04295
N11 -0.02360 -0.02948 0.00244
N12 0.00474 0.00895 0.00001
Se1 0.00024 -0.00051 0.01663
Se2 0.00001 0.00042 -0.00090
Se3 0.00003 -0.00003 -0.00216
Yb1 -0.00072 -0.00071 0.01138
Yb2 -0.00001 0.00037 0.00208
Yb3 0.00015 -0.00043 0.01215
Yb4 -0.00021 -0.00047 0.00197
Pb1 -0.00012 -0.00007 0.00198
Pb2 0.00246 0.00469 -0.08856
Pb3 -0.00010 -0.00019 0.00237

Pb2 moved by -0.00040 0.00032 -0.01499
N1 -0.00463 -0.00879 -0.00003
N2 0.02903 0.03386 -0.00180
N3 -0.00005 0.00030 0.00276
N4 0.00011 0.00060 -0.00273
N5 -0.01438 0.02377 0.00042
N6 0.00203 -0.00421 -0.00008
N7 -0.00175 0.00447 0.00022
N8 0.01437 -0.02386 -0.00036
N9 -0.00002 -0.00063 0.00251
N10 0.00107 0.00256 -0.04797
N11 -0.02915 -0.03388 -0.00096
N12 0.00475 0.00897 0.00002
Se1 -0.00045 0.00025 -0.01675
Se2 -0.00010 0.00038 0.00163
Se3 -0.00019 -0.00010 0.00224
Yb1 0.00090 0.00150 -0.01160
Yb2 0.00018 0.00047 -0.00218
Yb3 0.00075 -0.00008 -0.01174
Yb4 -0.00003 -0.00043 -0.00182
Pb1 0.00005 -0.00005 -0.00179
Pb2 -0.00259 -0.00500 0.09193
Pb3 0.00010 -0.00012 -0.00187

Pb3 moved by 0.01498 0.00000 0.00069
N1 -0.00463 -0.00878 -0.00004
N2 0.02624 0.03154 -0.00052
N3 0.00774 0.00034 0.00033
N4 -0.00007 0.00012 -0.00018
N5 -0.01437 0.02374 0.00036
N6 0.00166 -0.00385 -0.00024
N7 -0.00154 0.00424 0.00029
N8 0.01437 -0.02384 -0.00040
N9 -0.00027 -0.00058 -0.00005
N10 -0.00055 -0.00006 -0.00034
N11 -0.02642 -0.03172 0.00070
N12 0.00474 0.00896 0.00002
Se1 -0.00008 -0.00010 0.00000
Se2 0.01408 0.00035 0.00113
Se3 -0.00045 -0.00007 0.00002
Yb1 0.00006 0.00034 -0.00008
Yb2 0.00312 0.00041 0.00015
Yb3 0.00043 -0.00024 0.00033
Yb4 -0.00348 -0.00043 -0.00011
Pb1 0.00006 -0.00006 0.00009
Pb2 0.00003 -0.00011 -0.00063
Pb3 -0.02068 -0.00024 -0.00079

Pb3 moved by -0.01498 0.00000 -0.00069
N1 -0.00463 -0.00878 -0.00003
N2 0.02624 0.03154 -0.00052
N3 -0.00758 0.00035 -0.00036
N4 -0.00009 0.00013 -0.00017
N5 -0.01437 0.02374 0.00036
N6 0.00182 -0.00398 -0.00003
N7 -0.00137 0.00411 0.00007
N8 0.01437 -0.02384 -0.00040
N9 0.00048 -0.00056 -0.00002
N10 -0.00060 -0.00007 -0.00036
N11 -0.02642 -0.03172 0.00070
N12 0.00474 0.00896 0.00001
Se1 -0.00009 -0.00010 -0.00002
Se2 -0.01419 0.00068 -0.00018
Se3 0.00028 -0.00006 0.00007
Yb1 0.00008 0.00039 -0.00008
Yb2 -0.00297 0.00043 -0.00013
Yb3 0.00047 -0.00028 0.00035
Yb4 0.00325 -0.00048 0.00018
Pb1 -0.00013 -0.00006 0.00010
Pb2 0.00004 -0.00011 -0.00064
Pb3 0.02068 -0.00032 0.00112

Pb3 moved by 0.00000 0.01500 0.00019
N1 -0.00463 -0.00879 -0.00003
N2 0.02624 0.03154 -0.00052
N3 0.00000 0.01017 0.00152
N4 -0.00008 0.00000 -0.00019
N5 -0.01437 0.02374 0.00036
N6 0.00169 -0.00339 -0.00035
N7 -0.00140 0.00459 0.00037
N8 0.01437 -0.02384 -0.00040
N9 0.00013 -0.00066 -0.00061
N10 -0.00058 -0.00008 -0.00034
N11 -0.02642 -0.03172 0.00070
N12 0.00474 0.00895 0.00000
Se1 -0.00009 -0.00010 -0.00001
Se2 -0.00005 0.00101 0.00025
Se3 -0.00009 -0.00056 0.00023
Yb1 0.00007 0.00039 -0.00008
Yb2 0.00010 0.00143 -0.00035
Yb3 0.00046 -0.00036 0.00031
Yb4 -0.00018 0.01897 0.00124
Pb1 -0.00004 0.00012 0.00023
Pb2 0.00003 -0.00011 -0.00064
Pb3 0.00011 -0.03135 -0.00167

Pb3 moved by 0.00000 -0.01500 -0.00019
N1 -0.00462 -0.00878 -0.00004
N2 0.02624 0.03154 -0.00052
N3 0.00017 -0.00947 -0.00125
N4 -0.00008 0.00025 -0.00016
N5 -0.01437 0.02374 0.00036
N6 0.00176 -0.00442 0.00005
N7 -0.00148 0.00374 -0.00003
N8 0.01437 -0.02384 -0.00040
N9 0.00006 -0.00048 0.00040
N10 -0.00058 -0.00006 -0.00036
N11 -0.02642 -0.03172 0.00070
N12 0.00474 0.00896 0.00002
Se1 -0.00008 -0.00010 -0.00002
Se2 -0.00004 0.00044 0.00043
Se3 -0.00008 0.00044 -0.00011
Yb1 0.00007 0.00037 -0.00008
Yb2 0.00005 -0.00057 0.00018
Yb3 0.00045 -0.00020 0.00038
Yb4 -0.00010 -0.01989 0.00019
Pb1 -0.00003 -0.00024 -0.00001
Pb2 0.00003 -0.00011 -0.00063
Pb3 -0.00006 0.03036 0.00093

Pb3 moved by 0.00040 -0.00032 0.01499
N1 -0.00469 -0.00886 -0.00008
N2 0.02650 0.03188 -0.00053
N3 -0.00222 0.00012 0.06164
N4 0.00002 0.00015 -0.00240
N5 -0.01439 0.02376 0.00036
N6 0.00269 -0.00580 0.00088
N7 -0.00250 0.00603 0.00110
N8 0.01439 -0.02387 -0.00041
N9 0.00000 -0.00036 0.00158
N10 -0.00046 -0.00005 -0.00278
N11 -0.02669 -0.03206 0.00058
N12 0.00481 0.00904 -0.00004
Se1 -0.00002 -0.00008 -0.00121
Se2 0.00014 0.00051 0.01924
Se3 0.00000 -0.00004 -0.00221
Yb1 -0.00001 0.00034 0.00157
Yb2 -0.00022 0.00055 0.01130
Yb3 0.00035 -0.00027 0.00253
Yb4 -0.00093 -0.00148 0.01200
Pb1 -0.00015 -0.00003 0.00276
Pb2 -0.00006 -0.00014 0.00149
Pb3 0.00345 0.00060 -0.10734

Pb3 moved by -0.00040 0.00032 -0.01499
N1 -0.00456 -0.00870 0.00001
N2 0.02597 0.03120 -0.00051
N3 0.00212 0.00048 -0.05639
N4 -0.00019 0.00011 0.00205
N5 -0.01435 0.02372 0.00037
N6 0.00075 -0.00196 -0.00120
N7 -0.00036 0.00225 -0.00078
N8 0.01435 -0.02381 -0.00040
N9 0.00019 -0.00078 -0.00155
N10 -0.00069 -0.00009 0.00207
N11 -0.02615 -0.03139 0.00081
N12 0.00467 0.00887 0.00006
Se1 -0.00015 -0.00012 0.00119
Se2 -0.00017 0.00027 -0.01848
Se3 -0.00016 -0.00009 0.00227
Yb1 0.00015 0.00041 -0.00173
Yb2 0.00038 0.00031 -0.01115
Yb3 0.00056 -0.00027 -0.00183
Yb4 0.00067 0.00054 -0.01177
Pb1 0.00008 -0.00009 -0.00255
Pb2 0.00013 -0.00007 -0.00275
Pb3 -0.00322 -0.00081 0.10228
```

### The modes' shifts

Each relaxed mode's eigenvector was applied to the two cells' dynamical matrices, which gives its frequency in each to first order and keeps the modes paired. The bulk modulus from the two cells is 0.2209/0.02400 = 9.2 GPa. For the highest mode the slope is (2411.41 − 2410.50)/0.2209 = 4.12 cm⁻¹ per GPa, and its Grüneisen parameter, the modulus times the slope over the frequency, is 9.2 × 4.12/2412.5 = 0.02. An error bar is half the difference between the slopes from squeezing and from stretching, so it holds both the noise and the curvature.

| cm⁻¹ | Symmetry | Squeezed | Stretched | Slope (cm⁻¹ per GPa) | Grüneisen parameter | Kinetic energy and motion |
| --- | --- | --- | --- | --- | --- | --- |
| 11.16 | A | 11.38 | 11.11 | 1.25 ± 0.88 | 1.03 | Yb 42%, Pb 38% |
| 12.91 | A | 15.09 | 12.79 | 10.41 ± 10.06 | 7.42 | N 94%; shifts N₂ groups |
| 18.62 | A | 19.94 | 17.53 | 10.95 ± 1.71 | 5.41 | N 93%; shifts N₂ groups |
| 21.02 | A | 21.16 | 21.00 | 0.72 ± 0.64 | 0.31 | Yb 40%, Pb 37% |
| 27.01 | A | 31.57 | 28.14 | 15.53 ± 26.84 | 5.29 | N 94%; shifts N₂ groups |
| 31.00 | A | 34.16 | 30.94 | 14.55 ± 15.01 | 4.32 | N 94%; shifts N₂ groups |
| 32.91 | A | 35.64 | 31.10 | 20.55 ± 5.54 | 5.75 | N 94%; shifts N₂ groups |
| 35.70 | A | 35.86 | 35.56 | 1.36 ± 0.25 | 0.35 | Pb 93% |
| 40.04 | A | 40.44 | 39.80 | 2.91 ± 0.91 | 0.67 | Pb 42%, Yb 34% |
| 42.14 | A | 46.66 | 42.50 | 18.85 ± 23.42 | 4.12 | N 76%; shifts N₂ groups |
| 43.79 | A | 45.38 | 43.27 | 9.53 ± 5.47 | 2.00 | Pb 43%, Yb 28%, N 27% |
| 46.42 | A | 53.14 | 47.06 | 27.56 ± 35.23 | 5.46 | N 95%; shifts N₂ groups |
| 48.42 | A | 61.54 | 62.31 | -3.49 ± 122.49 | -0.66 | N 99%; turns N₂ groups |
| 48.95 | A | 49.15 | 48.80 | 1.54 ± 0.36 | 0.29 | Pb 51%, Yb 46% |
| 50.72 | A | 50.93 | 50.57 | 1.64 ± 0.35 | 0.30 | Pb 81%, Se 16% |
| 52.38 | A | 52.80 | 52.24 | 2.57 ± 1.44 | 0.45 | Se 71%, Pb 23% |
| 62.02 | A | 67.84 | 58.84 | 40.72 ± 14.61 | 6.04 | N 82%; shifts N₂ groups |
| 62.55 | A | 67.03 | 59.13 | 35.77 ± 7.07 | 5.26 | N 67%, Se 22%; shifts N₂ groups |
| 63.08 | A | 66.68 | 60.23 | 29.21 ± 5.30 | 4.26 | N 44%, Se 37%, Pb 16% |
| 65.33 | A | 74.08 | 62.65 | 51.70 ± 30.95 | 7.29 | N 99%; shifts N₂ groups |
| 67.06 | A | 81.88 | 78.03 | 17.41 ± 118.32 | 2.39 | N 100%; turns N₂ groups |
| 70.20 | A | 70.70 | 70.01 | 3.15 ± 1.61 | 0.41 | Yb 47%, Pb 33%, Se 15% |
| 70.94 | A | 80.84 | 69.18 | 52.76 ± 40.35 | 6.85 | N 96% |
| 76.39 | A | 76.79 | 76.10 | 3.12 ± 0.71 | 0.38 | Yb 38%, Pb 37%, Se 20% |
| 77.09 | A | 77.92 | 76.47 | 6.57 ± 1.36 | 0.79 | Pb 60%, Yb 17% |
| 79.61 | A | 91.54 | 85.44 | 27.60 ± 82.52 | 3.19 | N 100%; turns N₂ groups |
| 84.05 | A | 92.54 | 81.19 | 51.38 ± 28.89 | 5.63 | N 86%; shifts N₂ groups |
| 87.25 | A | 98.91 | 85.65 | 60.03 ± 49.58 | 6.33 | N 96%; turns N₂ groups |
| 92.02 | A | 94.09 | 91.44 | 11.98 ± 7.53 | 1.20 | Se 73% |
| 93.22 | A | 107.02 | 98.04 | 40.65 ± 87.27 | 4.01 | N 88%; turns N₂ groups |
| 95.51 | A | 107.10 | 94.39 | 57.54 ± 51.27 | 5.55 | N 90% |
| 97.58 | A | 101.66 | 96.75 | 22.20 ± 16.19 | 2.09 | Se 59%, N 29% |
| 97.93 | A | 106.77 | 98.82 | 35.98 ± 46.53 | 3.38 | N 59%, Se 28% |
| 98.70 | A | 99.51 | 98.31 | 5.43 ± 2.27 | 0.51 | Se 89% |
| 99.70 | A | 100.95 | 99.18 | 8.01 ± 3.82 | 0.74 | Yb 44%, Se 40% |
| 100.72 | A | 105.72 | 98.06 | 34.67 ± 12.86 | 3.17 | N 58%, Pb 24% |
| 101.06 | A | 107.15 | 100.40 | 30.57 ± 26.64 | 2.78 | N 54%, Pb 27% |
| 102.01 | A | 102.49 | 101.55 | 4.26 ± 0.34 | 0.38 | Se 68%, Pb 31% |
| 106.99 | A | 107.38 | 106.89 | 2.23 ± 1.51 | 0.19 | Pb 40%, Yb 35%, Se 22% |
| 123.35 | A | 123.70 | 123.07 | 2.87 ± 0.44 | 0.21 | Yb 71% |
| 144.33 | A | 144.53 | 144.14 | 1.76 ± 0.13 | 0.11 | Yb 99% |
| 147.39 | A | 147.73 | 147.06 | 3.03 ± 0.29 | 0.19 | Yb 55%, Se 44% |
| 147.49 | A | 147.60 | 147.36 | 1.08 ± 0.02 | 0.07 | Yb 98% |
| 150.72 | A | 151.28 | 150.20 | 4.91 ± 0.48 | 0.30 | Se 51%, Yb 48% |
| 163.15 | A | 163.51 | 162.80 | 3.23 ± 0.27 | 0.18 | Yb 98% |
| 168.89 | A | 169.23 | 168.56 | 3.03 ± 0.21 | 0.17 | Yb 99% |
| 183.05 | A | 183.61 | 182.49 | 5.07 ± 0.34 | 0.26 | Se 74%, Yb 24% |
| 303.73 | A | 304.85 | 302.62 | 10.09 ± 0.71 | 0.31 | N 94%; stretches Yb–N |
| 323.86 | A | 324.93 | 322.82 | 9.55 ± 0.72 | 0.27 | N 96%; stretches Yb–N |
| 374.94 | A | 375.35 | 374.58 | 3.46 ± 0.50 | 0.09 | N 95%; stretches Yb–N |
| 381.37 | A | 381.87 | 380.96 | 4.14 ± 0.66 | 0.10 | N 94%; stretches Yb–N |
| 404.65 | A | 405.21 | 404.09 | 5.09 ± 0.30 | 0.12 | N 98%; stretches Yb–N |
| 413.72 | A | 414.44 | 412.97 | 6.63 ± 0.27 | 0.15 | N 99%; stretches Yb–N |
| 417.76 | A | 418.18 | 417.70 | 2.17 ± 1.74 | 0.05 | N 100%; stretches Yb–N |
| 428.95 | A | 429.74 | 428.17 | 7.12 ± 0.49 | 0.15 | N 100%; stretches Yb–N |
| 439.66 | A | 440.11 | 439.20 | 4.12 ± 0.22 | 0.09 | N 98%; stretches Pb–N |
| 453.77 | A | 454.28 | 453.25 | 4.65 ± 0.24 | 0.09 | N 98%; stretches Yb–N |
| 493.83 | A | 494.15 | 493.45 | 3.17 ± 0.06 | 0.06 | N 95%; stretches Pb–N and Yb–N |
| 524.53 | A | 524.88 | 524.15 | 3.31 ± 0.06 | 0.06 | N 95%; stretches Pb–N and Yb–N |
| 2397.54 | A | 2393.14 | 2395.41 | -10.28 ± 30.37 | -0.04 | N 100%; stretches N–N |
| 2401.63 | A | 2400.37 | 2401.82 | -6.57 ± 5.33 | -0.03 | N 100%; stretches N–N |
| 2411.35 | A | 2410.27 | 2409.44 | 3.74 ± 13.36 | 0.01 | N 100%; stretches N–N |
| 2412.52 | A | 2411.41 | 2410.50 | 4.12 ± 13.99 | 0.02 | N 100%; stretches N–N |

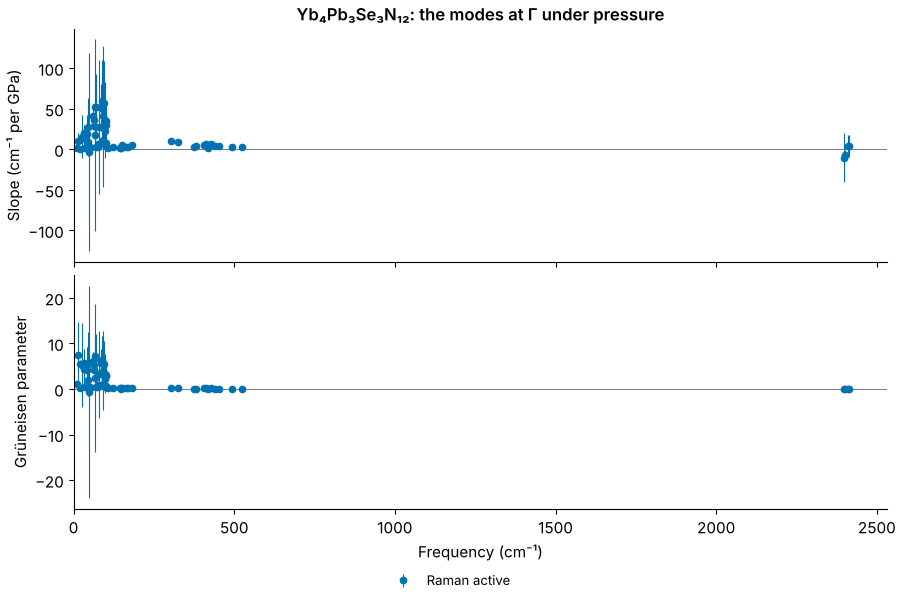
The slope with pressure (top) and the Grüneisen parameter (bottom) of each mode at Γ of polymorph S34 of Yb4Pb3Se3N12. An error bar is half the difference between the slopes from squeezing and from stretching.

The error bars are numerical, and rounded up. They leave out the functional's own error, which is usually the larger, and all effects of temperature.


```
Our DFT code, r²SCAN+rVV10+U with spin, the forces in the squeezed cell: 22 atoms (P1 at rest), 9×8×2 k-points, 500 eV, 50 s (median of 133 runs) on one NVIDIA H100 GPU
Our DFT code, r²SCAN+rVV10+U with spin, the forces in the stretched cell: 22 atoms (P1 at rest), 9×8×2 k-points, 500 eV, 49 s (median of 133 runs) on one NVIDIA H100 GPU
```

## Powder patterns and thermal motion of polymorph S34

DFT here is VASP in r²SCAN+rVV10.

The phonons here are calculated in the learned interatomic potential that was used for the structure search.

A powder pattern is how a laboratory would recognise the phase. The lines' places follow from the cell by Bragg's law, λ = 2d sin θ, and their strengths from the structure factor F = Σ f·exp(−2π² g·U·g)·exp(2πi g·r), summed over the atoms. Here g is the reciprocal vector of length 1/d, r an atom's place, U its tensor of mean square displacements, and f its scattering strength. For X-rays f starts at the atomic number and falls with sin θ/λ, and for neutrons it's a fixed length, which doesn't grow with the atomic number. Both come from standard tables for neutral, natural atoms. The wavelength is set to λ = 1.5406 Å (copper Kα₁) throughout.

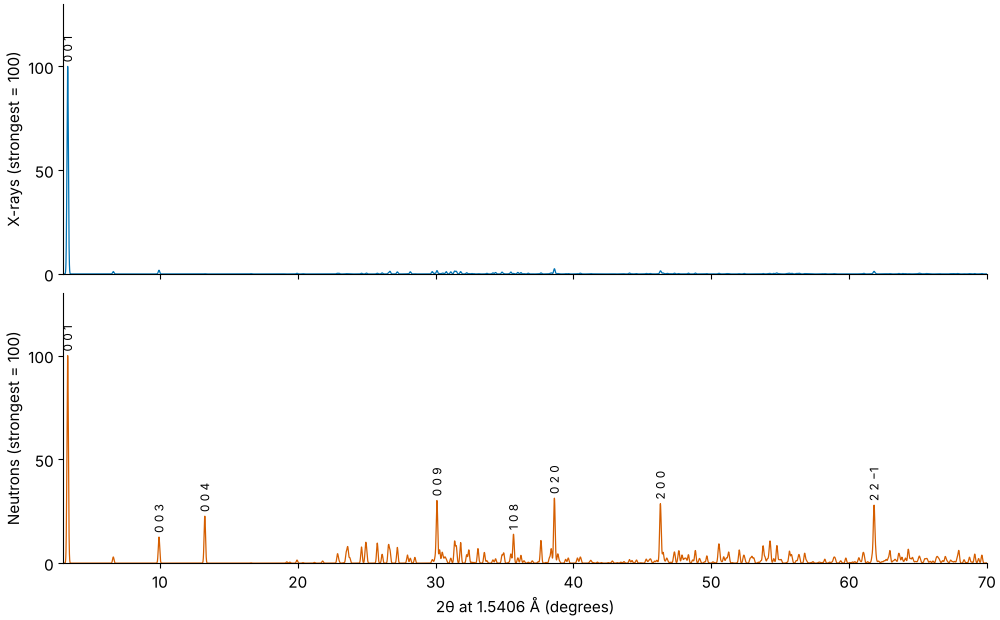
The calculated powder pattern of S34, for X-rays (top) and neutrons (bottom). Lines are given a full width of 0.12°, and some strong peaks are labelled, in the conventional cell of S34, by the reflection that adds the most at their top.

### Polymorph S34

DFT's static cell, in P1, has a = 3.919, b = 4.663 and c = 26.712 Å, with α = 91.9°, β = 91.1° and γ = 90.0°. No thermal expansion could be calculated for it, so that cell is used, and a warm sample's lines would shift.

Its harmonic phonons in the learned potential aren't all real as interpolated, so no thermal factors are applied, and the lines at high angles are too strong.

#### The strongest X-ray line, worked through

For 0 0 1, d = 26.6919 Å, so 2θ = 3.31° and sin θ/λ = 0.0187 per Å. Each element's sum is over its atoms in the calculated cell of 22, and holds their phases.

| Element | f (electrons) | Sum, real part | Imaginary part |
| --- | --- | --- | --- |
| N | 6.96 | −3.272 | −0.078 |
| Se | 33.89 | 1.297 | −0.073 |
| Yb | 69.78 | 2.915 | −0.007 |
| Pb | 81.78 | 1.244 | −0.018 |

Adding f times each sum gives |F| = 326.3 electrons. The line's strength is |F|² times the number of equivalent reflections, 2, times the Lorentz and polarisation factor (1 + cos²2θ)/(sin²θ·cos θ) = 2398.4. Neutrons have the same form without the factor 1 + cos²2θ.

#### Lines

From 2θ = 3.1° to 70°, 163 distinct reflections reach 1% of the strongest for X-rays or for neutrons. These are the 150 strongest. Reflections that overlap are listed apart.

| h k l | d (Å) | 2θ (°) | Equivalents | X-ray F (electrons) | X-ray strength (strongest = 100) | Neutron F (fm) | Neutron strength (strongest = 100) |
| --- | --- | --- | --- | --- | --- | --- | --- |
| 0 0 1 | 26.6919 | 3.31 | 2 | 326.3 | 100.0 | 27.7 | 100.0 |
| 0 0 2 | 13.3460 | 6.62 | 2 | 69.8 | 1.1 | 9.5 | 3.0 |
| 0 0 3 | 8.8973 | 9.93 | 2 | 131.2 | 1.8 | 29.4 | 12.5 |
| 0 0 4 | 6.6730 | 13.26 | 2 | 41.8 | 0.1 | 52.5 | 22.6 |
| 0 1 −4 | 3.8818 | 22.89 | 2 | 44.7 | 0.0 | 38.0 | 4.1 |
| 1 0 −2 | 3.7795 | 23.52 | 2 | 86.3 | 0.1 | 42.2 | 4.8 |
| 0 1 4 | 3.7622 | 23.63 | 2 | 70.3 | 0.1 | 53.0 | 7.4 |
| 1 0 2 | 3.7395 | 23.77 | 2 | 59.8 | 0.1 | 31.5 | 2.6 |
| 1 0 −3 | 3.6120 | 24.63 | 2 | 143.9 | 0.3 | 56.4 | 7.8 |
| 0 1 −5 | 3.5700 | 24.92 | 2 | 36.2 | 0.0 | 56.3 | 7.6 |
| 1 0 3 | 3.5600 | 24.99 | 2 | 160.5 | 0.4 | 46.2 | 5.1 |
| 0 1 5 | 3.4540 | 25.77 | 2 | 151.9 | 0.3 | 65.7 | 9.7 |
| 1 0 −4 | 3.4080 | 26.13 | 2 | 188.9 | 0.5 | 44.2 | 4.3 |
| 1 0 4 | 3.3501 | 26.59 | 2 | 178.9 | 0.4 | 63.0 | 8.4 |
| 0 0 8 | 3.3365 | 26.70 | 2 | 301.5 | 1.2 | 51.9 | 5.6 |
| 0 1 −6 | 3.2727 | 27.23 | 2 | 274.8 | 1.0 | 61.2 | 7.6 |
| 1 0 −5 | 3.1886 | 27.96 | 2 | 96.3 | 0.1 | 45.2 | 3.9 |
| 0 1 6 | 3.1655 | 28.17 | 2 | 294.8 | 1.1 | 35.3 | 2.4 |
| 1 0 5 | 3.1294 | 28.50 | 2 | 75.7 | 0.1 | 38.8 | 2.8 |
| −1 1 1 | 2.9790 | 29.97 | 2 | 116.7 | 0.1 | 37.0 | 2.3 |
| 1 0 −6 | 2.9693 | 30.07 | 2 | 35.4 | 0.0 | 43.5 | 3.2 |
| 1 1 1 | 2.9672 | 30.09 | 2 | 107.2 | 0.1 | 44.1 | 3.3 |
| 0 0 9 | 2.9658 | 30.11 | 2 | 376.7 | 1.5 | 121.1 | 24.4 |
| 1 1 −2 | 2.9481 | 30.29 | 2 | 142.4 | 0.2 | 62.2 | 6.4 |
| 1 −1 2 | 2.9309 | 30.48 | 2 | 158.9 | 0.3 | 54.0 | 4.8 |
| −1 1 2 | 2.9228 | 30.56 | 2 | 175.9 | 0.3 | 33.5 | 1.8 |
| 1 0 6 | 2.9120 | 30.68 | 2 | 36.9 | 0.0 | 40.6 | 2.7 |
| 1 1 2 | 2.9024 | 30.78 | 2 | 236.0 | 0.6 | 28.0 | 1.3 |
| 1 1 −3 | 2.8728 | 31.11 | 2 | 323.2 | 1.0 | 38.9 | 2.4 |
| 1 −1 3 | 2.8482 | 31.38 | 2 | 372.5 | 1.3 | 81.7 | 10.3 |
| −1 1 3 | 2.8372 | 31.51 | 2 | 359.9 | 1.2 | 71.4 | 7.8 |
| 1 1 3 | 2.8101 | 31.82 | 2 | 348.9 | 1.1 | 81.2 | 9.9 |
| 1 1 −4 | 2.7726 | 32.26 | 2 | 252.1 | 0.6 | 52.3 | 4.0 |
| 1 0 −7 | 2.7598 | 32.41 | 2 | 88.4 | 0.1 | 65.5 | 6.2 |
| 1 0 7 | 2.7062 | 33.08 | 2 | 89.7 | 0.1 | 70.7 | 7.0 |
| 0 1 8 | 2.6710 | 33.52 | 2 | 30.5 | 0.0 | 31.1 | 1.3 |
| 0 0 10 | 2.6692 | 33.55 | 2 | 52.0 | 0.0 | 53.8 | 3.9 |
| 1 −1 5 | 2.6224 | 34.16 | 2 | 260.8 | 0.5 | 34.4 | 1.6 |
| −1 1 5 | 2.6081 | 34.36 | 2 | 296.1 | 0.7 | 40.1 | 2.1 |
| 1 1 5 | 2.5741 | 34.82 | 2 | 339.0 | 0.9 | 54.6 | 3.8 |
| 1 0 −8 | 2.5652 | 34.95 | 2 | 132.4 | 0.1 | 61.4 | 4.8 |
| 1 1 −6 | 2.5292 | 35.46 | 2 | 357.1 | 0.9 | 60.0 | 4.4 |
| 1 0 8 | 2.5159 | 35.66 | 2 | 186.6 | 0.3 | 106.9 | 13.9 |
| 1 −1 6 | 2.4946 | 35.97 | 2 | 318.6 | 0.7 | 46.0 | 2.5 |
| −1 1 6 | 2.4799 | 36.19 | 2 | 307.0 | 0.7 | 56.2 | 3.7 |
| 1 0 −9 | 2.3874 | 37.65 | 2 | 279.2 | 0.5 | 99.5 | 10.9 |
| −1 1 7 | 2.3504 | 38.26 | 2 | 76.5 | 0.0 | 39.7 | 1.7 |
| 1 0 9 | 2.3426 | 38.39 | 2 | 286.8 | 0.5 | 80.5 | 6.9 |
| 0 2 0 | 2.3300 | 38.61 | 2 | 500.1 | 1.5 | 139.4 | 20.5 |
| 0 2 −1 | 2.3279 | 38.65 | 2 | 431.1 | 1.1 | 110.0 | 12.7 |
| 1 1 7 | 2.3160 | 38.85 | 2 | 116.5 | 0.1 | 40.9 | 1.7 |
| 0 2 1 | 2.3145 | 38.88 | 2 | 147.2 | 0.1 | 52.1 | 2.8 |
| 0 2 2 | 2.2824 | 39.45 | 2 | 135.9 | 0.1 | 36.2 | 1.3 |
| 0 2 −3 | 2.2726 | 39.63 | 2 | 142.9 | 0.1 | 44.1 | 2.0 |
| 0 2 3 | 2.2358 | 40.31 | 2 | 61.2 | 0.0 | 43.1 | 1.8 |
| 1 0 −10 | 2.2264 | 40.48 | 2 | 211.7 | 0.2 | 44.4 | 1.9 |
| 1 0 10 | 2.1860 | 41.27 | 2 | 163.4 | 0.1 | 36.8 | 1.3 |
| 0 0 13 | 2.0532 | 44.07 | 2 | 308.7 | 0.4 | 45.5 | 1.7 |
| 1 0 11 | 2.0450 | 44.25 | 2 | 145.5 | 0.1 | 39.1 | 1.3 |
| 1 1 −10 | 2.0306 | 44.59 | 2 | 190.7 | 0.2 | 42.2 | 1.5 |
| 1 −1 10 | 2.0005 | 45.29 | 2 | 189.7 | 0.2 | 44.6 | 1.6 |
| 1 −2 3 | 1.9621 | 46.23 | 2 | 111.3 | 0.1 | 41.1 | 1.3 |
| 2 0 0 | 1.9590 | 46.31 | 2 | 506.4 | 1.0 | 176.4 | 23.8 |
| 2 0 −1 | 1.9566 | 46.37 | 2 | 365.9 | 0.5 | 85.5 | 5.6 |
| 1 0 −12 | 1.9509 | 46.51 | 2 | 275.9 | 0.3 | 73.8 | 4.1 |
| 0 2 −8 | 1.9409 | 46.77 | 2 | 177.7 | 0.1 | 52.7 | 2.1 |
| 1 1 −11 | 1.9207 | 47.29 | 2 | 121.4 | 0.1 | 46.7 | 1.6 |
| 1 0 12 | 1.9182 | 47.35 | 2 | 281.1 | 0.3 | 74.8 | 4.1 |
| −1 2 4 | 1.9089 | 47.60 | 2 | 137.3 | 0.1 | 48.2 | 1.7 |
| 0 0 14 | 1.9066 | 47.66 | 2 | 184.1 | 0.1 | 79.8 | 4.6 |
| 1 2 −5 | 1.8988 | 47.87 | 2 | 126.5 | 0.1 | 54.2 | 2.1 |
| 1 2 4 | 1.8975 | 47.90 | 2 | 109.9 | 0.0 | 53.0 | 2.0 |
| 1 −1 11 | 1.8926 | 48.04 | 2 | 97.6 | 0.0 | 47.9 | 1.6 |
| 2 0 −4 | 1.8897 | 48.11 | 2 | 8.9 | 0.0 | 41.3 | 1.2 |
| 1 −2 5 | 1.8871 | 48.18 | 2 | 99.9 | 0.0 | 49.7 | 1.8 |
| 0 2 8 | 1.8811 | 48.35 | 2 | 321.5 | 0.4 | 66.3 | 3.1 |
| 2 0 4 | 1.8698 | 48.66 | 2 | 62.1 | 0.0 | 46.3 | 1.5 |
| −1 2 5 | 1.8641 | 48.81 | 2 | 50.5 | 0.0 | 43.0 | 1.3 |
| 0 2 −9 | 1.8626 | 48.86 | 2 | 338.1 | 0.4 | 85.7 | 5.1 |
| 1 0 −13 | 1.8335 | 49.68 | 2 | 218.9 | 0.2 | 71.6 | 3.5 |
| 1 0 13 | 1.8041 | 50.55 | 2 | 177.7 | 0.1 | 75.4 | 3.7 |
| 0 2 9 | 1.8032 | 50.58 | 2 | 237.8 | 0.2 | 77.8 | 4.0 |
| 1 −1 12 | 1.7923 | 50.91 | 2 | 166.9 | 0.1 | 67.9 | 3.0 |
| −1 1 12 | 1.7813 | 51.24 | 2 | 171.2 | 0.1 | 74.9 | 3.6 |
| 0 0 15 | 1.7795 | 51.30 | 2 | 118.5 | 0.0 | 59.3 | 2.3 |
| 1 1 12 | 1.7559 | 52.04 | 2 | 172.5 | 0.1 | 97.5 | 6.0 |
| 1 2 −8 | 1.7468 | 52.33 | 2 | 84.0 | 0.0 | 55.7 | 1.9 |
| 0 1 14 | 1.7443 | 52.41 | 2 | 250.0 | 0.2 | 52.8 | 1.7 |
| 1 −2 8 | 1.7317 | 52.82 | 2 | 100.1 | 0.0 | 57.0 | 2.0 |
| 1 0 −14 | 1.7278 | 52.95 | 2 | 64.2 | 0.0 | 51.1 | 1.6 |
| 1 1 −13 | 1.7236 | 53.09 | 2 | 118.9 | 0.0 | 62.8 | 2.4 |
| 2 0 −8 | 1.7040 | 53.75 | 2 | 196.0 | 0.1 | 46.8 | 1.3 |
| −1 2 8 | 1.7035 | 53.77 | 2 | 190.6 | 0.1 | 107.4 | 6.9 |
| 1 −1 13 | 1.6995 | 53.91 | 2 | 101.7 | 0.0 | 66.0 | 2.6 |
| 2 1 5 | 1.6944 | 54.08 | 2 | 179.6 | 0.1 | 57.7 | 2.0 |
| 1 2 −9 | 1.6899 | 54.24 | 2 | 199.6 | 0.1 | 94.9 | 5.3 |
| 1 2 8 | 1.6881 | 54.30 | 2 | 223.3 | 0.1 | 106.0 | 6.6 |
| 0 1 −15 | 1.6812 | 54.54 | 2 | 308.5 | 0.3 | 60.8 | 2.2 |
| 2 0 8 | 1.6750 | 54.76 | 2 | 298.4 | 0.2 | 70.6 | 2.9 |
| 1 −2 9 | 1.6745 | 54.78 | 2 | 235.0 | 0.2 | 97.9 | 5.5 |
| 2 −1 6 | 1.6706 | 54.91 | 2 | 257.1 | 0.2 | 47.6 | 1.3 |
| 1 1 13 | 1.6659 | 55.08 | 2 | 106.4 | 0.0 | 51.1 | 1.5 |
| 2 0 −9 | 1.6496 | 55.68 | 2 | 326.3 | 0.3 | 100.3 | 5.7 |
| −1 2 9 | 1.6459 | 55.81 | 2 | 251.8 | 0.2 | 75.7 | 3.2 |
| 0 1 15 | 1.6442 | 55.87 | 2 | 285.0 | 0.2 | 51.5 | 1.5 |
| 1 2 −10 | 1.6322 | 56.32 | 2 | 237.3 | 0.1 | 62.0 | 2.1 |
| 1 2 9 | 1.6304 | 56.39 | 2 | 243.3 | 0.2 | 70.0 | 2.7 |
| 2 0 9 | 1.6200 | 56.78 | 2 | 257.5 | 0.2 | 93.2 | 4.7 |
| 1 −2 10 | 1.6167 | 56.91 | 2 | 214.1 | 0.1 | 47.5 | 1.2 |
| 0 2 −13 | 1.5666 | 58.91 | 2 | 249.4 | 0.1 | 61.0 | 1.9 |
| 2 0 10 | 1.5647 | 58.98 | 2 | 41.5 | 0.0 | 53.3 | 1.5 |
| 1 0 −16 | 1.5459 | 59.77 | 2 | 68.4 | 0.0 | 62.0 | 1.9 |
| 1 0 16 | 1.5241 | 60.72 | 2 | 72.2 | 0.0 | 70.1 | 2.4 |
| 1 2 −12 | 1.5175 | 61.01 | 2 | 203.3 | 0.1 | 80.3 | 3.2 |
| 1 2 11 | 1.5158 | 61.09 | 2 | 207.6 | 0.1 | 48.9 | 1.2 |
| 0 2 13 | 1.5156 | 61.09 | 2 | 273.2 | 0.2 | 66.9 | 2.2 |
| 1 −2 12 | 1.5025 | 61.68 | 2 | 236.8 | 0.1 | 77.3 | 2.9 |
| 2 −2 0 | 1.4999 | 61.80 | 2 | 454.2 | 0.4 | 142.3 | 9.7 |
| 2 2 −1 | 1.4996 | 61.82 | 2 | 432.1 | 0.4 | 153.4 | 11.3 |
| 2 2 0 | 1.4989 | 61.85 | 2 | 366.6 | 0.3 | 105.2 | 5.3 |
| 2 −2 1 | 1.4981 | 61.89 | 2 | 292.8 | 0.2 | 80.8 | 3.1 |
| −2 2 1 | 1.4970 | 61.93 | 2 | 216.5 | 0.1 | 82.1 | 3.2 |
| −2 2 3 | 1.4775 | 62.85 | 2 | 95.7 | 0.0 | 68.8 | 2.2 |
| −1 2 12 | 1.4750 | 62.97 | 2 | 262.3 | 0.1 | 107.6 | 5.4 |
| 1 0 −17 | 1.4674 | 63.33 | 2 | 110.6 | 0.0 | 58.3 | 1.6 |
| 1 2 −13 | 1.4619 | 63.59 | 2 | 244.3 | 0.1 | 77.1 | 2.7 |
| 1 2 12 | 1.4602 | 63.68 | 2 | 234.3 | 0.1 | 71.7 | 2.4 |
| 2 2 −5 | 1.4570 | 63.83 | 2 | 53.1 | 0.0 | 75.0 | 2.6 |
| 2 2 4 | 1.4512 | 64.12 | 2 | 60.5 | 0.0 | 50.9 | 1.2 |
| 1 0 17 | 1.4477 | 64.30 | 2 | 138.8 | 0.0 | 96.9 | 4.3 |
| 1 −2 13 | 1.4474 | 64.31 | 2 | 214.2 | 0.1 | 69.1 | 2.2 |
| −2 2 5 | 1.4416 | 64.60 | 2 | 30.9 | 0.0 | 70.6 | 2.2 |
| −1 3 2 | 1.4323 | 65.07 | 2 | 239.8 | 0.1 | 54.9 | 1.3 |
| 1 −3 3 | 1.4310 | 65.13 | 2 | 262.8 | 0.1 | 55.2 | 1.4 |
| 2 −2 6 | 1.4241 | 65.49 | 2 | 75.4 | 0.0 | 63.7 | 1.8 |
| 1 3 −4 | 1.4223 | 65.58 | 2 | 265.7 | 0.1 | 54.2 | 1.3 |
| −1 2 13 | 1.4207 | 65.67 | 2 | 133.7 | 0.0 | 62.5 | 1.7 |
| 1 2 −14 | 1.4081 | 66.33 | 2 | 107.8 | 0.0 | 65.8 | 1.9 |
| 1 2 13 | 1.4065 | 66.42 | 2 | 99.9 | 0.0 | 71.5 | 2.2 |
| 1 0 −18 | 1.3960 | 66.98 | 2 | 182.7 | 0.1 | 82.1 | 2.9 |
| 1 3 −6 | 1.3888 | 67.37 | 2 | 280.0 | 0.1 | 57.2 | 1.4 |
| 2 0 −14 | 1.3799 | 67.87 | 2 | 208.1 | 0.1 | 60.1 | 1.5 |
| 0 2 −16 | 1.3783 | 67.95 | 2 | 146.5 | 0.0 | 71.7 | 2.2 |
| 1 0 18 | 1.3779 | 67.98 | 2 | 180.9 | 0.1 | 82.0 | 2.8 |
| 2 −2 8 | 1.3714 | 68.35 | 2 | 211.9 | 0.1 | 62.5 | 1.6 |
| −2 2 8 | 1.3648 | 68.72 | 2 | 250.2 | 0.1 | 55.9 | 1.3 |
| −1 3 6 | 1.3642 | 68.75 | 2 | 180.6 | 0.1 | 64.3 | 1.7 |
| 2 2 −9 | 1.3579 | 69.12 | 2 | 289.9 | 0.1 | 95.5 | 3.7 |
| 2 0 14 | 1.3531 | 69.40 | 2 | 94.1 | 0.0 | 73.3 | 2.2 |
| 2 2 8 | 1.3490 | 69.64 | 2 | 300.0 | 0.1 | 96.9 | 3.8 |

### Limits

Texture, absorption, anomalous scattering and diffuse scattering are left out. The peaks' angles have no error bar, since the learned potential's relaxed structure is too far from DFT's for their lines to be compared. No thermal factors or expansion could be calculated for S34, since too many of its interpolated phonons in the learned potential are imaginary. The neutron pattern is the nuclei's alone, with no magnetic lines.

Relaxed in the learned potential, S34 has the same structure as S40, with no atom over 0.01 Å from its counterpart. So the thermal motion and expansion here are that one structure's, and can't tell those polymorphs apart.

